# Simulated properties of ZnFeNiI6, polymorph F3 (part 3 of 4)

The nominal charges in ZnFeNiI6 are Zn +2, Fe +2, Ni +2 and I -1. A structure search gave the polymorphs and their orderings their names. “The learned potential” is the interatomic potential of that search. PET-MAD and PET-OMat are open learned potentials, and are named wherever they're used. Our DFT code, like VASP, is a plane-wave DFT code. These logs supplement a report on the compound, whose other calculations supply the inputs that aren't derived here.

F3-15, an ordering of polymorph F3, as relaxed in r²SCAN+rVV10 with no U, in fractional coordinates:
P1; a 8.002, b 8.003, c 21.516, α 87.4, β 87.4, γ 61.2
Zn 0.739 0.735 0.443
Zn 0.480 0.477 0.545
Zn 0.239 0.235 0.443
Zn 0.980 0.978 0.544
Fe 0.439 0.937 0.149
Fe 0.133 0.632 0.839
Fe 0.938 0.938 0.149
Fe 0.633 0.633 0.839
Ni 0.633 0.132 0.839
Ni 0.439 0.437 0.149
Ni 0.133 0.132 0.839
Ni 0.939 0.437 0.149
I 0.263 0.270 0.220
I 0.608 0.116 0.075
I 0.428 0.925 0.379
I 0.298 0.288 0.910
I 0.467 0.977 0.767
I 0.477 0.466 0.766
I 0.107 0.116 0.076
I 0.658 0.155 0.608
I 0.667 0.665 0.557
I 0.428 0.425 0.431
I 0.290 0.798 0.913
I 0.269 0.758 0.224
I 0.771 0.758 0.222
I 0.116 0.604 0.078
I 0.927 0.423 0.380
I 0.789 0.799 0.913
I 0.975 0.465 0.765
I 0.969 0.977 0.768
I 0.616 0.604 0.078
I 0.158 0.657 0.608
I 0.167 0.165 0.557
I 0.929 0.924 0.430
I 0.799 0.287 0.910
I 0.761 0.270 0.221
Zn has 4 I at 2.59–2.62 Å; Fe has 6 I at 2.79–2.86 Å; Ni has 6 I at 2.75–2.80 Å.
By those neighbours, the Zn polyhedra share corners with one another and form sheets; the Fe polyhedra share edges with one another and form chains; the Ni polyhedra share edges with one another and form chains. All the bonds between cations and anions together form sheets.

F3-7, an ordering of polymorph F3, as relaxed in r²SCAN+rVV10 with no U, in fractional coordinates:
Cm; a 13.814, b 8.129, c 21.497, α 90.0, β 93.3, γ 90.0
Zn 4b 0.515 0.749 0.445
Zn 4b 0.274 0.250 0.546
Fe 2a 0.866 0.000 0.838
Fe 4b 0.312 0.249 0.148
Fe 2a 0.561 0.000 0.149
Ni 2a 0.061 0.000 0.149
Ni 4b 0.616 0.250 0.839
Ni 2a 0.366 0.000 0.838
I 4b 0.486 0.255 0.221
I 2a 0.890 0.000 0.076
I 2a 0.077 0.000 0.381
I 4b 0.457 0.245 0.910
I 2a 0.030 0.000 0.766
I 4b 0.275 0.245 0.767
I 4b 0.637 0.255 0.076
I 2a 0.846 0.000 0.610
I 4b 0.588 0.750 0.559
I 4b 0.326 0.250 0.432
I 2a 0.205 0.000 0.909
I 2a 0.233 0.000 0.222
I 2a 0.389 0.000 0.072
I 2a 0.575 0.000 0.381
I 2a 0.528 0.000 0.768
I 2a 0.348 0.000 0.609
I 2a 0.704 0.000 0.911
I 2a 0.736 0.000 0.226
Zn has 4 I at 2.59–2.62 Å; Fe has 6 I at 2.79–2.87 Å; Ni has 6 I at 2.75–2.80 Å.
By those neighbours, the Zn polyhedra share corners with one another and form sheets; the Fe polyhedra share edges with one another and form isolated groups and sheets; the Ni polyhedra share edges with one another and form isolated groups and sheets. All the bonds between cations and anions together form sheets.

A calculation below may use another cell or other axes, or relax the structure again.

## Thermal expansion and heat capacity of polymorph F3

The phonons here are calculated in the learned interatomic potential that was used for the structure search.

A harmonic crystal doesn't expand. A real one does because its frequencies change with strain, so that straining it can lower the phonons' free energy at the cost of some elastic energy. Two routes are taken. The first expands to first order about the static structure, which gives every direction. The second finds the least of the free energy over several volumes, which also gives the bulk modulus against temperature, but it keeps the static shape of the cell at each volume. Neither includes the change of frequency that the phonons' own amplitudes bring.

Polymorph F3 is an ensemble of orderings. The values are for ordering F3-15 (P1, 36 atoms) and ordering F3-7 (Cm, 36 atoms), which stand for 76% and 23% of its weight at 300 K, each for itself and for any uncalculated orderings that are assigned to it. Its values are their averages with those weights, scaled to add up to one, at every temperature, and a spread is their weighted standard deviation. Each is a periodic ordering, so disorder within a crystal isn't included.

### Ordering F3-15

The ordering (P1, 36 atoms) was taken from DFT and relaxed again in the learned potential, since phonons need a structure at rest in the forces that are used. Its volume went from 33.488 to 32.838 Å³ per atom, a change of −1.9%, and the furthest that an atom moved within the cell was 0.040 Å. The conventional cell is then a = 7.960, b = 7.978 and c = 21.351 Å, with α = 87.4°, β = 87.4° and γ = 60.8°.

The force constants come from moving each of the 36 atoms of the primitive cell by ±0.02 Å along three axes, in a supercell of 1188 atoms whose shortest repeat is 36.3 Å. On a mesh of 12×12×4 wave vectors, which avoids Γ, the frequencies reach 6.43 THz and average 3.14 THz. The lowest is 0.09 THz, so none is imaginary.

The mesh's modes are spread as follows, per atom of the crystal. Each mode is divided among the elements by their shares of its kinetic energy.

| Frequency (THz) | All | Fe | Ni | Zn | I |
| --- | --- | --- | --- | --- | --- |
| 0.00 to 0.21 | 0.0019 | 0.0001 | 0.0001 | 0.0001 | 0.0016 |
| 0.21 to 0.43 | 0.0094 | 0.0005 | 0.0005 | 0.0008 | 0.0076 |
| 0.43 to 0.64 | 0.0289 | 0.0013 | 0.0013 | 0.0030 | 0.0234 |
| 0.64 to 0.86 | 0.0562 | 0.0024 | 0.0022 | 0.0061 | 0.0454 |
| 0.86 to 1.07 | 0.0856 | 0.0039 | 0.0030 | 0.0086 | 0.0702 |
| 1.07 to 1.29 | 0.1247 | 0.0042 | 0.0036 | 0.0139 | 0.1030 |
| 1.29 to 1.50 | 0.1448 | 0.0051 | 0.0040 | 0.0146 | 0.1211 |
| 1.50 to 1.71 | 0.1132 | 0.0067 | 0.0048 | 0.0107 | 0.0910 |
| 1.71 to 1.93 | 0.1580 | 0.0088 | 0.0058 | 0.0157 | 0.1278 |
| 1.93 to 2.14 | 0.1891 | 0.0114 | 0.0088 | 0.0150 | 0.1539 |
| 2.14 to 2.36 | 0.2253 | 0.0091 | 0.0035 | 0.0113 | 0.2015 |
| 2.36 to 2.57 | 0.2360 | 0.0092 | 0.0044 | 0.0042 | 0.2182 |
| 2.57 to 2.79 | 0.0970 | 0.0049 | 0.0034 | 0.0002 | 0.0886 |
| 2.79 to 3.00 | 0.1169 | 0.0087 | 0.0050 | 0.0001 | 0.1031 |
| 3.00 to 3.22 | 0.0795 | 0.0068 | 0.0031 | 0.0001 | 0.0695 |
| 3.22 to 3.43 | 0.0674 | 0.0003 | 0.0002 | 0.0000 | 0.0669 |
| 3.43 to 3.64 | 0.1733 | 0.0011 | 0.0005 | 0.0004 | 0.1714 |
| 3.64 to 3.86 | 0.0440 | 0.0001 | 0.0000 | 0.0010 | 0.0429 |
| 3.86 to 4.07 | 0.1041 | 0.0241 | 0.0166 | 0.0011 | 0.0623 |
| 4.07 to 4.29 | 0.1596 | 0.0545 | 0.0648 | 0.0001 | 0.0402 |
| 4.29 to 4.50 | 0.1188 | 0.0314 | 0.0617 | 0.0000 | 0.0256 |
| 4.50 to 4.72 | 0.0766 | 0.0271 | 0.0333 | 0.0002 | 0.0159 |
| 4.72 to 4.93 | 0.0779 | 0.0169 | 0.0244 | 0.0168 | 0.0198 |
| 4.93 to 5.14 | 0.0937 | 0.0285 | 0.0312 | 0.0134 | 0.0206 |
| 5.14 to 5.36 | 0.1536 | 0.0410 | 0.0348 | 0.0387 | 0.0392 |
| 5.36 to 5.57 | 0.1009 | 0.0196 | 0.0106 | 0.0460 | 0.0247 |
| 5.57 to 5.79 | 0.0577 | 0.0055 | 0.0017 | 0.0336 | 0.0169 |
| 5.79 to 6.00 | 0.0594 | 0.0001 | 0.0000 | 0.0425 | 0.0168 |
| 6.00 to 6.22 | 0.0305 | 0.0001 | 0.0000 | 0.0231 | 0.0073 |
| 6.22 to 6.43 | 0.0158 | 0.0001 | 0.0000 | 0.0121 | 0.0036 |

#### Heat capacity and entropy

With x = hν/kT, a mode adds k·x²eˣ/(eˣ − 1)² to the heat capacity, k[x/(eˣ − 1) − ln(1 − e⁻ˣ)] to the entropy, and hν/2 + kT ln(1 − e⁻ˣ) to the free energy. These are averaged over the mesh, and given per atom. The mean square frequency is 12.08 THz², which corresponds to a Debye temperature of (h/k)·√(5⟨ν²⟩/3) = 215 K.

| T (K) | Free energy (meV) | Energy (meV) | Entropy (k) | Cv (k) | Cv (J/(g K)) |
| --- | --- | --- | --- | --- | --- |
| 0 | 19.46 | 19.46 | 0.0000 | 0.0000 | 0.0000 |
| 30 | 19.08 | 20.27 | 0.4586 | 0.8695 | 0.0691 |
| 40 | 18.56 | 21.19 | 0.7628 | 1.2545 | 0.0997 |
| 50 | 17.77 | 22.41 | 1.0787 | 1.5782 | 0.1255 |
| 75 | 14.61 | 26.47 | 1.8344 | 2.1325 | 0.1695 |
| 100 | 9.93 | 31.42 | 2.4940 | 2.4386 | 0.1938 |
| 125 | 3.94 | 36.88 | 3.0587 | 2.6138 | 0.2078 |
| 150 | −3.19 | 42.64 | 3.5454 | 2.7204 | 0.2163 |
| 200 | −20.26 | 54.64 | 4.3460 | 2.8357 | 0.2254 |
| 250 | −40.41 | 66.99 | 4.9855 | 2.8926 | 0.2299 |
| 300 | −63.07 | 79.53 | 5.5160 | 2.9245 | 0.2325 |
| 350 | −87.83 | 92.18 | 5.9684 | 2.9441 | 0.2340 |
| 400 | −114.42 | 104.89 | 6.3624 | 2.9570 | 0.2351 |
| 450 | −142.60 | 117.65 | 6.7113 | 2.9659 | 0.2358 |
| 500 | −172.20 | 130.45 | 7.0241 | 2.9723 | 0.2363 |
| 600 | −235.14 | 156.10 | 7.5668 | 2.9806 | 0.2369 |
| 700 | −302.37 | 181.81 | 8.0267 | 2.9857 | 0.2373 |
| 800 | −373.30 | 207.55 | 8.4256 | 2.9890 | 0.2376 |
| 900 | −447.45 | 233.32 | 8.7778 | 2.9912 | 0.2378 |
| 1000 | −524.48 | 259.10 | 9.0930 | 2.9929 | 0.2379 |

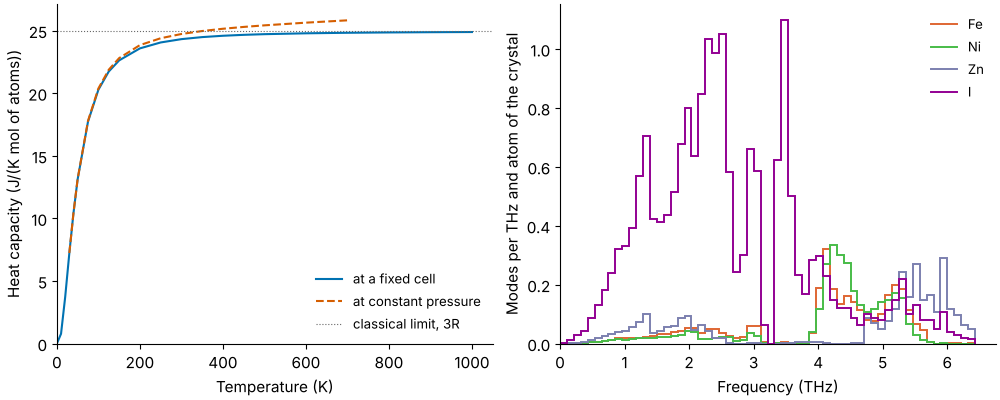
The lattice's heat capacity in ordering F3-15 (left), and the density of the phonons from which it comes, divided among the elements by their shares of each mode's kinetic energy (right). The curve at constant pressure ends before the strain from warming passes 1.7% in the mean or 3% in one direction.

#### Stiffness

The cell was strained by ±0.6% in each of the six Voigt directions, with shears as engineering strains, and its atoms were relaxed each time. x, y and z are the Cartesian axes in which the conventional cell's unit vectors are a = (1.000, 0.000, 0.000), b = (0.488, 0.873, 0.000), c = (0.045, 0.027, 0.999). Stresses are in GPa, and positive in tension.

| Strain | xx | yy | zz | yz | xz | xy | Energy (meV/atom) | Largest shift (Å) |
| --- | --- | --- | --- | --- | --- | --- | --- | --- |
| +xx | 0.315 | 0.108 | 0.042 | −0.002 | 0.000 | 0.004 | 0.195 | 0.015 |
| −xx | −0.331 | −0.110 | −0.045 | 0.002 | 0.000 | −0.004 | 0.202 | 0.015 |
| +yy | 0.106 | 0.321 | 0.038 | 0.002 | 0.000 | −0.011 | 0.201 | 0.009 |
| −yy | −0.111 | −0.333 | −0.040 | −0.003 | 0.000 | 0.011 | 0.205 | 0.009 |
| +zz | 0.042 | 0.038 | 0.073 | 0.000 | 0.000 | 0.003 | 0.047 | 0.023 |
| −zz | −0.045 | −0.041 | −0.077 | 0.000 | 0.000 | −0.003 | 0.049 | 0.023 |
| +yz | −0.003 | 0.003 | −0.001 | 0.032 | −0.005 | 0.000 | 0.021 | 0.013 |
| −yz | 0.002 | −0.002 | −0.001 | −0.032 | 0.005 | 0.000 | 0.021 | 0.013 |
| +xz | 0.000 | −0.001 | −0.001 | −0.005 | 0.026 | −0.002 | 0.016 | 0.017 |
| −xz | 0.000 | 0.000 | −0.001 | 0.005 | −0.026 | 0.002 | 0.016 | 0.017 |
| +xy | 0.004 | −0.013 | 0.003 | 0.000 | −0.002 | 0.107 | 0.066 | 0.013 |
| −xy | −0.005 | 0.009 | −0.003 | 0.000 | 0.002 | −0.107 | 0.066 | 0.013 |

Each column of the stiffness is the difference between two such stresses over 0.012. So C₁₁ = (0.315 − (−0.331))/0.012 = 53.8 GPa. Making the matrix symmetric and giving it the relaxed structure's symmetry changes no entry by more than 0.1 GPa.

| C (GPa) | xx | yy | zz | yz | xz | xy |
| --- | --- | --- | --- | --- | --- | --- |
| xx | 53.8 | 18.1 | 7.2 | −0.4 | 0.1 | 0.7 |
| yy | 18.1 | 54.5 | 6.6 | 0.4 | −0.1 | −1.9 |
| zz | 7.2 | 6.6 | 12.5 | 0.0 | 0.0 | 0.5 |
| yz | −0.4 | 0.4 | 0.0 | 5.3 | −0.8 | 0.0 |
| xz | 0.1 | −0.1 | 0.0 | −0.8 | 4.3 | −0.3 |
| xy | 0.7 | −1.9 | 0.5 | 0.0 | −0.3 | 17.9 |

Its least eigenvalue is 3.8 GPa, so it resists every strain. Its inverse is the compliance S, and one over the sum of S's upper left nine entries is the static bulk modulus under even pressure, 11.6 GPa.

#### Grüneisen parameters

The force constants were calculated again in each of the twelve strained cells. A mode with eigenvector e and angular frequency ω then has γᵢ = −⟨e|∂D/∂εᵢ|e⟩/(2ω²) = −∂ln ω/∂εᵢ, where D is the dynamical matrix, and its volume parameter is the mean of γ along x, y and z. The optical modes at Γ are these. Modes within 0.005 THz share their mean. No separate long-range electric term is added to the phonons, so the splitting of longitudinal from transverse optical modes is missing at Γ and rough near it.

| Mode | THz | Mostly | γ xx | γ yy | γ zz | γ volume |
| --- | --- | --- | --- | --- | --- | --- |
| 4 | 0.30 | I 80% | 0.37 | 2.56 | 6.82 | 3.25 |
| 5 | 0.41 | I 81% | 2.40 | 1.90 | 5.16 | 3.15 |
| 6 | 0.41 | I 82% | 2.40 | 1.90 | 5.16 | 3.15 |
| 7 | 0.44 | I 81% | 2.38 | 1.68 | 4.39 | 2.82 |
| 8 | 0.75 | I 79% | 3.03 | 2.81 | 6.13 | 3.99 |
| 9 | 0.76 | I 82% | 2.22 | 2.03 | 3.58 | 2.61 |
| 10 | 0.90 | I 90% | −1.44 | −0.99 | 2.72 | 0.10 |
| 11 | 1.09 | I 72% | 0.55 | 0.24 | 1.54 | 0.78 |
| 12 | 1.25 | I 86% | 1.42 | 1.33 | 1.75 | 1.50 |
| 13 | 1.25 | I 90% | 1.42 | 1.33 | 1.75 | 1.50 |
| 14 | 1.30 | I 99% | 1.31 | 1.84 | 1.81 | 1.66 |
| 15 | 1.30 | I 97% | 1.31 | 1.84 | 1.81 | 1.66 |
| 16 | 1.34 | I 79% | 0.08 | −0.06 | 1.49 | 0.50 |
| 17 | 1.35 | I 67% | 0.47 | −0.23 | 0.27 | 0.17 |
| 18 | 1.35 | I 67% | 0.47 | −0.23 | 0.27 | 0.17 |
| 19 | 1.77 | I 70% | 0.68 | 0.48 | 0.09 | 0.42 |
| 20 | 1.77 | I 70% | 0.68 | 0.48 | 0.09 | 0.42 |
| 21 | 1.91 | I 85% | 0.64 | 1.31 | 0.45 | 0.80 |
| 22 | 1.91 | I 84% | 0.64 | 1.31 | 0.45 | 0.80 |
| 23 | 1.95 | I 80% | −0.14 | −0.23 | 0.10 | −0.09 |
| 24 | 1.97 | I 80% | 0.22 | −0.10 | 0.22 | 0.11 |
| 25 | 1.99 | I 76% | 0.85 | 0.59 | 0.48 | 0.64 |
| 26 | 2.02 | I 78% | 0.82 | 0.65 | 0.18 | 0.55 |
| 27 | 2.02 | I 83% | 0.32 | 0.68 | 0.07 | 0.36 |
| 28 | 2.04 | I 84% | 1.37 | 1.21 | 0.25 | 0.95 |
| 29 | 2.05 | I 78% | 0.73 | 0.91 | 0.30 | 0.65 |
| 30 | 2.06 | I 87% | 0.71 | 0.99 | 0.29 | 0.66 |
| 31 | 2.06 | I 81% | 0.71 | 0.99 | 0.29 | 0.66 |
| 32 | 2.07 | I 80% | 0.49 | 0.69 | 0.31 | 0.50 |
| 33 | 2.08 | I 82% | 0.49 | 0.69 | 0.31 | 0.50 |
| 34 | 2.09 | I 83% | 1.18 | 0.38 | 0.13 | 0.57 |
| 35 | 2.10 | I 88% | 0.66 | 0.86 | 0.27 | 0.60 |
| 36 | 2.11 | I 83% | 0.92 | 1.06 | 0.43 | 0.81 |
| 37 | 2.11 | I 87% | 1.14 | 1.08 | 0.38 | 0.87 |
| 38 | 2.12 | I 88% | 1.35 | 1.01 | 0.43 | 0.93 |
| 39 | 2.14 | I 94% | 1.06 | 1.38 | 0.47 | 0.97 |
| 40 | 2.16 | I 97% | 1.57 | 1.16 | 0.48 | 1.07 |
| 41 | 2.16 | I 94% | 1.57 | 1.16 | 0.48 | 1.07 |
| 42 | 2.19 | I 98% | 1.28 | 1.45 | 0.52 | 1.08 |
| 43 | 2.21 | I 99% | 1.65 | 1.78 | 0.60 | 1.34 |
| 44 | 2.23 | I 98% | 1.24 | 0.83 | 0.60 | 0.89 |
| 45 | 2.24 | I 99% | 2.32 | 1.69 | 0.56 | 1.53 |
| 46 | 2.26 | I 81% | 0.81 | 0.65 | 0.67 | 0.71 |
| 47 | 2.44 | I 99% | 0.82 | 1.79 | 0.55 | 1.05 |
| 48 | 2.47 | I 99% | 1.36 | 1.39 | 0.56 | 1.10 |
| 49 | 2.48 | I 99% | 1.32 | 1.45 | 0.61 | 1.13 |
| 50 | 2.50 | I 99% | 1.05 | 1.73 | 0.62 | 1.13 |
| 51 | 2.54 | I 92% | 0.79 | 1.81 | 0.73 | 1.11 |
| 52 | 2.54 | I 92% | 0.79 | 1.81 | 0.73 | 1.11 |
| 53 | 2.55 | I 99% | 1.47 | 0.88 | 0.62 | 0.99 |
| 54 | 2.59 | I 99% | 1.54 | 0.81 | 0.72 | 1.02 |
| 55 | 2.99 | I 78% | 0.29 | 0.02 | 0.21 | 0.17 |
| 56 | 3.00 | I 76% | 0.29 | −0.07 | 0.26 | 0.16 |
| 57 | 3.01 | I 78% | 0.26 | 0.06 | 0.28 | 0.20 |
| 58 | 3.02 | I 76% | 0.32 | −0.04 | 0.31 | 0.19 |
| 59 | 3.03 | I 77% | −0.04 | 0.03 | 0.30 | 0.10 |
| 60 | 3.05 | I 78% | −0.01 | 0.05 | 0.35 | 0.13 |
| 61 | 3.50 | I 100% | 1.71 | 0.90 | 0.21 | 0.94 |
| 62 | 3.52 | I 100% | 1.40 | 0.79 | 0.21 | 0.80 |
| 63 | 3.53 | I 100% | 0.93 | 0.62 | 0.30 | 0.62 |
| 64 | 3.54 | I 100% | 0.95 | 0.79 | 0.93 | 0.89 |
| 65 | 3.60 | I 100% | 0.74 | 1.26 | 0.33 | 0.78 |
| 66 | 3.63 | I 100% | 0.78 | 1.62 | 0.24 | 0.88 |
| 67 | 3.64 | I 100% | 0.80 | 1.08 | 0.42 | 0.77 |
| 68 | 3.69 | I 100% | 1.52 | 0.93 | 0.15 | 0.87 |
| 69 | 3.71 | I 100% | 1.55 | 0.92 | 0.20 | 0.89 |
| 70 | 3.96 | Ni 36% | 0.77 | 3.11 | 0.20 | 1.36 |
| 71 | 3.98 | I 97% | 0.65 | 0.74 | 0.37 | 0.59 |
| 72 | 4.00 | Fe 39% | 1.08 | 2.92 | 0.25 | 1.42 |
| 73 | 4.01 | I 95% | 0.93 | 0.70 | 0.31 | 0.65 |
| 74 | 4.01 | I 93% | 0.93 | 0.70 | 0.31 | 0.65 |
| 75 | 4.08 | Fe 44% | 1.02 | 2.25 | 0.15 | 1.14 |
| 76 | 4.10 | Ni 35% | 1.70 | 3.20 | 0.28 | 1.73 |
| 77 | 4.10 | Fe 37% | 1.70 | 3.20 | 0.28 | 1.73 |
| 78 | 4.13 | Fe 45% | 1.08 | 2.32 | 0.26 | 1.22 |
| 79 | 4.17 | Ni 38% | 1.06 | 3.19 | 0.29 | 1.51 |
| 80 | 4.19 | Ni 36% | 0.98 | 3.12 | 0.34 | 1.48 |
| 81 | 4.27 | Ni 71% | 3.41 | 0.58 | 0.06 | 1.35 |
| 82 | 4.29 | Ni 72% | 3.59 | 0.45 | 0.09 | 1.38 |
| 83 | 4.32 | Ni 51% | 1.27 | 2.70 | 0.35 | 1.44 |
| 84 | 4.34 | Ni 42% | 1.44 | 2.53 | 0.29 | 1.42 |
| 85 | 4.39 | Fe 50% | 2.57 | 1.38 | 0.39 | 1.45 |
| 86 | 4.40 | Fe 53% | 2.58 | 1.21 | 0.35 | 1.38 |
| 87 | 4.46 | Ni 68% | 3.11 | 0.98 | 0.39 | 1.49 |
| 88 | 4.49 | Ni 67% | 3.10 | 1.09 | 0.41 | 1.53 |
| 89 | 4.75 | Zn 61% | 0.72 | 0.76 | 0.51 | 0.67 |
| 90 | 4.77 | Zn 60% | 0.74 | 0.77 | 0.58 | 0.70 |
| 91 | 5.27 | Zn 59% | 1.04 | 1.29 | 0.26 | 0.87 |
| 92 | 5.27 | Zn 59% | 1.04 | 1.29 | 0.26 | 0.87 |
| 93 | 5.32 | Ni 52% | 1.14 | 0.99 | 0.01 | 0.71 |
| 94 | 5.35 | Zn 36% | 0.83 | 0.73 | 0.55 | 0.71 |
| 95 | 5.35 | Fe 30% | 0.83 | 0.73 | 0.55 | 0.71 |
| 96 | 5.37 | Ni 51% | 1.09 | 0.95 | 0.05 | 0.69 |
| 97 | 5.41 | Fe 49% | 0.86 | 0.71 | 0.11 | 0.56 |
| 98 | 5.47 | Ni 44% | 1.21 | 0.87 | 0.21 | 0.76 |
| 99 | 5.49 | Ni 46% | 1.21 | 0.94 | 0.21 | 0.79 |
| 100 | 5.50 | Zn 66% | 0.59 | 0.75 | 0.31 | 0.55 |
| 101 | 5.51 | Zn 45% | 0.69 | 0.81 | 0.27 | 0.59 |
| 102 | 5.60 | Fe 56% | 1.34 | 0.60 | 0.18 | 0.70 |
| 103 | 5.71 | Fe 52% | 1.35 | 0.72 | 0.14 | 0.74 |
| 104 | 5.75 | Zn 62% | 0.77 | 0.78 | 0.61 | 0.72 |
| 105 | 5.91 | Zn 73% | 0.92 | 0.96 | −0.53 | 0.45 |
| 106 | 5.97 | Zn 72% | 0.78 | 0.68 | 0.55 | 0.67 |
| 107 | 5.97 | Zn 72% | 0.78 | 0.68 | 0.55 | 0.67 |
| 108 | 6.42 | Zn 75% | 0.73 | 0.69 | 0.21 | 0.54 |

Over the whole mesh, with the branches numbered by frequency at each wave vector:

| Branch | Range (THz) | Mean γ | Its standard deviation | Heat capacity at 300 K (k) | Mostly |
| --- | --- | --- | --- | --- | --- |
| 1 | 0.09 to 0.91 | 1.26 | 0.42 | 0.992 | I 80% |
| 2 | 0.12 to 0.94 | 1.67 | 0.56 | 0.999 | I 80% |
| 3 | 0.20 to 1.03 | 1.54 | 0.53 | 0.999 | I 81% |
| 4 | 0.30 to 1.09 | 1.54 | 0.45 | 0.998 | I 82% |
| 5 | 0.31 to 1.13 | 1.52 | 0.58 | 0.998 | I 82% |
| 6 | 0.46 to 1.18 | 1.50 | 0.58 | 0.998 | I 82% |
| 7 | 0.48 to 1.23 | 1.55 | 0.62 | 0.998 | I 83% |
| 8 | 0.51 to 1.25 | 1.47 | 0.61 | 0.997 | I 83% |
| 9 | 0.82 to 1.32 | 1.43 | 0.63 | 0.997 | I 82% |
| 10 | 0.90 to 1.34 | 1.11 | 0.42 | 0.997 | I 84% |
| 11 | 1.09 to 1.39 | 1.19 | 0.39 | 0.997 | I 81% |
| 12 | 1.20 to 1.40 | 1.37 | 0.41 | 0.996 | I 83% |
| 13 | 1.23 to 1.47 | 1.29 | 0.33 | 0.996 | I 83% |
| 14 | 1.28 to 1.50 | 1.30 | 0.31 | 0.996 | I 85% |
| 15 | 1.29 to 1.53 | 1.24 | 0.39 | 0.996 | I 85% |
| 16 | 1.32 to 1.59 | 1.14 | 0.38 | 0.996 | I 85% |
| 17 | 1.33 to 1.64 | 0.95 | 0.42 | 0.995 | I 80% |
| 18 | 1.36 to 1.70 | 0.95 | 0.42 | 0.995 | I 80% |
| 19 | 1.51 to 1.76 | 0.94 | 0.39 | 0.994 | I 80% |
| 20 | 1.54 to 1.88 | 0.91 | 0.34 | 0.994 | I 79% |
| 21 | 1.58 to 1.92 | 0.88 | 0.26 | 0.994 | I 81% |
| 22 | 1.60 to 1.93 | 0.81 | 0.26 | 0.993 | I 80% |
| 23 | 1.68 to 1.95 | 0.78 | 0.29 | 0.993 | I 79% |
| 24 | 1.73 to 1.96 | 0.84 | 0.28 | 0.993 | I 82% |
| 25 | 1.77 to 2.00 | 0.87 | 0.26 | 0.993 | I 80% |
| 26 | 1.80 to 2.02 | 0.93 | 0.28 | 0.992 | I 82% |
| 27 | 1.85 to 2.03 | 0.96 | 0.27 | 0.992 | I 82% |
| 28 | 1.86 to 2.04 | 0.86 | 0.23 | 0.992 | I 81% |
| 29 | 1.90 to 2.09 | 0.82 | 0.21 | 0.992 | I 81% |
| 30 | 1.94 to 2.11 | 0.80 | 0.22 | 0.991 | I 81% |
| 31 | 1.99 to 2.14 | 0.81 | 0.20 | 0.991 | I 81% |
| 32 | 2.03 to 2.20 | 0.83 | 0.18 | 0.991 | I 83% |
| 33 | 2.05 to 2.22 | 0.86 | 0.18 | 0.990 | I 82% |
| 34 | 2.09 to 2.23 | 0.85 | 0.18 | 0.990 | I 85% |
| 35 | 2.10 to 2.30 | 0.85 | 0.15 | 0.990 | I 90% |
| 36 | 2.11 to 2.31 | 0.86 | 0.16 | 0.989 | I 88% |
| 37 | 2.12 to 2.33 | 0.86 | 0.16 | 0.989 | I 87% |
| 38 | 2.13 to 2.36 | 0.92 | 0.16 | 0.989 | I 90% |
| 39 | 2.14 to 2.37 | 0.89 | 0.13 | 0.989 | I 91% |
| 40 | 2.16 to 2.41 | 0.88 | 0.14 | 0.989 | I 92% |
| 41 | 2.17 to 2.42 | 0.90 | 0.13 | 0.988 | I 92% |
| 42 | 2.20 to 2.45 | 0.89 | 0.14 | 0.988 | I 92% |
| 43 | 2.22 to 2.47 | 0.90 | 0.15 | 0.988 | I 92% |
| 44 | 2.23 to 2.50 | 0.92 | 0.18 | 0.988 | I 92% |
| 45 | 2.24 to 2.51 | 0.91 | 0.19 | 0.987 | I 92% |
| 46 | 2.26 to 2.52 | 0.90 | 0.18 | 0.987 | I 93% |
| 47 | 2.42 to 2.62 | 0.89 | 0.18 | 0.987 | I 92% |
| 48 | 2.44 to 2.63 | 0.92 | 0.15 | 0.986 | I 93% |
| 49 | 2.48 to 2.74 | 0.87 | 0.18 | 0.986 | I 93% |
| 50 | 2.50 to 2.75 | 0.88 | 0.18 | 0.986 | I 92% |
| 51 | 2.52 to 2.85 | 0.79 | 0.20 | 0.985 | I 90% |
| 52 | 2.54 to 2.88 | 0.82 | 0.18 | 0.985 | I 91% |
| 53 | 2.55 to 2.89 | 0.79 | 0.19 | 0.984 | I 93% |
| 54 | 2.59 to 2.91 | 0.83 | 0.20 | 0.984 | I 93% |
| 55 | 2.83 to 3.00 | 0.45 | 0.16 | 0.982 | I 86% |
| 56 | 2.85 to 3.02 | 0.46 | 0.18 | 0.982 | I 85% |
| 57 | 2.90 to 3.04 | 0.51 | 0.20 | 0.981 | I 87% |
| 58 | 2.91 to 3.06 | 0.54 | 0.19 | 0.981 | I 87% |
| 59 | 2.98 to 3.11 | 0.57 | 0.21 | 0.980 | I 89% |
| 60 | 3.00 to 3.15 | 0.61 | 0.20 | 0.980 | I 90% |
| 61 | 3.35 to 3.50 | 0.70 | 0.12 | 0.976 | I 99% |
| 62 | 3.36 to 3.51 | 0.67 | 0.11 | 0.975 | I 99% |
| 63 | 3.39 to 3.52 | 0.57 | 0.10 | 0.975 | I 99% |
| 64 | 3.40 to 3.57 | 0.69 | 0.11 | 0.975 | I 99% |
| 65 | 3.41 to 3.59 | 0.69 | 0.11 | 0.975 | I 99% |
| 66 | 3.42 to 3.62 | 0.67 | 0.11 | 0.974 | I 99% |
| 67 | 3.45 to 3.64 | 0.68 | 0.08 | 0.974 | I 99% |
| 68 | 3.45 to 3.69 | 0.73 | 0.11 | 0.974 | I 99% |
| 69 | 3.52 to 3.71 | 0.80 | 0.07 | 0.973 | I 98% |
| 70 | 3.64 to 3.98 | 0.72 | 0.10 | 0.970 | I 95% |
| 71 | 3.74 to 3.98 | 0.59 | 0.07 | 0.969 | I 97% |
| 72 | 3.91 to 4.00 | 0.99 | 0.41 | 0.967 | I 60% |
| 73 | 3.97 to 4.06 | 1.30 | 0.22 | 0.967 | Fe 38% |
| 74 | 3.99 to 4.09 | 1.01 | 0.44 | 0.966 | I 58% |
| 75 | 4.07 to 4.15 | 1.43 | 0.28 | 0.965 | Fe 41% |
| 76 | 4.09 to 4.17 | 1.57 | 0.14 | 0.965 | Fe 43% |
| 77 | 4.10 to 4.22 | 1.43 | 0.13 | 0.964 | Ni 46% |
| 78 | 4.13 to 4.25 | 1.43 | 0.10 | 0.963 | Ni 45% |
| 79 | 4.18 to 4.31 | 1.40 | 0.10 | 0.962 | Ni 46% |
| 80 | 4.19 to 4.33 | 1.38 | 0.12 | 0.962 | Ni 48% |
| 81 | 4.25 to 4.56 | 1.24 | 0.16 | 0.960 | Ni 55% |
| 82 | 4.27 to 4.59 | 1.24 | 0.17 | 0.960 | Ni 57% |
| 83 | 4.32 to 4.62 | 1.23 | 0.19 | 0.959 | Ni 56% |
| 84 | 4.33 to 4.64 | 1.23 | 0.20 | 0.959 | Ni 56% |
| 85 | 4.39 to 4.72 | 1.27 | 0.17 | 0.957 | Fe 41% |
| 86 | 4.41 to 4.74 | 1.28 | 0.16 | 0.957 | Fe 41% |
| 87 | 4.46 to 4.82 | 1.03 | 0.19 | 0.954 | Ni 43% |
| 88 | 4.49 to 4.90 | 0.96 | 0.21 | 0.953 | Ni 38% |
| 89 | 4.75 to 5.00 | 0.78 | 0.11 | 0.951 | Zn 29% |
| 90 | 4.77 to 5.19 | 0.79 | 0.12 | 0.950 | Ni 36% |
| 91 | 4.82 to 5.27 | 0.78 | 0.09 | 0.947 | Ni 33% |
| 92 | 4.82 to 5.28 | 0.78 | 0.08 | 0.947 | Ni 31% |
| 93 | 4.92 to 5.32 | 0.77 | 0.07 | 0.946 | Ni 30% |
| 94 | 4.94 to 5.35 | 0.74 | 0.08 | 0.945 | Fe 31% |
| 95 | 5.07 to 5.36 | 0.77 | 0.06 | 0.944 | Fe 32% |
| 96 | 5.12 to 5.38 | 0.75 | 0.08 | 0.944 | Fe 35% |
| 97 | 5.18 to 5.42 | 0.80 | 0.07 | 0.943 | Fe 27% |
| 98 | 5.22 to 5.47 | 0.81 | 0.05 | 0.942 | Fe 25% |
| 99 | 5.27 to 5.49 | 0.77 | 0.08 | 0.941 | Zn 30% |
| 100 | 5.29 to 5.50 | 0.75 | 0.13 | 0.940 | Zn 37% |
| 101 | 5.42 to 5.54 | 0.54 | 0.05 | 0.938 | Zn 62% |
| 102 | 5.45 to 5.62 | 0.58 | 0.06 | 0.938 | Zn 55% |
| 103 | 5.54 to 5.74 | 0.60 | 0.07 | 0.935 | Zn 54% |
| 104 | 5.57 to 5.75 | 0.59 | 0.06 | 0.934 | Zn 63% |
| 105 | 5.75 to 5.94 | 0.61 | 0.08 | 0.930 | Zn 68% |
| 106 | 5.89 to 6.01 | 0.65 | 0.03 | 0.928 | Zn 73% |
| 107 | 5.95 to 6.23 | 0.60 | 0.06 | 0.926 | Zn 75% |
| 108 | 6.06 to 6.43 | 0.57 | 0.03 | 0.921 | Zn 76% |

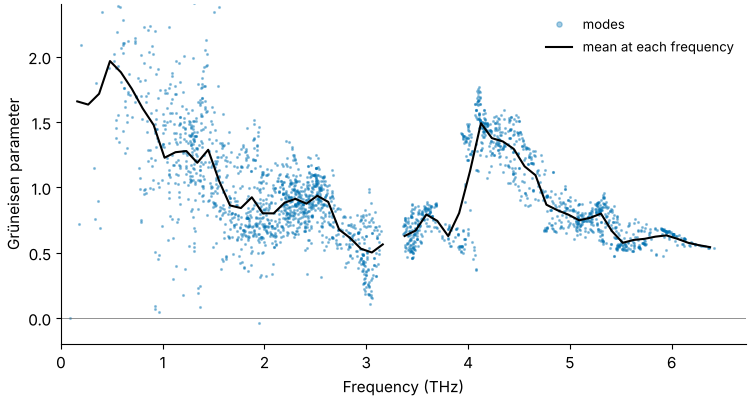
The volume Grüneisen parameters of 2,500 modes of ordering F3-15 picked at random from the mesh, of which 17 lie outside the plot. A positive one softens as the crystal swells. Modes with a negative one hold 0.1% of the heat capacity at 300 K.

#### Expansion to first order

Warming at a fixed cell builds up a thermal pressure, positive in compression, whose slope with temperature is Σ c·γᵢ/V over the modes, where c is a mode's heat capacity. Letting the cell yield turns that into α = S·Σ c·γ/V. At 300 K, Cv = 2.9245 k per atom and V = 32.838 Å³ per atom, so Cv/V = 1.2296 MPa/K.

| Direction | γ, weighted by heat capacity | Thermal pressure's slope (MPa/K) | α (10⁻⁶/K) |
| --- | --- | --- | --- |
| xx | 1.131 | 1.391 | 15.49 |
| yy | 1.132 | 1.392 | 15.87 |
| zz | 0.558 | 0.686 | 37.48 |
| yz | 0.001 | 0.001 | 0.18 |
| xz | −0.001 | −0.001 | −0.24 |
| xy | −0.007 | −0.008 | −0.42 |

The first three add up to a volume coefficient of 68.8×10⁻⁶/K, and the shears are engineering strains. The tensor's principal values are 15.4, 16.0, 37.5×10⁻⁶/K. Zero-point motion alone swells the static cell by 0.41% in volume. The heat capacity at constant pressure adds T·V·α·C·α, which is 0.0495 k per atom at 300 K.

| T (K) | γ = αBV/Cv | α along a (10⁻⁶/K) | along b | along c | α volume | Volume over the static one (%) | Cp (J/(K mol of atoms)) |
| --- | --- | --- | --- | --- | --- | --- | --- |
| 30 | 0.989 | 3.23 | 3.45 | 24.28 | 31.13 | 0.454 | 7.236 |
| 40 | 0.867 | 5.28 | 5.49 | 28.28 | 39.36 | 0.489 | 10.445 |
| 50 | 0.799 | 7.14 | 7.34 | 30.75 | 45.63 | 0.532 | 13.148 |
| 75 | 0.720 | 10.50 | 10.68 | 33.95 | 55.58 | 0.660 | 17.792 |
| 100 | 0.689 | 12.41 | 12.57 | 35.38 | 60.81 | 0.806 | 20.377 |
| 125 | 0.674 | 13.52 | 13.66 | 36.14 | 63.73 | 0.962 | 21.874 |
| 150 | 0.665 | 14.19 | 14.33 | 36.59 | 65.50 | 1.124 | 22.801 |
| 200 | 0.656 | 14.93 | 15.05 | 37.06 | 67.39 | 1.457 | 23.838 |
| 250 | 0.652 | 15.29 | 15.40 | 37.29 | 68.32 | 1.796 | 24.387 |
| 300 | 0.650 | 15.49 | 15.60 | 37.41 | 68.84 | 2.139 | 24.727 |
| 350 | 0.649 | 15.61 | 15.72 | 37.49 | 69.16 | 2.484 | 24.964 |
| 400 | 0.648 | 15.70 | 15.80 | 37.54 | 69.37 | 2.831 | 25.145 |
| 450 | 0.647 | 15.75 | 15.86 | 37.58 | 69.51 | 3.178 | 25.291 |
| 500 | 0.647 | 15.79 | 15.90 | 37.60 | 69.62 | 3.526 | 25.417 |
| 600 | 0.646 | 15.85 | 15.95 | 37.63 | 69.75 | 4.222 | 25.632 |
| 700 | 0.646 | 15.88 | 15.98 | 37.65 | 69.83 | 4.920 | 25.818 |

Under 30 K the mesh is too coarse for the few modes that count. By 800 K the strain from warming has passed 1.7% in the mean or 3% in one direction, and a theory of first order gives no value.

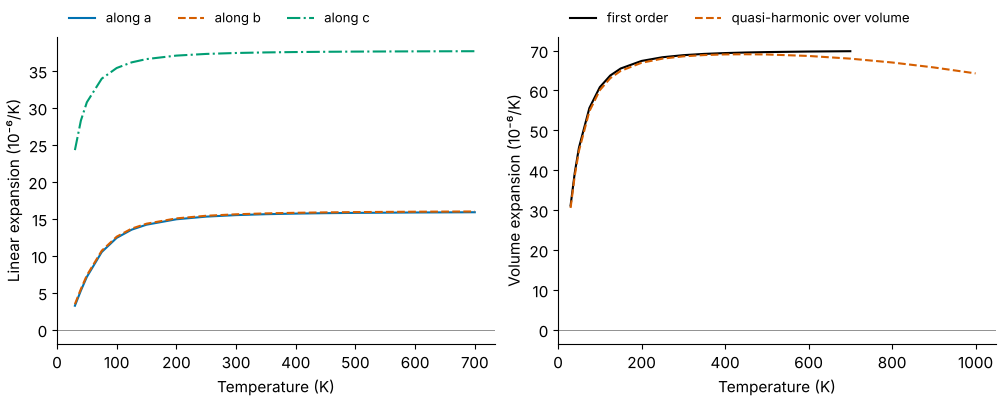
The coefficients of thermal expansion of ordering F3-15, along the conventional cell's axes to first order (left) and of its volume (right). The first-order curves end before the strain from warming passes 1.7% in the mean or 3% in one direction. The quasi-harmonic curve ends where its least free energy leaves the volumes in the fit, or at 1,000 K.

#### The quasi-harmonic approximation over volume

At each of these volumes the cell's shape and the atoms were relaxed in the static potential, and the phonons were calculated again. Energies are in meV per atom, the static one being measured from the static minimum.

| Change (%) | Volume (Å³/atom) | Static energy | Static pressure (GPa) | Lowest mode (THz) | Mean (THz) | Phonons' free energy at 0 K | 300 K | 600 K | 900 K | In the fit |
| --- | --- | --- | --- | --- | --- | --- | --- | --- | --- | --- |
| −3.5 | 31.689 | 1.63 | 0.479 | 0.11 | 3.197 | 19.83 | −61.22 | −231.49 | −442.01 | yes |
| −2.0 | 32.181 | 0.51 | 0.255 | 0.10 | 3.170 | 19.66 | −62.02 | −233.07 | −444.35 | yes |
| −1.0 | 32.510 | 0.12 | 0.121 | 0.10 | 3.153 | 19.56 | −62.55 | −234.12 | −445.93 | yes |
| 0.0 | 32.838 | 0.00 | 0.000 | 0.09 | 3.137 | 19.46 | −63.07 | −235.14 | −447.45 | yes |
| 1.0 | 33.166 | 0.12 | −0.111 | 0.09 | 3.121 | 19.36 | −63.57 | −236.12 | −448.92 | yes |
| 2.0 | 33.495 | 0.45 | −0.213 | 0.09 | 3.107 | 19.27 | −64.04 | −237.04 | −450.31 | yes |
| 3.5 | 33.987 | 1.32 | −0.351 | 0.08 | 3.086 | 19.15 | −64.73 | −238.43 | −452.38 | yes |
| 5.0 | 34.480 | 2.59 | −0.469 | 0.07 | 3.067 | 19.03 | −65.40 | −239.75 | −454.36 | yes |
| 7.0 | 35.137 | 4.78 | −0.590 | 0.07 | 3.046 | 18.90 | −66.21 | −241.33 | −456.73 | yes |
| 9.5 | 35.958 | 8.06 | −0.679 | 0.04 | 3.027 | 18.78 | −66.98 | −242.85 | −458.99 | yes |

The static energy is fitted by a third-order Birch–Murnaghan curve, which gives the calculated pressures within 0.03 GPa, and the phonons' free energy by a parabola, which misses it at 300 K by at most 0.053 meV per atom. Their sum F is least at the equilibrium volume. There B = V·∂²F/∂V², α = (∂s/∂V)/B with s the entropy, and Cp = Cv + T·V·B·α².

| T (K) | Volume (Å³/atom) | B (GPa) | α volume (10⁻⁶/K) | The same to first order | Cp (J/(K mol of atoms)) |
| --- | --- | --- | --- | --- | --- |
| 0 | 32.9629 | 11.7 | 0.0 | 0.0 | 0.000 |
| 50 | 33.0013 | 11.6 | 44.8 | 45.6 | 13.178 |
| 75 | 33.0430 | 11.5 | 54.8 | 55.6 | 17.814 |
| 100 | 33.0910 | 11.4 | 60.1 | 60.8 | 20.385 |
| 125 | 33.1422 | 11.3 | 63.1 | 63.7 | 21.868 |
| 150 | 33.1945 | 11.2 | 64.9 | 65.5 | 22.781 |
| 200 | 33.3044 | 11.0 | 66.9 | 67.4 | 23.792 |
| 250 | 33.4176 | 10.8 | 68.0 | 68.3 | 24.316 |
| 300 | 33.5317 | 10.7 | 68.5 | 68.8 | 24.631 |
| 350 | 33.6470 | 10.5 | 68.9 | 69.2 | 24.842 |
| 400 | 33.7633 | 10.4 | 69.0 | 69.4 | 24.995 |
| 450 | 33.8797 | 10.2 | 69.1 | 69.5 | 25.114 |
| 500 | 33.9971 | 10.1 | 69.0 | 69.6 | 25.210 |
| 600 | 34.2319 | 9.8 | 68.6 | 69.8 | 25.359 |
| 700 | 34.4666 | 9.6 | 68.0 | 69.8 | 25.472 |
| 800 | 34.7004 | 9.4 | 67.0 | none | 25.560 |
| 900 | 34.9309 | 9.2 | 65.8 | none | 25.629 |
| 1000 | 35.1593 | 9.1 | 64.3 | none | 25.682 |

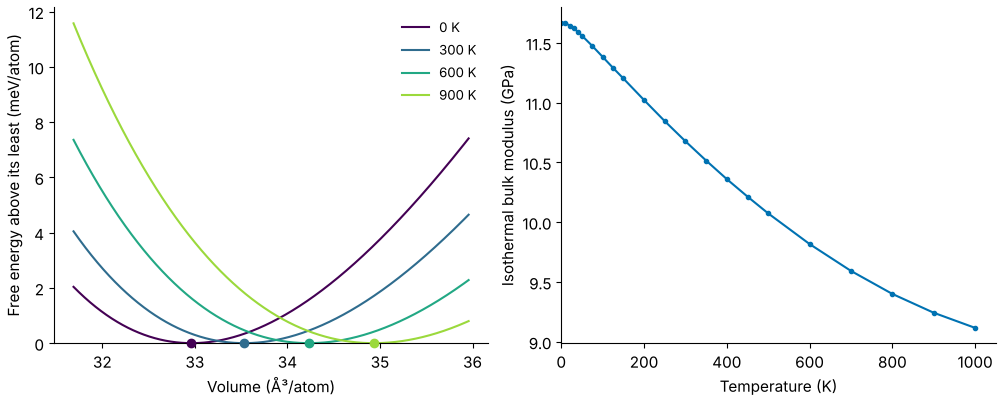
The fitted quasi-harmonic free energy of ordering F3-15 against volume, each curve measured from its own lowest value, with a dot on each minimum that lies inside the range (left). The bulk modulus is the curvature at the minimum (right).

#### Error bars

The first-order calculation was repeated with a supercell of 540 atoms, a mesh of 8×8×2 and strains of ±1.0%. Its lowest mode is 0.16 THz. At 300 K the two runs give the following.

| Run | α along a (10⁻⁶/K) | along b | along c | α volume | γ = αBV/Cv | Static B (GPa) | Cp (J/(K mol of atoms)) | Entropy (J/(K mol of atoms)) |
| --- | --- | --- | --- | --- | --- | --- | --- | --- |
| Main | 15.49 | 15.60 | 37.41 | 68.84 | 0.65 | 11.61 | 24.73 | 45.86 |
| Repeated | 15.49 | 15.64 | 36.76 | 68.26 | 0.65 | 11.64 | 24.73 | 45.87 |

The fit over volume was repeated without an outer volume.

| Fit | B (GPa) | α volume (10⁻⁶/K) |
| --- | --- | --- |
| All volumes | 10.68 | 68.54 |
| Without the smallest | 10.84 | 68.17 |
| Without the largest | 10.54 | 70.14 |

The potential was tested against r²SCAN+rVV10 (with parallel spins, and U = 2.20 eV on Fe and 2.30 eV on Ni, from the calculation of U) in a cell of 36 atoms of ordering F3-15, at rest and with every atom moved at random by about 0.06 Å along each axis, one way and then the opposite way. The part of the forces that changes sign is harmonic, and the part that keeps its sign is anharmonic.

| Part | DFT's rms force (eV/Å) | The potential's over DFT's, by least squares | Rms miss |
| --- | --- | --- | --- |
| Harmonic | 0.3361 | 0.97 | 7% |
| Anharmonic | 0.0791 | 1.03 | 6% |

Scaling each set of constants to match DFT gives a further row. The expansion goes as the cubic constants over the square of the harmonic ones, γ as their plain ratio, B as the harmonic ones, and the entropy as −1.5R times their logarithm.

| Value | Source | Arithmetic | Change |
| --- | --- | --- | --- |
| Volume expansion, first order (10⁻⁶/K) | supercell, mesh and strain | 68.26 − 68.84 | −0.58 |
| Volume expansion, first order (10⁻⁶/K) | the two theories | 68.54 − 68.84 | −0.30 |
| Volume expansion, first order (10⁻⁶/K) | the overall force ratio to DFT | 68.84 × (0.97²/1.03 − 1) | −5.95 |
| Volume expansion, quasi-harmonic over volume (10⁻⁶/K) | the two theories | 68.84 − 68.54 | 0.30 |
| Volume expansion, quasi-harmonic over volume (10⁻⁶/K) | the fit's range | 70.14 − 68.54 | 1.60 |
| Volume expansion, quasi-harmonic over volume (10⁻⁶/K) | the overall force ratio to DFT | 68.54 × (0.97²/1.03 − 1) | −5.93 |
| Grüneisen parameter, αBV/Cv | supercell, mesh and strain | 0.65 − 0.65 | 0.00 |
| Grüneisen parameter, αBV/Cv | the two theories | −0.30 × 0.0094, which is BV/Cv in 10⁶ K | 0.00 |
| Grüneisen parameter, αBV/Cv | the overall force ratio to DFT | 0.65 × (0.97/1.03 − 1) | −0.04 |
| Cp (J/(K mol of atoms)) | supercell, mesh and strain | 24.73 − 24.73 | 0.00 |
| Cp (J/(K mol of atoms)) | the expansion's bar | 2 × 5.99/68.84 × 0.41, which is Cp − Cv | 0.07 |
| Vibrational entropy (J/(K mol of atoms)) | supercell, mesh and strain | 45.87 − 45.86 | 0.01 |
| Vibrational entropy (J/(K mol of atoms)) | the overall force ratio to DFT | 1.5R × ln 0.97 | −0.38 |
| Static bulk modulus (GPa) | supercell, mesh and strain | 11.64 − 11.61 | 0.03 |
| Static bulk modulus (GPa) | the overall force ratio to DFT | 11.61 × (1/0.97 − 1) | 0.36 |
| Bulk modulus, quasi-harmonic over volume (GPa) | the fit's range | 10.84 − 10.68 | 0.16 |
| Bulk modulus, quasi-harmonic over volume (GPa) | the overall force ratio to DFT | 10.68 × (1/0.97 − 1) | 0.33 |

A value's bar is the root of the sum of the squares of its changes, and at least one in the last place that is printed.

### Ordering F3-7

The ordering (Cm, 36 atoms) was taken from DFT and relaxed again in the learned potential, since phonons need a structure at rest in the forces that are used. Its volume went from 33.472 to 32.830 Å³ per atom, a change of −1.9%, and the furthest that an atom moved within the cell was 0.074 Å. The conventional cell is then a = 13.756, b = 8.058 and c = 21.364 Å, with α = 90.0°, β = 93.5° and γ = 90.0°.

The force constants come from moving each of the 36 atoms of the primitive cell by ±0.02 Å along three axes, in a supercell of 1332 atoms whose shortest repeat is 36.5 Å. On a mesh of 12×12×4 wave vectors, which avoids Γ, the frequencies reach 6.44 THz and average 3.14 THz. The lowest is 0.09 THz, so none is imaginary.

The mesh's modes are spread as follows, per atom of the crystal. Each mode is divided among the elements by their shares of its kinetic energy.

| Frequency (THz) | All | Fe | Ni | Zn | I |
| --- | --- | --- | --- | --- | --- |
| 0.00 to 0.21 | 0.0018 | 0.0001 | 0.0001 | 0.0001 | 0.0015 |
| 0.21 to 0.43 | 0.0095 | 0.0005 | 0.0005 | 0.0008 | 0.0077 |
| 0.43 to 0.64 | 0.0294 | 0.0013 | 0.0012 | 0.0031 | 0.0237 |
| 0.64 to 0.86 | 0.0557 | 0.0025 | 0.0021 | 0.0061 | 0.0450 |
| 0.86 to 1.07 | 0.0879 | 0.0040 | 0.0031 | 0.0088 | 0.0720 |
| 1.07 to 1.29 | 0.1230 | 0.0042 | 0.0034 | 0.0138 | 0.1016 |
| 1.29 to 1.50 | 0.1463 | 0.0054 | 0.0041 | 0.0145 | 0.1223 |
| 1.50 to 1.72 | 0.1119 | 0.0069 | 0.0045 | 0.0107 | 0.0898 |
| 1.72 to 1.93 | 0.1644 | 0.0101 | 0.0061 | 0.0158 | 0.1325 |
| 1.93 to 2.15 | 0.1809 | 0.0105 | 0.0075 | 0.0150 | 0.1479 |
| 2.15 to 2.36 | 0.2338 | 0.0099 | 0.0044 | 0.0111 | 0.2084 |
| 2.36 to 2.58 | 0.2344 | 0.0088 | 0.0046 | 0.0043 | 0.2167 |
| 2.58 to 2.79 | 0.0910 | 0.0042 | 0.0032 | 0.0002 | 0.0834 |
| 2.79 to 3.01 | 0.1169 | 0.0103 | 0.0039 | 0.0001 | 0.1026 |
| 3.01 to 3.22 | 0.0741 | 0.0035 | 0.0041 | 0.0000 | 0.0664 |
| 3.22 to 3.43 | 0.0814 | 0.0010 | 0.0007 | 0.0000 | 0.0797 |
| 3.43 to 3.65 | 0.1674 | 0.0009 | 0.0004 | 0.0004 | 0.1657 |
| 3.65 to 3.86 | 0.0417 | 0.0001 | 0.0000 | 0.0010 | 0.0406 |
| 3.86 to 4.08 | 0.1098 | 0.0269 | 0.0177 | 0.0012 | 0.0641 |
| 4.08 to 4.29 | 0.1517 | 0.0528 | 0.0601 | 0.0000 | 0.0388 |
| 4.29 to 4.51 | 0.1291 | 0.0325 | 0.0698 | 0.0000 | 0.0268 |
| 4.51 to 4.72 | 0.0705 | 0.0254 | 0.0305 | 0.0002 | 0.0144 |
| 4.72 to 4.94 | 0.0789 | 0.0170 | 0.0251 | 0.0168 | 0.0200 |
| 4.94 to 5.15 | 0.1044 | 0.0318 | 0.0369 | 0.0134 | 0.0222 |
| 5.15 to 5.37 | 0.1353 | 0.0328 | 0.0276 | 0.0386 | 0.0363 |
| 5.37 to 5.58 | 0.1060 | 0.0239 | 0.0100 | 0.0464 | 0.0256 |
| 5.58 to 5.80 | 0.0584 | 0.0057 | 0.0016 | 0.0340 | 0.0172 |
| 5.80 to 6.01 | 0.0589 | 0.0001 | 0.0000 | 0.0423 | 0.0165 |
| 6.01 to 6.22 | 0.0302 | 0.0001 | 0.0000 | 0.0229 | 0.0072 |
| 6.22 to 6.44 | 0.0154 | 0.0001 | 0.0000 | 0.0118 | 0.0035 |

#### Heat capacity and entropy

With x = hν/kT, a mode adds k·x²eˣ/(eˣ − 1)² to the heat capacity, k[x/(eˣ − 1) − ln(1 − e⁻ˣ)] to the entropy, and hν/2 + kT ln(1 − e⁻ˣ) to the free energy. These are averaged over the mesh, and given per atom. The mean square frequency is 12.08 THz², which corresponds to a Debye temperature of (h/k)·√(5⟨ν²⟩/3) = 215 K.

| T (K) | Free energy (meV) | Energy (meV) | Entropy (k) | Cv (k) | Cv (J/(g K)) |
| --- | --- | --- | --- | --- | --- |
| 0 | 19.46 | 19.46 | 0.0000 | 0.0000 | 0.0000 |
| 30 | 19.08 | 20.27 | 0.4588 | 0.8697 | 0.0691 |
| 40 | 18.56 | 21.19 | 0.7630 | 1.2546 | 0.0997 |
| 50 | 17.76 | 22.41 | 1.0789 | 1.5783 | 0.1255 |
| 75 | 14.61 | 26.47 | 1.8346 | 2.1325 | 0.1695 |
| 100 | 9.93 | 31.42 | 2.4942 | 2.4386 | 0.1938 |
| 125 | 3.93 | 36.88 | 3.0589 | 2.6138 | 0.2078 |
| 150 | −3.19 | 42.64 | 3.5456 | 2.7204 | 0.2163 |
| 200 | −20.27 | 54.64 | 4.3462 | 2.8357 | 0.2254 |
| 250 | −40.42 | 66.99 | 4.9857 | 2.8926 | 0.2299 |
| 300 | −63.07 | 79.53 | 5.5162 | 2.9245 | 0.2325 |
| 350 | −87.84 | 92.18 | 5.9686 | 2.9441 | 0.2340 |
| 400 | −114.42 | 104.89 | 6.3626 | 2.9570 | 0.2351 |
| 450 | −142.60 | 117.65 | 6.7115 | 2.9659 | 0.2358 |
| 500 | −172.21 | 130.45 | 7.0243 | 2.9723 | 0.2363 |
| 600 | −235.15 | 156.10 | 7.5670 | 2.9806 | 0.2369 |
| 700 | −302.39 | 181.81 | 8.0269 | 2.9857 | 0.2373 |
| 800 | −373.31 | 207.55 | 8.4258 | 2.9890 | 0.2376 |
| 900 | −447.47 | 233.32 | 8.7780 | 2.9912 | 0.2378 |
| 1000 | −524.49 | 259.10 | 9.0932 | 2.9929 | 0.2379 |

#### Stiffness

The cell was strained by ±0.6% in each of the six Voigt directions, with shears as engineering strains, and its atoms were relaxed each time. x, y and z are the Cartesian axes in which the conventional cell's unit vectors are a = (1.000, 0.000, 0.000), b = (0.000, 1.000, 0.000), c = (−0.060, 0.000, 0.998). Stresses are in GPa, and positive in tension.

| Strain | xx | yy | zz | yz | xz | xy | Energy (meV/atom) | Largest shift (Å) |
| --- | --- | --- | --- | --- | --- | --- | --- | --- |
| +xx | 0.320 | 0.097 | 0.042 | 0.000 | 0.000 | 0.000 | 0.198 | 0.024 |
| −xx | −0.332 | −0.102 | −0.047 | 0.000 | 0.000 | 0.000 | 0.203 | 0.024 |
| +yy | 0.098 | 0.335 | 0.037 | 0.000 | −0.002 | 0.000 | 0.207 | 0.013 |
| −yy | −0.100 | −0.350 | −0.039 | 0.000 | 0.002 | 0.000 | 0.214 | 0.012 |
| +zz | 0.043 | 0.037 | 0.073 | 0.000 | 0.000 | 0.000 | 0.047 | 0.023 |
| −zz | −0.046 | −0.039 | −0.078 | 0.000 | −0.001 | 0.000 | 0.049 | 0.024 |
| +yz | −0.001 | 0.000 | −0.001 | 0.035 | 0.000 | −0.004 | 0.023 | 0.013 |
| −yz | −0.001 | 0.000 | −0.001 | −0.035 | 0.000 | 0.004 | 0.023 | 0.013 |
| +xz | 0.000 | −0.002 | −0.001 | 0.000 | 0.022 | 0.000 | 0.016 | 0.020 |
| −xz | 0.000 | 0.001 | −0.002 | 0.000 | −0.021 | 0.000 | 0.015 | 0.022 |
| +xy | −0.002 | 0.000 | −0.001 | −0.004 | 0.000 | 0.100 | 0.063 | 0.009 |
| −xy | −0.002 | 0.000 | −0.001 | 0.004 | 0.000 | −0.100 | 0.063 | 0.009 |

Each column of the stiffness is the difference between two such stresses over 0.012. So C₁₁ = (0.320 − (−0.332))/0.012 = 54.4 GPa. Making the matrix symmetric and giving it the relaxed structure's symmetry changes no entry by more than 0.1 GPa.

| C (GPa) | xx | yy | zz | yz | xz | xy |
| --- | --- | --- | --- | --- | --- | --- |
| xx | 54.4 | 16.5 | 7.4 | 0.0 | 0.0 | 0.0 |
| yy | 16.5 | 57.1 | 6.3 | 0.0 | −0.3 | 0.0 |
| zz | 7.4 | 6.3 | 12.5 | 0.0 | 0.1 | 0.0 |
| yz | 0.0 | 0.0 | 0.0 | 5.8 | 0.0 | −0.7 |
| xz | 0.0 | −0.3 | 0.1 | 0.0 | 3.6 | 0.0 |
| xy | 0.0 | 0.0 | 0.0 | −0.7 | 0.0 | 16.6 |

Its least eigenvalue is 3.6 GPa, so it resists every strain. Its inverse is the compliance S, and one over the sum of S's upper left nine entries is the static bulk modulus under even pressure, 11.6 GPa.

#### Grüneisen parameters

The force constants were calculated again in each of the twelve strained cells. A mode with eigenvector e and angular frequency ω then has γᵢ = −⟨e|∂D/∂εᵢ|e⟩/(2ω²) = −∂ln ω/∂εᵢ, where D is the dynamical matrix, and its volume parameter is the mean of γ along x, y and z. The optical modes at Γ are these. Each tensor is given the relaxed structure's symmetry, since a supercell can have less. Modes within 0.005 THz share their mean. No separate long-range electric term is added to the phonons, so the splitting of longitudinal from transverse optical modes is missing at Γ and rough near it.

| Mode | THz | Mostly | γ xx | γ yy | γ zz | γ volume |
| --- | --- | --- | --- | --- | --- | --- |
| 4 | 0.30 | I 80% | −1.62 | 3.96 | 7.18 | 3.17 |
| 5 | 0.41 | I 81% | 2.29 | 1.87 | 5.11 | 3.09 |
| 6 | 0.41 | I 82% | 2.29 | 1.87 | 5.11 | 3.09 |
| 7 | 0.44 | I 81% | 3.30 | 0.84 | 4.42 | 2.85 |
| 8 | 0.75 | I 79% | 2.93 | 2.52 | 5.82 | 3.76 |
| 9 | 0.76 | I 81% | 2.33 | 2.00 | 3.90 | 2.74 |
| 10 | 0.90 | I 90% | −1.49 | −0.65 | 2.64 | 0.16 |
| 11 | 1.09 | I 72% | 0.97 | 0.06 | 1.47 | 0.83 |
| 12 | 1.24 | I 89% | 1.38 | 1.12 | 1.40 | 1.30 |
| 13 | 1.25 | I 87% | 1.52 | 1.52 | 2.08 | 1.71 |
| 14 | 1.29 | I 98% | 1.25 | 1.85 | 1.77 | 1.62 |
| 15 | 1.31 | I 98% | 1.24 | 1.91 | 1.85 | 1.67 |
| 16 | 1.34 | I 78% | 0.25 | −0.23 | 1.35 | 0.46 |
| 17 | 1.35 | I 67% | 0.76 | −0.50 | 0.34 | 0.20 |
| 18 | 1.35 | I 67% | 0.76 | −0.50 | 0.34 | 0.20 |
| 19 | 1.77 | I 70% | 0.75 | 0.40 | 0.09 | 0.41 |
| 20 | 1.77 | I 70% | 0.75 | 0.40 | 0.09 | 0.41 |
| 21 | 1.90 | I 80% | −0.15 | 0.41 | 0.11 | 0.12 |
| 22 | 1.90 | I 75% | −0.15 | 0.41 | 0.11 | 0.12 |
| 23 | 1.91 | I 83% | 0.43 | 1.50 | 0.42 | 0.78 |
| 24 | 1.92 | I 81% | 0.29 | 0.82 | 0.33 | 0.48 |
| 25 | 1.96 | I 75% | 0.66 | 0.48 | 0.28 | 0.47 |
| 26 | 1.97 | I 82% | 0.66 | 0.48 | 0.28 | 0.47 |
| 27 | 1.99 | I 73% | 0.71 | 1.00 | 0.26 | 0.66 |
| 28 | 2.02 | I 76% | 1.13 | 0.44 | 0.85 | 0.81 |
| 29 | 2.03 | I 78% | 0.22 | 0.47 | 0.15 | 0.28 |
| 30 | 2.05 | I 97% | 1.12 | 2.44 | 0.20 | 1.25 |
| 31 | 2.06 | I 91% | 0.39 | 0.97 | 0.13 | 0.49 |
| 32 | 2.08 | I 94% | 1.69 | 1.58 | 0.29 | 1.19 |
| 33 | 2.10 | I 82% | 0.63 | 1.16 | 0.22 | 0.67 |
| 34 | 2.10 | I 93% | 0.63 | 1.16 | 0.22 | 0.67 |
| 35 | 2.11 | I 91% | 1.43 | 0.61 | 0.26 | 0.77 |
| 36 | 2.13 | I 99% | 1.27 | 1.83 | 0.36 | 1.15 |
| 37 | 2.14 | I 85% | 0.65 | 0.79 | 0.33 | 0.59 |
| 38 | 2.15 | I 86% | 1.15 | 0.71 | 0.44 | 0.77 |
| 39 | 2.17 | I 94% | 1.66 | 1.70 | 0.61 | 1.33 |
| 40 | 2.17 | I 97% | 1.78 | 1.68 | 0.59 | 1.35 |
| 41 | 2.19 | I 83% | 0.21 | 0.53 | 0.18 | 0.31 |
| 42 | 2.20 | I 89% | 1.09 | 1.08 | 0.29 | 0.82 |
| 43 | 2.24 | I 90% | 1.11 | 1.03 | 0.51 | 0.88 |
| 44 | 2.25 | I 95% | 1.78 | 1.25 | 0.57 | 1.20 |
| 45 | 2.25 | I 99% | 1.78 | 1.25 | 0.57 | 1.20 |
| 46 | 2.26 | I 82% | 0.90 | 0.51 | 0.69 | 0.70 |
| 47 | 2.40 | I 99% | 0.89 | 1.67 | 0.62 | 1.06 |
| 48 | 2.49 | I 99% | 0.86 | 1.83 | 0.55 | 1.08 |
| 49 | 2.50 | I 99% | 0.86 | 1.83 | 0.55 | 1.08 |
| 50 | 2.51 | I 99% | 1.99 | 0.41 | 0.56 | 0.99 |
| 51 | 2.54 | I 100% | 0.60 | 2.10 | 0.70 | 1.13 |
| 52 | 2.54 | I 92% | 0.60 | 2.10 | 0.70 | 1.13 |
| 53 | 2.54 | I 93% | 0.60 | 2.10 | 0.70 | 1.13 |
| 54 | 2.58 | I 99% | 1.66 | 0.53 | 0.70 | 0.96 |
| 55 | 2.83 | I 73% | −0.34 | 0.24 | 0.24 | 0.05 |
| 56 | 2.87 | I 73% | 0.36 | −0.42 | 0.34 | 0.09 |
| 57 | 2.89 | I 72% | 0.19 | 0.12 | 0.18 | 0.16 |
| 58 | 3.12 | I 82% | 0.03 | 0.41 | 0.25 | 0.23 |
| 59 | 3.15 | I 85% | 0.42 | −0.02 | 0.24 | 0.21 |
| 60 | 3.22 | I 79% | 0.13 | 0.09 | 0.27 | 0.17 |
| 61 | 3.47 | I 100% | 0.84 | 0.68 | 0.29 | 0.60 |
| 62 | 3.53 | I 100% | 1.15 | 0.88 | 0.76 | 0.93 |
| 63 | 3.56 | I 100% | 1.00 | 0.95 | 0.48 | 0.81 |
| 64 | 3.56 | I 100% | 1.22 | 1.24 | 0.22 | 0.89 |
| 65 | 3.58 | I 100% | 1.50 | 1.06 | 0.25 | 0.94 |
| 66 | 3.63 | I 100% | 1.21 | 1.26 | 0.19 | 0.88 |
| 67 | 3.65 | I 100% | 1.22 | 0.85 | 0.28 | 0.78 |
| 68 | 3.66 | I 100% | 1.10 | 0.70 | 0.45 | 0.75 |
| 69 | 3.72 | I 100% | 1.37 | 1.11 | 0.16 | 0.88 |
| 70 | 3.93 | Fe 71% | 0.33 | 2.80 | 0.23 | 1.12 |
| 71 | 3.98 | I 98% | 0.62 | 0.75 | 0.34 | 0.57 |
| 72 | 4.00 | Ni 80% | −0.36 | 4.57 | 0.24 | 1.48 |
| 73 | 4.01 | I 94% | 1.07 | 0.55 | 0.30 | 0.64 |
| 74 | 4.01 | I 95% | 1.07 | 0.55 | 0.30 | 0.64 |
| 75 | 4.02 | Fe 72% | 1.87 | 0.73 | 0.14 | 0.92 |
| 76 | 4.10 | I 37% | 2.12 | 2.84 | 0.21 | 1.72 |
| 77 | 4.13 | Fe 57% | 1.28 | 3.24 | 0.16 | 1.56 |
| 78 | 4.16 | Ni 78% | 1.15 | 4.16 | 0.21 | 1.84 |
| 79 | 4.17 | Ni 36% | 2.31 | 2.03 | 0.14 | 1.49 |
| 80 | 4.22 | Ni 46% | 1.63 | 2.68 | 0.18 | 1.50 |
| 81 | 4.25 | Ni 41% | 1.97 | 1.95 | 0.19 | 1.37 |
| 82 | 4.28 | Ni 69% | 3.39 | 0.96 | 0.07 | 1.47 |
| 83 | 4.31 | Ni 66% | 1.16 | 2.92 | 0.38 | 1.49 |
| 84 | 4.35 | Ni 58% | 0.90 | 2.86 | 0.51 | 1.43 |
| 85 | 4.41 | Fe 68% | 2.45 | 1.60 | 0.46 | 1.50 |
| 86 | 4.45 | Ni 46% | 3.09 | 0.93 | 0.50 | 1.51 |
| 87 | 4.46 | Fe 37% | 2.50 | 1.11 | 0.42 | 1.34 |
| 88 | 4.47 | Ni 71% | 2.95 | 0.64 | 0.43 | 1.34 |
| 89 | 4.75 | Zn 61% | 0.71 | 0.78 | 0.53 | 0.67 |
| 90 | 4.77 | Zn 60% | 0.74 | 0.76 | 0.57 | 0.69 |
| 91 | 5.23 | Ni 80% | 1.49 | 1.01 | −0.05 | 0.81 |
| 92 | 5.27 | Zn 59% | 0.93 | 1.39 | 0.26 | 0.86 |
| 93 | 5.29 | Zn 59% | 0.91 | 1.40 | 0.29 | 0.87 |
| 94 | 5.30 | Ni 48% | 1.08 | 0.75 | 0.03 | 0.62 |
| 95 | 5.35 | Zn 63% | 0.79 | 0.71 | 1.06 | 0.85 |
| 96 | 5.39 | Fe 50% | 0.86 | 0.57 | 0.05 | 0.49 |
| 97 | 5.45 | Ni 57% | 1.59 | 0.59 | 0.28 | 0.82 |
| 98 | 5.46 | Fe 58% | 0.75 | 0.94 | 0.02 | 0.57 |
| 99 | 5.49 | Ni 31% | 0.93 | 0.79 | 0.18 | 0.64 |
| 100 | 5.50 | Zn 70% | 0.43 | 0.84 | 0.32 | 0.53 |
| 101 | 5.51 | Zn 39% | 0.77 | 0.78 | 0.20 | 0.58 |
| 102 | 5.61 | Fe 65% | 1.51 | 0.57 | 0.28 | 0.79 |
| 103 | 5.72 | Zn 47% | 0.87 | 0.85 | 0.30 | 0.67 |
| 104 | 5.78 | Fe 44% | 1.14 | 0.79 | 0.27 | 0.73 |
| 105 | 5.91 | Zn 73% | 0.90 | 0.99 | −0.54 | 0.45 |
| 106 | 5.96 | Zn 71% | 0.81 | 0.64 | 0.56 | 0.67 |
| 107 | 5.97 | Zn 72% | 0.82 | 0.64 | 0.53 | 0.66 |
| 108 | 6.43 | Zn 75% | 0.72 | 0.65 | 0.18 | 0.52 |

Over the whole mesh, with the branches numbered by frequency at each wave vector:

| Branch | Range (THz) | Mean γ | Its standard deviation | Heat capacity at 300 K (k) | Mostly |
| --- | --- | --- | --- | --- | --- |
| 1 | 0.09 to 0.90 | 1.26 | 0.40 | 0.992 | I 80% |
| 2 | 0.12 to 0.93 | 1.69 | 0.58 | 0.999 | I 80% |
| 3 | 0.20 to 1.02 | 1.57 | 0.54 | 0.999 | I 81% |
| 4 | 0.31 to 1.09 | 1.55 | 0.44 | 0.998 | I 82% |
| 5 | 0.32 to 1.12 | 1.53 | 0.57 | 0.998 | I 82% |
| 6 | 0.46 to 1.18 | 1.49 | 0.57 | 0.998 | I 82% |
| 7 | 0.48 to 1.22 | 1.55 | 0.61 | 0.998 | I 83% |
| 8 | 0.52 to 1.25 | 1.48 | 0.58 | 0.997 | I 83% |
| 9 | 0.82 to 1.30 | 1.47 | 0.62 | 0.997 | I 82% |
| 10 | 0.91 to 1.35 | 1.12 | 0.41 | 0.997 | I 84% |
| 11 | 1.09 to 1.38 | 1.19 | 0.38 | 0.997 | I 81% |
| 12 | 1.20 to 1.39 | 1.36 | 0.39 | 0.996 | I 83% |
| 13 | 1.23 to 1.47 | 1.32 | 0.33 | 0.996 | I 83% |
| 14 | 1.28 to 1.49 | 1.32 | 0.29 | 0.996 | I 85% |
| 15 | 1.29 to 1.54 | 1.22 | 0.39 | 0.996 | I 85% |
| 16 | 1.33 to 1.59 | 1.14 | 0.39 | 0.996 | I 85% |
| 17 | 1.33 to 1.64 | 0.95 | 0.44 | 0.995 | I 80% |
| 18 | 1.36 to 1.70 | 0.92 | 0.39 | 0.995 | I 81% |
| 19 | 1.51 to 1.75 | 1.00 | 0.40 | 0.994 | I 80% |
| 20 | 1.55 to 1.86 | 0.92 | 0.34 | 0.994 | I 80% |
| 21 | 1.59 to 1.89 | 0.81 | 0.31 | 0.994 | I 80% |
| 22 | 1.61 to 1.91 | 0.81 | 0.30 | 0.993 | I 80% |
| 23 | 1.69 to 1.92 | 0.81 | 0.27 | 0.993 | I 79% |
| 24 | 1.75 to 1.93 | 0.85 | 0.25 | 0.993 | I 81% |
| 25 | 1.78 to 1.96 | 0.84 | 0.27 | 0.993 | I 81% |
| 26 | 1.80 to 1.98 | 0.89 | 0.29 | 0.992 | I 81% |
| 27 | 1.83 to 2.02 | 0.97 | 0.27 | 0.992 | I 81% |
| 28 | 1.86 to 2.05 | 0.90 | 0.24 | 0.992 | I 81% |
| 29 | 1.93 to 2.06 | 0.80 | 0.23 | 0.992 | I 81% |
| 30 | 1.95 to 2.10 | 0.82 | 0.23 | 0.991 | I 81% |
| 31 | 1.99 to 2.14 | 0.81 | 0.22 | 0.991 | I 81% |
| 32 | 2.02 to 2.21 | 0.86 | 0.18 | 0.991 | I 82% |
| 33 | 2.08 to 2.22 | 0.89 | 0.16 | 0.990 | I 85% |
| 34 | 2.10 to 2.23 | 0.84 | 0.16 | 0.990 | I 85% |
| 35 | 2.11 to 2.27 | 0.80 | 0.19 | 0.990 | I 89% |
| 36 | 2.12 to 2.30 | 0.86 | 0.16 | 0.989 | I 88% |
| 37 | 2.15 to 2.31 | 0.87 | 0.15 | 0.989 | I 88% |
| 38 | 2.15 to 2.33 | 0.90 | 0.18 | 0.989 | I 91% |
| 39 | 2.16 to 2.35 | 0.91 | 0.14 | 0.989 | I 91% |
| 40 | 2.18 to 2.37 | 0.91 | 0.14 | 0.989 | I 91% |
| 41 | 2.19 to 2.41 | 0.88 | 0.15 | 0.988 | I 91% |
| 42 | 2.21 to 2.43 | 0.92 | 0.15 | 0.988 | I 92% |
| 43 | 2.24 to 2.45 | 0.89 | 0.14 | 0.988 | I 91% |
| 44 | 2.25 to 2.48 | 0.95 | 0.14 | 0.988 | I 92% |
| 45 | 2.26 to 2.49 | 0.93 | 0.15 | 0.987 | I 92% |
| 46 | 2.26 to 2.53 | 0.88 | 0.10 | 0.987 | I 92% |
| 47 | 2.40 to 2.56 | 0.93 | 0.13 | 0.987 | I 93% |
| 48 | 2.45 to 2.61 | 0.94 | 0.15 | 0.986 | I 92% |
| 49 | 2.48 to 2.64 | 0.97 | 0.14 | 0.986 | I 94% |
| 50 | 2.51 to 2.71 | 0.86 | 0.17 | 0.986 | I 93% |
| 51 | 2.52 to 2.82 | 0.78 | 0.15 | 0.985 | I 91% |
| 52 | 2.54 to 2.86 | 0.77 | 0.18 | 0.985 | I 91% |
| 53 | 2.55 to 2.88 | 0.76 | 0.17 | 0.984 | I 91% |
| 54 | 2.58 to 2.91 | 0.84 | 0.16 | 0.984 | I 93% |
| 55 | 2.83 to 2.94 | 0.50 | 0.20 | 0.982 | I 84% |
| 56 | 2.87 to 2.96 | 0.57 | 0.20 | 0.982 | I 87% |
| 57 | 2.89 to 3.05 | 0.54 | 0.15 | 0.981 | I 88% |
| 58 | 2.96 to 3.13 | 0.48 | 0.18 | 0.980 | I 89% |
| 59 | 2.99 to 3.15 | 0.49 | 0.17 | 0.980 | I 90% |
| 60 | 3.05 to 3.23 | 0.55 | 0.18 | 0.979 | I 89% |
| 61 | 3.32 to 3.47 | 0.54 | 0.04 | 0.976 | I 99% |
| 62 | 3.35 to 3.53 | 0.62 | 0.11 | 0.976 | I 99% |
| 63 | 3.37 to 3.56 | 0.75 | 0.06 | 0.975 | I 99% |
| 64 | 3.38 to 3.56 | 0.77 | 0.06 | 0.975 | I 99% |
| 65 | 3.39 to 3.58 | 0.80 | 0.07 | 0.975 | I 99% |
| 66 | 3.45 to 3.63 | 0.68 | 0.15 | 0.974 | I 99% |
| 67 | 3.47 to 3.64 | 0.66 | 0.13 | 0.974 | I 99% |
| 68 | 3.51 to 3.65 | 0.63 | 0.09 | 0.973 | I 99% |
| 69 | 3.53 to 3.72 | 0.77 | 0.06 | 0.973 | I 98% |
| 70 | 3.64 to 3.97 | 0.72 | 0.08 | 0.970 | I 94% |
| 71 | 3.74 to 3.98 | 0.62 | 0.14 | 0.969 | I 93% |
| 72 | 3.90 to 4.00 | 0.88 | 0.30 | 0.968 | I 62% |
| 73 | 3.95 to 4.02 | 1.12 | 0.34 | 0.967 | I 39% |
| 74 | 3.99 to 4.08 | 1.05 | 0.46 | 0.966 | I 54% |
| 75 | 4.02 to 4.14 | 1.30 | 0.29 | 0.965 | Fe 49% |
| 76 | 4.09 to 4.20 | 1.56 | 0.12 | 0.964 | Ni 41% |
| 77 | 4.12 to 4.24 | 1.56 | 0.18 | 0.964 | Ni 44% |
| 78 | 4.15 to 4.27 | 1.57 | 0.16 | 0.963 | Ni 40% |
| 79 | 4.17 to 4.33 | 1.38 | 0.24 | 0.962 | Ni 41% |
| 80 | 4.22 to 4.34 | 1.38 | 0.12 | 0.962 | Ni 52% |
| 81 | 4.24 to 4.50 | 1.24 | 0.23 | 0.961 | Ni 42% |
| 82 | 4.26 to 4.55 | 1.28 | 0.24 | 0.960 | Ni 67% |
| 83 | 4.31 to 4.59 | 1.25 | 0.19 | 0.959 | Ni 64% |
| 84 | 4.33 to 4.63 | 1.26 | 0.13 | 0.959 | Ni 58% |
| 85 | 4.41 to 4.71 | 1.29 | 0.17 | 0.957 | Ni 43% |
| 86 | 4.43 to 4.76 | 1.26 | 0.17 | 0.957 | Fe 47% |
| 87 | 4.46 to 4.81 | 1.01 | 0.16 | 0.954 | Ni 43% |
| 88 | 4.47 to 4.92 | 0.93 | 0.16 | 0.953 | Ni 39% |
| 89 | 4.75 to 5.00 | 0.85 | 0.16 | 0.951 | Ni 37% |
| 90 | 4.77 to 5.12 | 0.77 | 0.11 | 0.950 | Ni 29% |
| 91 | 4.82 to 5.22 | 0.77 | 0.10 | 0.948 | Ni 41% |
| 92 | 4.86 to 5.27 | 0.71 | 0.09 | 0.947 | Fe 39% |
| 93 | 4.95 to 5.29 | 0.75 | 0.11 | 0.946 | Fe 30% |
| 94 | 4.99 to 5.31 | 0.76 | 0.11 | 0.945 | Fe 28% |
| 95 | 5.03 to 5.37 | 0.78 | 0.09 | 0.944 | Ni 26% |
| 96 | 5.09 to 5.41 | 0.76 | 0.09 | 0.944 | Fe 30% |
| 97 | 5.13 to 5.44 | 0.81 | 0.05 | 0.943 | Fe 27% |
| 98 | 5.23 to 5.47 | 0.82 | 0.07 | 0.942 | Zn 34% |
| 99 | 5.30 to 5.50 | 0.81 | 0.10 | 0.941 | Zn 33% |
| 100 | 5.33 to 5.50 | 0.68 | 0.08 | 0.940 | Fe 44% |
| 101 | 5.43 to 5.54 | 0.53 | 0.06 | 0.938 | Zn 62% |
| 102 | 5.45 to 5.60 | 0.59 | 0.09 | 0.938 | Zn 52% |
| 103 | 5.56 to 5.74 | 0.59 | 0.07 | 0.935 | Zn 56% |
| 104 | 5.58 to 5.78 | 0.60 | 0.06 | 0.934 | Zn 61% |
| 105 | 5.76 to 5.94 | 0.61 | 0.08 | 0.930 | Zn 68% |
| 106 | 5.89 to 6.02 | 0.65 | 0.04 | 0.928 | Zn 73% |
| 107 | 5.96 to 6.23 | 0.60 | 0.06 | 0.926 | Zn 75% |
| 108 | 6.07 to 6.44 | 0.57 | 0.03 | 0.921 | Zn 76% |

#### Expansion to first order

Warming at a fixed cell builds up a thermal pressure, positive in compression, whose slope with temperature is Σ c·γᵢ/V over the modes, where c is a mode's heat capacity. Letting the cell yield turns that into α = S·Σ c·γ/V. At 300 K, Cv = 2.9245 k per atom and V = 32.830 Å³ per atom, so Cv/V = 1.2299 MPa/K.

| Direction | γ, weighted by heat capacity | Thermal pressure's slope (MPa/K) | α (10⁻⁶/K) |
| --- | --- | --- | --- |
| xx | 1.104 | 1.358 | 14.81 |
| yy | 1.167 | 1.435 | 16.72 |
| zz | 0.556 | 0.683 | 37.31 |
| yz | 0.000 | 0.000 | 0.00 |
| xz | −0.008 | −0.010 | −2.39 |
| xy | 0.000 | 0.000 | 0.00 |

The first three add up to a volume coefficient of 68.8×10⁻⁶/K, and the shears are engineering strains. The tensor's principal values are 14.7, 16.7, 37.4×10⁻⁶/K. Zero-point motion alone swells the static cell by 0.41% in volume. The heat capacity at constant pressure adds T·V·α·C·α, which is 0.0497 k per atom at 300 K.

| T (K) | γ = αBV/Cv | α along a (10⁻⁶/K) | along b | along c | α volume | Volume over the static one (%) | Cp (J/(K mol of atoms)) |
| --- | --- | --- | --- | --- | --- | --- | --- |
| 30 | 0.990 | 3.08 | 3.81 | 24.37 | 31.17 | 0.454 | 7.238 |
| 40 | 0.867 | 4.97 | 6.17 | 28.34 | 39.39 | 0.489 | 10.446 |
| 50 | 0.799 | 6.72 | 8.23 | 30.78 | 45.65 | 0.532 | 13.148 |
| 75 | 0.720 | 9.94 | 11.78 | 33.94 | 55.59 | 0.660 | 17.792 |
| 100 | 0.689 | 11.80 | 13.72 | 35.36 | 60.81 | 0.806 | 20.377 |
| 125 | 0.673 | 12.88 | 14.81 | 36.12 | 63.74 | 0.962 | 21.875 |
| 150 | 0.665 | 13.54 | 15.47 | 36.56 | 65.50 | 1.124 | 22.802 |
| 200 | 0.656 | 14.25 | 16.18 | 37.02 | 67.39 | 1.457 | 23.839 |
| 250 | 0.652 | 14.61 | 16.52 | 37.25 | 68.32 | 1.796 | 24.389 |
| 300 | 0.650 | 14.81 | 16.72 | 37.38 | 68.84 | 2.139 | 24.729 |
| 350 | 0.649 | 14.93 | 16.84 | 37.45 | 69.16 | 2.484 | 24.966 |
| 400 | 0.648 | 15.01 | 16.92 | 37.50 | 69.37 | 2.831 | 25.147 |
| 450 | 0.647 | 15.07 | 16.97 | 37.54 | 69.51 | 3.178 | 25.294 |
| 500 | 0.647 | 15.11 | 17.01 | 37.56 | 69.62 | 3.526 | 25.420 |
| 600 | 0.646 | 15.16 | 17.06 | 37.60 | 69.75 | 4.223 | 25.635 |
| 700 | 0.646 | 15.19 | 17.09 | 37.62 | 69.83 | 4.920 | 25.822 |

Under 30 K the mesh is too coarse for the few modes that count. By 800 K the strain from warming has passed 1.7% in the mean or 3% in one direction, and a theory of first order gives no value.

#### The quasi-harmonic approximation over volume

At each of these volumes the cell's shape and the atoms were relaxed in the static potential, and the phonons were calculated again. Energies are in meV per atom, the static one being measured from the static minimum.

| Change (%) | Volume (Å³/atom) | Static energy | Static pressure (GPa) | Lowest mode (THz) | Mean (THz) | Phonons' free energy at 0 K | 300 K | 600 K | 900 K | In the fit |
| --- | --- | --- | --- | --- | --- | --- | --- | --- | --- | --- |
| −3.5 | 31.681 | 1.64 | 0.482 | 0.10 | 3.197 | 19.83 | −61.21 | −231.48 | −441.98 | yes |
| −2.0 | 32.173 | 0.51 | 0.256 | 0.10 | 3.170 | 19.67 | −62.02 | −233.08 | −444.37 | yes |
| −1.0 | 32.502 | 0.12 | 0.122 | 0.09 | 3.153 | 19.56 | −62.55 | −234.11 | −445.92 | yes |
| 0.0 | 32.830 | 0.00 | 0.000 | 0.09 | 3.137 | 19.46 | −63.07 | −235.15 | −447.47 | yes |
| 1.0 | 33.158 | 0.12 | −0.111 | 0.09 | 3.121 | 19.36 | −63.56 | −236.11 | −448.91 | yes |
| 2.0 | 33.487 | 0.45 | −0.214 | 0.08 | 3.107 | 19.27 | −64.03 | −237.04 | −450.30 | yes |
| 3.5 | 33.979 | 1.32 | −0.351 | 0.08 | 3.086 | 19.15 | −64.73 | −238.42 | −452.37 | yes |
| 5.0 | 34.471 | 2.59 | −0.469 | 0.07 | 3.067 | 19.03 | −65.40 | −239.75 | −454.35 | yes |
| 7.0 | 35.128 | 4.78 | −0.591 | 0.07 | 3.046 | 18.90 | −66.19 | −241.30 | −456.67 | yes |
| 9.5 | 35.949 | 8.06 | −0.678 | 0.04 | 3.028 | 18.78 | −66.99 | −242.88 | −459.03 | yes |

The static energy is fitted by a third-order Birch–Murnaghan curve, which gives the calculated pressures within 0.03 GPa, and the phonons' free energy by a parabola, which misses it at 300 K by at most 0.038 meV per atom. Their sum F is least at the equilibrium volume. There B = V·∂²F/∂V², α = (∂s/∂V)/B with s the entropy, and Cp = Cv + T·V·B·α².

| T (K) | Volume (Å³/atom) | B (GPa) | α volume (10⁻⁶/K) | The same to first order | Cp (J/(K mol of atoms)) |
| --- | --- | --- | --- | --- | --- |
| 0 | 32.9570 | 11.7 | 0.0 | 0.0 | 0.000 |
| 50 | 32.9954 | 11.6 | 44.7 | 45.6 | 13.178 |
| 75 | 33.0360 | 11.5 | 54.6 | 55.6 | 17.813 |
| 100 | 33.0840 | 11.4 | 59.9 | 60.8 | 20.384 |
| 125 | 33.1352 | 11.3 | 62.9 | 63.7 | 21.868 |
| 150 | 33.1875 | 11.2 | 64.7 | 65.5 | 22.780 |
| 200 | 33.2974 | 11.0 | 66.8 | 67.4 | 23.791 |
| 250 | 33.4094 | 10.9 | 67.8 | 68.3 | 24.315 |
| 300 | 33.5236 | 10.7 | 68.4 | 68.8 | 24.630 |
| 350 | 33.6388 | 10.5 | 68.8 | 69.2 | 24.841 |
| 400 | 33.7551 | 10.4 | 69.0 | 69.4 | 24.995 |
| 450 | 33.8714 | 10.2 | 69.1 | 69.5 | 25.114 |
| 500 | 33.9888 | 10.1 | 69.1 | 69.6 | 25.211 |
| 600 | 34.2235 | 9.8 | 68.8 | 69.8 | 25.361 |
| 700 | 34.4593 | 9.6 | 68.2 | 69.8 | 25.476 |
| 800 | 34.6941 | 9.4 | 67.4 | none | 25.566 |
| 900 | 34.9267 | 9.2 | 66.3 | none | 25.638 |
| 1000 | 35.1571 | 9.1 | 65.0 | none | 25.694 |

#### Error bars

The first-order calculation was repeated with a supercell of 540 atoms, a mesh of 8×8×2 and strains of ±1.0%. Its lowest mode is 0.16 THz. At 300 K the two runs give the following.

| Run | α along a (10⁻⁶/K) | along b | along c | α volume | γ = αBV/Cv | Static B (GPa) | Cp (J/(K mol of atoms)) | Entropy (J/(K mol of atoms)) |
| --- | --- | --- | --- | --- | --- | --- | --- | --- |
| Main | 14.81 | 16.72 | 37.38 | 68.84 | 0.65 | 11.61 | 24.73 | 45.86 |
| Repeated | 14.75 | 16.77 | 36.81 | 68.29 | 0.65 | 11.66 | 24.73 | 45.87 |

The fit over volume was repeated without an outer volume.

| Fit | B (GPa) | α volume (10⁻⁶/K) |
| --- | --- | --- |
| All volumes | 10.69 | 68.42 |
| Without the smallest | 10.83 | 68.04 |
| Without the largest | 10.60 | 69.51 |

The potential was tested against r²SCAN+rVV10 (with parallel spins, and U = 2.20 eV on Fe and 2.30 eV on Ni, from the calculation of U) in a cell of 36 atoms of ordering F3-7, at rest and with every atom moved at random by about 0.06 Å along each axis, one way and then the opposite way. The part of the forces that changes sign is harmonic, and the part that keeps its sign is anharmonic.

| Part | DFT's rms force (eV/Å) | The potential's over DFT's, by least squares | Rms miss |
| --- | --- | --- | --- |
| Harmonic | 0.3166 | 0.96 | 7% |
| Anharmonic | 0.0813 | 1.04 | 8% |

Scaling each set of constants to match DFT gives a further row. The expansion goes as the cubic constants over the square of the harmonic ones, γ as their plain ratio, B as the harmonic ones, and the entropy as −1.5R times their logarithm.

| Value | Source | Arithmetic | Change |
| --- | --- | --- | --- |
| Volume expansion, first order (10⁻⁶/K) | supercell, mesh and strain | 68.29 − 68.84 | −0.55 |
| Volume expansion, first order (10⁻⁶/K) | the two theories | 68.42 − 68.84 | −0.42 |
| Volume expansion, first order (10⁻⁶/K) | the overall force ratio to DFT | 68.84 × (0.96²/1.04 − 1) | −7.84 |
| Volume expansion, quasi-harmonic over volume (10⁻⁶/K) | the two theories | 68.84 − 68.42 | 0.42 |
| Volume expansion, quasi-harmonic over volume (10⁻⁶/K) | the fit's range | 69.51 − 68.42 | 1.09 |
| Volume expansion, quasi-harmonic over volume (10⁻⁶/K) | the overall force ratio to DFT | 68.42 × (0.96²/1.04 − 1) | −7.79 |
| Grüneisen parameter, αBV/Cv | supercell, mesh and strain | 0.65 − 0.65 | 0.00 |
| Grüneisen parameter, αBV/Cv | the two theories | −0.42 × 0.0094, which is BV/Cv in 10⁶ K | 0.00 |
| Grüneisen parameter, αBV/Cv | the overall force ratio to DFT | 0.65 × (0.96/1.04 − 1) | −0.05 |
| Cp (J/(K mol of atoms)) | supercell, mesh and strain | 24.73 − 24.73 | 0.00 |
| Cp (J/(K mol of atoms)) | the expansion's bar | 2 × 7.87/68.84 × 0.41, which is Cp − Cv | 0.09 |
| Vibrational entropy (J/(K mol of atoms)) | supercell, mesh and strain | 45.87 − 45.86 | 0.01 |
| Vibrational entropy (J/(K mol of atoms)) | the overall force ratio to DFT | 1.5R × ln 0.96 | −0.51 |
| Static bulk modulus (GPa) | supercell, mesh and strain | 11.66 − 11.61 | 0.05 |
| Static bulk modulus (GPa) | the overall force ratio to DFT | 11.61 × (1/0.96 − 1) | 0.48 |
| Bulk modulus, quasi-harmonic over volume (GPa) | the fit's range | 10.83 − 10.69 | 0.14 |
| Bulk modulus, quasi-harmonic over volume (GPa) | the overall force ratio to DFT | 10.69 × (1/0.96 − 1) | 0.45 |

A value's bar is the root of the sum of the squares of its changes, and at least one in the last place that is printed.

### The polymorph's values

| At 300 K | Value | Error bar | The bar covers | Spread among orderings |
| --- | --- | --- | --- | --- |
| Volume expansion, first order (10⁻⁶/K) | 68.8 | ±6.4 | supercell, mesh and strain; the two theories; the overall force ratio to DFT | 0.0 |
| Volume expansion, quasi-harmonic over volume (10⁻⁶/K) | 68.5 | ±6.6 | the two theories; the fit's range; the overall force ratio to DFT | 0.1 |
| Grüneisen parameter, αBV/Cv | 0.65 | ±0.04 | supercell, mesh and strain; the two theories; the overall force ratio to DFT | 0.00 |
| Cp (J/(K mol of atoms)) | 24.73 | ±0.07 | supercell, mesh and strain; the expansion's bar | 0.00 |
| Vibrational entropy (J/(K mol of atoms)) | 45.86 | ±0.41 | supercell, mesh and strain; the overall force ratio to DFT | 0.00 |
| Static bulk modulus (GPa) | 11.6 | ±0.4 | supercell, mesh and strain; the overall force ratio to DFT | 0.0 |
| Bulk modulus, quasi-harmonic over volume (GPa) | 10.7 | ±0.4 | the fit's range; the overall force ratio to DFT | 0.0 |
| Cp (J/(g K)) | 0.236 | ±0.001 | supercell, mesh and strain; the expansion's bar | 0.000 |
| Debye temperature of the hot limit, from the mean square frequency (K) | 215 | not calculated | nothing | 0 |

The linear expansion of ordering F3-15 at 300 K, to first order and in 10⁻⁶/K, is:

| Run | Along a | Along b | Along c | Least principal value | Middle | Greatest |
| --- | --- | --- | --- | --- | --- | --- |
| Main | 15.5 | 15.6 | 37.4 | 15.4 | 16.0 | 37.5 |
| Repeated with other settings | 15.5 | 15.6 | 36.8 | 15.4 | 16.1 | 36.8 |

As a test, six supercells were drawn from the harmonic phonons' own distribution of displacements, with zero-point motion. This is the rms force that the harmonic constants miss in them, as a share of the whole, at the first of 100, 300 and 600 K where it passes 40%. The test's supercell is smaller than the phonons', and has harmonic constants of its own. A large share need not shift an element's mean frequency much.

| T (K) | All atoms of ordering F3-15 | Fe | Ni | Zn | I |
| --- | --- | --- | --- | --- | --- |
| 600 | 43% | 42% | 52% | 41% | 42% |

| T (K) | All atoms of ordering F3-7 | Fe | Ni | Zn | I |
| --- | --- | --- | --- | --- | --- |
| 600 | 43% | 50% | 49% | 40% | 41% |

Each error bar is the weighted mean of the orderings' own. No bar covers anharmonicity beyond the quasi-harmonic level or the functional's error. The test against DFT enters only as overall ratios of the forces in a fixed cell, and strains nothing, so the potential's error can be far over these bars, most of all in the bulk modulus. The potential has no spins, so magnetic order, its heat capacity and its coupling to the lattice are left out. In ordering F3-15 43% of the rms force at 600 K isn't harmonic, so its values at that temperature and above are rough. In ordering F3-7 43% of the rms force at 600 K isn't harmonic, so its values at that temperature and above are rough. No separate long-range electric term is added to the phonons, so the splitting of longitudinal from transverse optical modes is missing at Γ and rough near it. Values above room temperature assume that the phase survives.

## Thermal conductivity of the lattice of polymorph F3

The phonons here are calculated in the learned interatomic potential that was used for the structure search.

Phonons carry heat in two ways. Each mode travels as a particle until it is scattered, which gives κ = Σ c·v·v·τ/V from its heat capacity c, group velocity v and lifetime τ. Where branches lie closer together than their widths, heat also passes between them like a wave. That second part, the coherence, comes from the terms of the Green–Kubo formula that join two different branches at one wave vector, each weighted by a Lorentzian of their difference in frequency with the sum of their widths. It is negligible in simple crystals, but its share grows with temperature, and it can dominate in large or soft cells. Both need the modes' widths, and so the cubic part of the energy.

Polymorph F3 is an ensemble of orderings. The values are for ordering F3-15 (P1, 36 atoms) and ordering F3-7 (Cm, 36 atoms), which stand for 76% and 23% of its weight at 300 K, each for itself and for any uncalculated orderings that are assigned to it. Its values are their averages with those weights, scaled to add up to one, at every temperature, and a spread is their weighted standard deviation. Each is a periodic ordering, so disorder within a crystal isn't included.

### Ordering F3-15

The structure (36 atoms in the primitive cell) is at rest in the potential, and its harmonic constants come from a supercell of 1188 atoms.

#### How anharmonic it is

Six supercells were drawn at each temperature from the harmonic phonons' own distribution of displacements, with zero-point motion and without modes under 0.3 THz. The measure is the rms of the force that the harmonic constants miss, over the rms of the whole force. The test's supercell is smaller than the phonons', and has harmonic constants of its own. Perturbation theory is taken here to be rough where that passes 0.4.

| T (K) | All atoms | Fe | Ni | Zn | I |
| --- | --- | --- | --- | --- | --- |
| 100 | 0.195 | 0.209 | 0.207 | 0.192 | 0.192 |
| 300 | 0.310 | 0.340 | 0.371 | 0.287 | 0.297 |
| 600 | 0.433 | 0.418 | 0.522 | 0.408 | 0.416 |

#### Third-order force constants

Each atom of the primitive cell was moved by ±0.03 Å along each axis, together with each atom within 6.64 Å of it, in a supercell of 144 atoms. That took 46,800 supercells. From the force F on a third atom, Φ = −[F(+,+) − F(+,−) − F(−,+) + F(−,−)]/(4h²), where h is the step. The constants were kept for the 22,956 ordered sets of three atoms, the first in the primitive cell, that all lie within that range of one another. They should not depend on the order of the three, and averaging over the orders changed them by 0.66%. They should also sum to zero over any one atom, since moving the whole crystal costs nothing. The cut-off breaks that rule slightly, and restoring it changed them by 0.82%.

#### Widths

A mode decays into two others, or merges with one, at a rate given by the golden rule, and its width is that rate over 2π. The sum runs over a mesh of 192 wave vectors, of which 98 are distinct, with tetrahedra for the conservation of energy. Natural isotopes add a width that doesn't depend on temperature. Widths here are full widths in THz, and a lifetime is τ = 1/(2π × width). These are the optical modes at Γ. The rule fails for a mode that is wider than its frequency, and overstates the isotopes' width in a flat branch. No separate long-range electric term is added to the phonons, so the splitting of longitudinal from transverse optical modes is missing at Γ and rough near it.

| Mode | THz | Width at 100 K | 300 K | 600 K | From isotopes | Lifetime at 300 K (ps) |
| --- | --- | --- | --- | --- | --- | --- |
| 4 | 0.30 | 0.0015 | 0.0048 | 0.0097 | 0.0000 | 33.1 |
| 5 | 0.41 | 0.0026 | 0.0079 | 0.0159 | 0.0000 | 20.1 |
| 6 | 0.41 | 0.0026 | 0.0081 | 0.0163 | 0.0000 | 19.6 |
| 7 | 0.44 | 0.0020 | 0.0063 | 0.0127 | 0.0000 | 25.2 |
| 8 | 0.75 | 0.0043 | 0.0133 | 0.0266 | 0.0000 | 12.0 |
| 9 | 0.76 | 0.0032 | 0.0100 | 0.0201 | 0.0000 | 15.9 |
| 10 | 0.90 | 0.0033 | 0.0116 | 0.0235 | 0.0000 | 13.8 |
| 11 | 1.09 | 0.0037 | 0.0121 | 0.0244 | 0.0000 | 13.1 |
| 12 | 1.25 | 0.0072 | 0.0228 | 0.0459 | 0.0000 | 6.97 |
| 13 | 1.25 | 0.0049 | 0.0160 | 0.0322 | 0.0000 | 9.95 |
| 14 | 1.30 | 0.0081 | 0.0254 | 0.0510 | 0.0000 | 6.27 |
| 15 | 1.30 | 0.0077 | 0.0241 | 0.0485 | 0.0000 | 6.60 |
| 16 | 1.34 | 0.0085 | 0.0297 | 0.0604 | 0.0001 | 5.34 |
| 17 | 1.35 | 0.0019 | 0.0060 | 0.0122 | 0.0002 | 25.4 |
| 18 | 1.35 | 0.0020 | 0.0067 | 0.0134 | 0.0002 | 23.3 |
| 19 | 1.77 | 0.0042 | 0.0138 | 0.0278 | 0.0001 | 11.5 |
| 20 | 1.77 | 0.0042 | 0.0135 | 0.0273 | 0.0001 | 11.7 |
| 21 | 1.91 | 0.0077 | 0.0238 | 0.0478 | 0.0002 | 6.61 |
| 22 | 1.91 | 0.0079 | 0.0246 | 0.0494 | 0.0002 | 6.40 |
| 23 | 1.95 | 0.0039 | 0.0129 | 0.0261 | 0.0000 | 12.3 |
| 24 | 1.97 | 0.0057 | 0.0186 | 0.0375 | 0.0001 | 8.54 |
| 25 | 1.99 | 0.0111 | 0.0369 | 0.0745 | 0.0001 | 4.30 |
| 26 | 2.02 | 0.0112 | 0.0385 | 0.0781 | 0.0001 | 4.13 |
| 27 | 2.02 | 0.0090 | 0.0307 | 0.0623 | 0.0000 | 5.18 |
| 28 | 2.04 | 0.0134 | 0.0468 | 0.0950 | 0.0000 | 3.40 |
| 29 | 2.05 | 0.0098 | 0.0336 | 0.0681 | 0.0001 | 4.73 |
| 30 | 2.06 | 0.0109 | 0.0374 | 0.0759 | 0.0000 | 4.25 |
| 31 | 2.06 | 0.0083 | 0.0277 | 0.0560 | 0.0001 | 5.74 |
| 32 | 2.07 | 0.0082 | 0.0281 | 0.0570 | 0.0001 | 5.65 |
| 33 | 2.08 | 0.0080 | 0.0273 | 0.0553 | 0.0001 | 5.82 |
| 34 | 2.09 | 0.0084 | 0.0288 | 0.0585 | 0.0000 | 5.52 |
| 35 | 2.10 | 0.0110 | 0.0379 | 0.0768 | 0.0000 | 4.20 |
| 36 | 2.11 | 0.0093 | 0.0319 | 0.0646 | 0.0001 | 4.98 |
| 37 | 2.11 | 0.0118 | 0.0400 | 0.0809 | 0.0000 | 3.98 |
| 38 | 2.12 | 0.0104 | 0.0350 | 0.0709 | 0.0000 | 4.54 |
| 39 | 2.14 | 0.0146 | 0.0500 | 0.1013 | 0.0000 | 3.18 |
| 40 | 2.16 | 0.0145 | 0.0495 | 0.1003 | 0.0000 | 3.22 |
| 41 | 2.16 | 0.0135 | 0.0461 | 0.0934 | 0.0000 | 3.45 |
| 42 | 2.19 | 0.0190 | 0.0659 | 0.1338 | 0.0000 | 2.41 |
| 43 | 2.21 | 0.0153 | 0.0522 | 0.1058 | 0.0000 | 3.05 |
| 44 | 2.23 | 0.0166 | 0.0581 | 0.1179 | 0.0000 | 2.74 |
| 45 | 2.24 | 0.0144 | 0.0495 | 0.1003 | 0.0000 | 3.22 |
| 46 | 2.26 | 0.0128 | 0.0395 | 0.0793 | 0.0002 | 4.01 |
| 47 | 2.44 | 0.0127 | 0.0414 | 0.0835 | 0.0000 | 3.84 |
| 48 | 2.47 | 0.0129 | 0.0424 | 0.0856 | 0.0000 | 3.76 |
| 49 | 2.48 | 0.0160 | 0.0512 | 0.1032 | 0.0000 | 3.11 |
| 50 | 2.50 | 0.0132 | 0.0430 | 0.0867 | 0.0000 | 3.70 |
| 51 | 2.54 | 0.0301 | 0.0903 | 0.1806 | 0.0001 | 1.76 |
| 52 | 2.54 | 0.0322 | 0.0964 | 0.1927 | 0.0001 | 1.65 |
| 53 | 2.55 | 0.0170 | 0.0561 | 0.1133 | 0.0000 | 2.84 |
| 54 | 2.59 | 0.0164 | 0.0541 | 0.1092 | 0.0000 | 2.94 |
| 55 | 2.99 | 0.0121 | 0.0408 | 0.0825 | 0.0005 | 3.86 |
| 56 | 3.00 | 0.0164 | 0.0558 | 0.1131 | 0.0003 | 2.84 |
| 57 | 3.01 | 0.0139 | 0.0467 | 0.0945 | 0.0002 | 3.39 |
| 58 | 3.02 | 0.0167 | 0.0564 | 0.1142 | 0.0001 | 2.82 |
| 59 | 3.03 | 0.0160 | 0.0547 | 0.1108 | 0.0001 | 2.90 |
| 60 | 3.05 | 0.0157 | 0.0531 | 0.1075 | 0.0001 | 2.99 |
| 61 | 3.50 | 0.0253 | 0.0735 | 0.1465 | 0.0000 | 2.17 |
| 62 | 3.52 | 0.0238 | 0.0692 | 0.1379 | 0.0000 | 2.30 |
| 63 | 3.53 | 0.0166 | 0.0481 | 0.0960 | 0.0000 | 3.31 |
| 64 | 3.54 | 0.0212 | 0.0623 | 0.1244 | 0.0000 | 2.55 |
| 65 | 3.60 | 0.0210 | 0.0609 | 0.1213 | 0.0000 | 2.62 |
| 66 | 3.63 | 0.0239 | 0.0689 | 0.1374 | 0.0000 | 2.31 |
| 67 | 3.64 | 0.0192 | 0.0556 | 0.1108 | 0.0000 | 2.86 |
| 68 | 3.69 | 0.0253 | 0.0736 | 0.1468 | 0.0000 | 2.16 |
| 69 | 3.71 | 0.0245 | 0.0711 | 0.1419 | 0.0000 | 2.24 |
| 70 | 3.96 | 0.0357 | 0.1075 | 0.2151 | 0.0172 | 1.28 |
| 71 | 3.98 | 0.0153 | 0.0466 | 0.0934 | 0.0002 | 3.40 |
| 72 | 4.00 | 0.0370 | 0.1109 | 0.2219 | 0.0153 | 1.26 |
| 73 | 4.01 | 0.0328 | 0.1006 | 0.2018 | 0.0001 | 1.58 |
| 74 | 4.01 | 0.0332 | 0.1018 | 0.2042 | 0.0005 | 1.56 |
| 75 | 4.08 | 0.0419 | 0.1271 | 0.2545 | 0.0025 | 1.23 |
| 76 | 4.10 | 0.0382 | 0.1153 | 0.2309 | 0.0104 | 1.27 |
| 77 | 4.10 | 0.0403 | 0.1218 | 0.2438 | 0.0098 | 1.21 |
| 78 | 4.13 | 0.0399 | 0.1204 | 0.2409 | 0.0058 | 1.26 |
| 79 | 4.17 | 0.0392 | 0.1173 | 0.2345 | 0.0058 | 1.29 |
| 80 | 4.19 | 0.0396 | 0.1179 | 0.2357 | 0.0046 | 1.30 |
| 81 | 4.27 | 0.0347 | 0.1017 | 0.2029 | 0.0334 | 1.18 |
| 82 | 4.29 | 0.0321 | 0.0941 | 0.1878 | 0.0329 | 1.25 |
| 83 | 4.32 | 0.0252 | 0.0750 | 0.1499 | 0.0044 | 2.01 |
| 84 | 4.34 | 0.0281 | 0.0836 | 0.1672 | 0.0051 | 1.79 |
| 85 | 4.39 | 0.0384 | 0.1142 | 0.2284 | 0.0039 | 1.35 |
| 86 | 4.40 | 0.0423 | 0.1265 | 0.2529 | 0.0086 | 1.18 |
| 87 | 4.46 | 0.0263 | 0.0773 | 0.1544 | 0.0095 | 1.83 |
| 88 | 4.49 | 0.0273 | 0.0800 | 0.1596 | 0.0098 | 1.77 |
| 89 | 4.75 | 0.0407 | 0.1304 | 0.2626 | 0.0210 | 1.05 |
| 90 | 4.77 | 0.0357 | 0.1138 | 0.2291 | 0.0152 | 1.23 |
| 91 | 5.27 | 0.0149 | 0.0436 | 0.0871 | 0.0191 | 2.54 |
| 92 | 5.27 | 0.0144 | 0.0419 | 0.0837 | 0.0230 | 2.45 |
| 93 | 5.32 | 0.0745 | 0.2052 | 0.4069 | 0.0057 | 0.755 |
| 94 | 5.35 | 0.0658 | 0.1827 | 0.3626 | 0.0063 | 0.842 |
| 95 | 5.35 | 0.0775 | 0.2143 | 0.4252 | 0.0048 | 0.726 |
| 96 | 5.37 | 0.0712 | 0.1963 | 0.3892 | 0.0040 | 0.795 |
| 97 | 5.41 | 0.0994 | 0.2724 | 0.5397 | 0.0029 | 0.578 |
| 98 | 5.47 | 0.0755 | 0.2077 | 0.4117 | 0.0059 | 0.745 |
| 99 | 5.49 | 0.0639 | 0.1762 | 0.3493 | 0.0081 | 0.864 |
| 100 | 5.50 | 0.0207 | 0.0570 | 0.1130 | 0.0482 | 1.51 |
| 101 | 5.51 | 0.0485 | 0.1332 | 0.2639 | 0.0364 | 0.939 |
| 102 | 5.60 | 0.1028 | 0.2806 | 0.5558 | 0.0038 | 0.559 |
| 103 | 5.71 | 0.1015 | 0.2761 | 0.5467 | 0.0005 | 0.575 |
| 104 | 5.75 | 0.0349 | 0.0960 | 0.1902 | 0.0004 | 1.65 |
| 105 | 5.91 | 0.0179 | 0.0493 | 0.0976 | 0.0214 | 2.25 |
| 106 | 5.97 | 0.0139 | 0.0386 | 0.0765 | 0.0464 | 1.87 |
| 107 | 5.97 | 0.0135 | 0.0375 | 0.0743 | 0.1300 | 0.951 |
| 108 | 6.42 | 0.0375 | 0.1016 | 0.2011 | 0.0044 | 1.50 |

Over the whole mesh at 300 K, with the branches numbered by frequency and the means weighted by heat capacity:

| Branch | Mean THz | Heat capacity (kJ/(m³ K)) | Mean speed (km/s) | Mean width (THz) | Particle conductivity (mW/(m K)) |
| --- | --- | --- | --- | --- | --- |
| 1 | 0.61 | 11.6 | 1.028 | 0.0092 | 107.2 |
| 2 | 0.70 | 11.6 | 1.092 | 0.0112 | 103.9 |
| 3 | 0.78 | 11.6 | 1.133 | 0.0125 | 83.3 |
| 4 | 0.85 | 11.7 | 0.990 | 0.0137 | 60.6 |
| 5 | 0.92 | 11.7 | 1.178 | 0.0170 | 73.2 |
| 6 | 0.97 | 11.7 | 1.059 | 0.0192 | 67.9 |
| 7 | 1.04 | 11.7 | 0.959 | 0.0199 | 58.2 |
| 8 | 1.10 | 11.6 | 0.794 | 0.0197 | 48.1 |
| 9 | 1.15 | 11.6 | 0.900 | 0.0217 | 40.7 |
| 10 | 1.20 | 11.6 | 0.887 | 0.0209 | 35.9 |
| 11 | 1.26 | 11.6 | 0.772 | 0.0185 | 34.7 |
| 12 | 1.30 | 11.6 | 0.626 | 0.0197 | 22.1 |
| 13 | 1.34 | 11.6 | 0.709 | 0.0180 | 28.5 |
| 14 | 1.37 | 11.6 | 0.625 | 0.0174 | 24.3 |
| 15 | 1.42 | 11.6 | 0.702 | 0.0179 | 28.3 |
| 16 | 1.44 | 11.6 | 0.721 | 0.0193 | 25.0 |
| 17 | 1.50 | 11.6 | 0.871 | 0.0168 | 47.2 |
| 18 | 1.54 | 11.6 | 0.918 | 0.0193 | 33.5 |
| 19 | 1.63 | 11.6 | 0.875 | 0.0191 | 32.5 |
| 20 | 1.68 | 11.6 | 1.068 | 0.0209 | 41.3 |
| 21 | 1.73 | 11.6 | 0.999 | 0.0201 | 42.9 |
| 22 | 1.77 | 11.6 | 0.858 | 0.0210 | 27.3 |
| 23 | 1.81 | 11.6 | 0.711 | 0.0220 | 20.5 |
| 24 | 1.84 | 11.6 | 0.731 | 0.0236 | 19.7 |
| 25 | 1.87 | 11.6 | 0.708 | 0.0248 | 19.0 |
| 26 | 1.91 | 11.6 | 0.740 | 0.0253 | 21.2 |
| 27 | 1.93 | 11.6 | 0.591 | 0.0244 | 14.7 |
| 28 | 1.96 | 11.6 | 0.465 | 0.0246 | 7.8 |
| 29 | 1.99 | 11.6 | 0.599 | 0.0272 | 11.9 |
| 30 | 2.02 | 11.6 | 0.552 | 0.0257 | 9.6 |
| 31 | 2.06 | 11.6 | 0.538 | 0.0282 | 8.3 |
| 32 | 2.10 | 11.6 | 0.497 | 0.0304 | 7.2 |
| 33 | 2.13 | 11.6 | 0.501 | 0.0319 | 7.1 |
| 34 | 2.18 | 11.6 | 0.466 | 0.0379 | 5.2 |
| 35 | 2.21 | 11.6 | 0.459 | 0.0405 | 4.2 |
| 36 | 2.23 | 11.6 | 0.383 | 0.0398 | 3.7 |
| 37 | 2.26 | 11.6 | 0.372 | 0.0411 | 2.8 |
| 38 | 2.28 | 11.6 | 0.395 | 0.0409 | 3.0 |
| 39 | 2.30 | 11.5 | 0.413 | 0.0431 | 3.5 |
| 40 | 2.33 | 11.5 | 0.416 | 0.0423 | 3.4 |
| 41 | 2.35 | 11.5 | 0.434 | 0.0411 | 3.9 |
| 42 | 2.37 | 11.5 | 0.425 | 0.0414 | 3.9 |
| 43 | 2.39 | 11.5 | 0.390 | 0.0421 | 3.3 |
| 44 | 2.41 | 11.5 | 0.387 | 0.0430 | 3.3 |
| 45 | 2.44 | 11.5 | 0.328 | 0.0495 | 2.1 |
| 46 | 2.46 | 11.5 | 0.364 | 0.0474 | 2.6 |
| 47 | 2.50 | 11.5 | 0.322 | 0.0477 | 2.3 |
| 48 | 2.53 | 11.5 | 0.267 | 0.0452 | 1.6 |
| 49 | 2.56 | 11.5 | 0.524 | 0.0450 | 6.1 |
| 50 | 2.59 | 11.5 | 0.465 | 0.0464 | 4.6 |
| 51 | 2.65 | 11.5 | 0.484 | 0.0440 | 6.4 |
| 52 | 2.68 | 11.5 | 0.547 | 0.0443 | 7.7 |
| 53 | 2.72 | 11.5 | 0.536 | 0.0480 | 5.6 |
| 54 | 2.74 | 11.5 | 0.562 | 0.0467 | 6.0 |
| 55 | 2.94 | 11.5 | 0.239 | 0.0440 | 1.2 |
| 56 | 2.96 | 11.5 | 0.270 | 0.0505 | 1.3 |
| 57 | 2.98 | 11.5 | 0.251 | 0.0515 | 1.1 |
| 58 | 3.00 | 11.5 | 0.294 | 0.0512 | 1.4 |
| 59 | 3.05 | 11.4 | 0.283 | 0.0501 | 1.3 |
| 60 | 3.08 | 11.4 | 0.335 | 0.0490 | 1.7 |
| 61 | 3.40 | 11.4 | 0.170 | 0.0672 | 0.3 |
| 62 | 3.41 | 11.4 | 0.185 | 0.0634 | 0.4 |
| 63 | 3.44 | 11.4 | 0.164 | 0.0511 | 0.4 |
| 64 | 3.46 | 11.4 | 0.215 | 0.0601 | 0.6 |
| 65 | 3.48 | 11.4 | 0.235 | 0.0604 | 0.7 |
| 66 | 3.50 | 11.4 | 0.262 | 0.0560 | 0.9 |
| 67 | 3.52 | 11.4 | 0.251 | 0.0591 | 0.8 |
| 68 | 3.54 | 11.4 | 0.303 | 0.0659 | 1.0 |
| 69 | 3.61 | 11.4 | 0.333 | 0.0780 | 1.0 |
| 70 | 3.77 | 11.3 | 0.531 | 0.0910 | 2.0 |
| 71 | 3.87 | 11.3 | 0.348 | 0.0660 | 1.2 |
| 72 | 3.95 | 11.3 | 0.182 | 0.1101 | 0.4 |
| 73 | 4.00 | 11.3 | 0.164 | 0.1339 | 0.2 |
| 74 | 4.04 | 11.3 | 0.206 | 0.1141 | 0.3 |
| 75 | 4.10 | 11.3 | 0.153 | 0.1335 | 0.2 |
| 76 | 4.12 | 11.3 | 0.125 | 0.1334 | 0.1 |
| 77 | 4.17 | 11.3 | 0.186 | 0.1189 | 0.2 |
| 78 | 4.19 | 11.3 | 0.173 | 0.1152 | 0.2 |
| 79 | 4.25 | 11.2 | 0.224 | 0.1219 | 0.3 |
| 80 | 4.27 | 11.2 | 0.221 | 0.1217 | 0.3 |
| 81 | 4.36 | 11.2 | 0.419 | 0.1172 | 1.3 |
| 82 | 4.37 | 11.2 | 0.446 | 0.1137 | 1.6 |
| 83 | 4.44 | 11.2 | 0.456 | 0.1112 | 1.4 |
| 84 | 4.46 | 11.2 | 0.481 | 0.1107 | 1.7 |
| 85 | 4.55 | 11.2 | 0.518 | 0.1267 | 1.5 |
| 86 | 4.57 | 11.2 | 0.466 | 0.1276 | 1.2 |
| 87 | 4.69 | 11.1 | 0.582 | 0.1268 | 2.2 |
| 88 | 4.74 | 11.1 | 0.787 | 0.1359 | 3.8 |
| 89 | 4.87 | 11.1 | 0.513 | 0.1464 | 1.4 |
| 90 | 4.94 | 11.1 | 0.693 | 0.1468 | 3.3 |
| 91 | 5.06 | 11.1 | 0.662 | 0.1667 | 2.0 |
| 92 | 5.09 | 11.1 | 0.665 | 0.1823 | 1.8 |
| 93 | 5.12 | 11.0 | 0.551 | 0.1799 | 1.3 |
| 94 | 5.15 | 11.0 | 0.503 | 0.1754 | 1.2 |
| 95 | 5.20 | 11.0 | 0.446 | 0.1965 | 0.7 |
| 96 | 5.23 | 11.0 | 0.396 | 0.1955 | 0.6 |
| 97 | 5.27 | 11.0 | 0.403 | 0.1708 | 0.8 |
| 98 | 5.31 | 11.0 | 0.371 | 0.1659 | 0.7 |
| 99 | 5.37 | 11.0 | 0.327 | 0.1707 | 0.5 |
| 100 | 5.40 | 11.0 | 0.341 | 0.1603 | 0.5 |
| 101 | 5.49 | 11.0 | 0.191 | 0.1060 | 0.3 |
| 102 | 5.51 | 11.0 | 0.231 | 0.1289 | 0.3 |
| 103 | 5.64 | 10.9 | 0.340 | 0.1197 | 0.8 |
| 104 | 5.67 | 10.9 | 0.271 | 0.0964 | 0.7 |
| 105 | 5.84 | 10.9 | 0.354 | 0.0525 | 1.6 |
| 106 | 5.95 | 10.8 | 0.255 | 0.0914 | 0.5 |
| 107 | 6.04 | 10.8 | 0.400 | 0.1086 | 1.1 |
| 108 | 6.24 | 10.8 | 0.526 | 0.1170 | 1.5 |

The heat capacity comes to 1.23 MJ/(m³ K), and the last column to 1.35 W/(m K). The mean mode moves at 0.50 km/s and has a width of 0.069 THz, against a mean spacing between branches of 6.43/108 = 0.060 THz. Weighted by the particle conductivity, the median speed is 1.31 km/s, the median lifetime 9.7 ps and the median mean free path 14 nm.

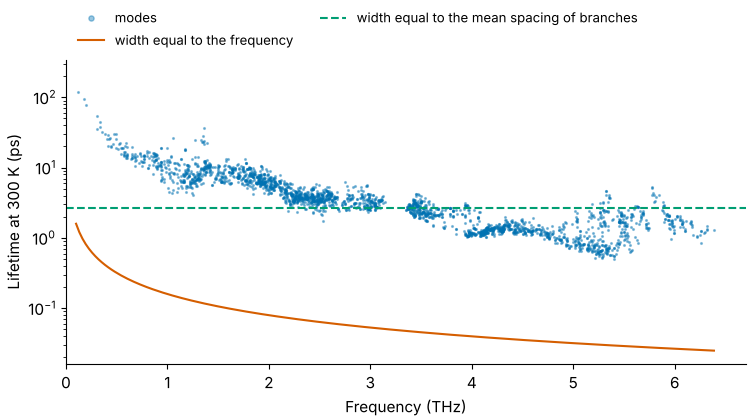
The lifetimes at 300 K of 2,500 modes of ordering F3-15, picked at random from the mesh's distinct wave vectors. Modes below the dashed line overlap their neighbours, as do some above it where branches crowd. Below the solid line a mode would hardly oscillate, and none of those drawn lies there.

#### The conductivity

Conductivities are in W/(m K). x, y and z are the Cartesian axes in which the conventional cell's unit vectors are a = (1.000, 0.000, 0.000), b = (0.488, 0.873, 0.000), c = (0.045, 0.027, 0.999).

| T (K) | xx | yy | zz | yz | xz | xy | Mean as particles | Mean between branches | Mean in total | Width ÷ frequency, capped at 100%, mean by heat capacity |
| --- | --- | --- | --- | --- | --- | --- | --- | --- | --- | --- |
| 50 | 14.592 | 15.336 | 1.112 | 0.019 | 0.038 | −1.903 | 10.187 | 0.159 | 10.346 | 0.2% |
| 100 | 6.424 | 6.786 | 0.492 | 0.008 | 0.015 | −0.872 | 4.320 | 0.247 | 4.567 | 0.6% |
| 150 | 4.265 | 4.502 | 0.328 | 0.005 | 0.010 | −0.579 | 2.771 | 0.260 | 3.032 | 0.9% |
| 200 | 3.248 | 3.426 | 0.252 | 0.004 | 0.007 | −0.437 | 2.050 | 0.258 | 2.309 | 1.3% |
| 300 | 2.249 | 2.371 | 0.181 | 0.002 | 0.005 | −0.295 | 1.355 | 0.245 | 1.600 | 1.9% |
| 400 | 1.749 | 1.843 | 0.147 | 0.002 | 0.004 | −0.223 | 1.013 | 0.233 | 1.246 | 2.6% |
| 500 | 1.446 | 1.523 | 0.128 | 0.002 | 0.003 | −0.178 | 0.810 | 0.223 | 1.032 | 3.2% |
| 600 | 1.242 | 1.308 | 0.116 | 0.001 | 0.003 | −0.148 | 0.674 | 0.214 | 0.889 | 3.9% |
| 750 | 1.035 | 1.091 | 0.105 | 0.001 | 0.002 | −0.118 | 0.539 | 0.205 | 0.744 | 4.8% |
| 900 | 0.896 | 0.944 | 0.099 | 0.001 | 0.002 | −0.098 | 0.449 | 0.197 | 0.646 | 5.8% |

At 300 K the principal values are 0.181, 2.01 and 2.61, and the terms between branches give 15% of the mean. From 300 to 600 K the mean goes as T to the power −0.85, where particles with a classical heat capacity would give −1. The value at 50 K hangs on few modes, and is the least sure.

With the heat capacity C, the mean conductivity gives the diffusivity κ/C, which sets how fast a change of temperature spreads, and the effusivity √(κC), which sets how much heat a surface takes up.

| T (K) | κ (W/(m K)) | C (MJ/(m³ K)) | Diffusivity (mm²/s) | Effusivity (W √s/(m² K)) |
| --- | --- | --- | --- | --- |
| 100 | 4.57 | 1.03 | 4.46 | 2160 |
| 300 | 1.60 | 1.23 | 1.30 | 1400 |
| 600 | 0.889 | 1.25 | 0.709 | 1060 |

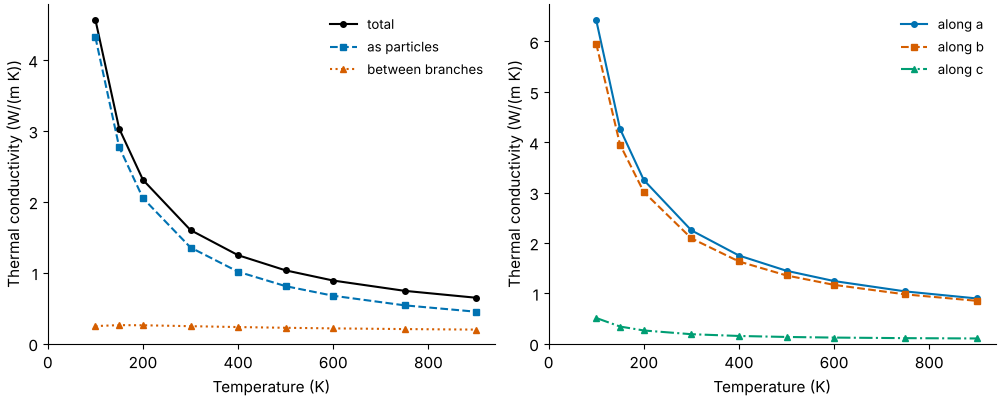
The lattice's thermal conductivity of ordering F3-15, from the first run (on a mesh, with Lorentzian lines), as the mean over directions with its two parts (left), and in total along the conventional cell's axes (right).

#### Which phonons carry it

| Frequency (THz) | Particle conductivity at 300 K (mW/(m K)) |
| --- | --- |
| 0.00 to 0.32 | 55.7 |
| 0.32 to 0.64 | 214.9 |
| 0.64 to 0.96 | 238.1 |
| 0.96 to 1.29 | 209.4 |
| 1.29 to 1.61 | 214.8 |
| 1.61 to 1.93 | 214.1 |
| 1.93 to 2.25 | 81.4 |
| 2.25 to 2.57 | 38.1 |
| 2.57 to 2.89 | 32.2 |
| 2.89 to 3.22 | 7.9 |
| 3.22 to 3.54 | 3.7 |
| 3.54 to 3.86 | 4.7 |
| 3.86 to 4.18 | 2.1 |
| 4.18 to 4.50 | 5.3 |
| 4.50 to 4.82 | 10.5 |
| 4.82 to 5.14 | 9.4 |
| 5.14 to 5.47 | 5.2 |
| 5.47 to 5.79 | 2.2 |
| 5.79 to 6.11 | 3.1 |
| 6.11 to 6.43 | 1.5 |

| Mean free path up to (nm) | Share of the particle conductivity |
| --- | --- |
| 0.48 | 0.5% |
| 0.96 | 2.3% |
| 1.9 | 5.3% |
| 3.9 | 11.2% |
| 7.7 | 24.9% |
| 15 | 54.8% |
| 31 | 82.5% |
| 62 | 93.5% |

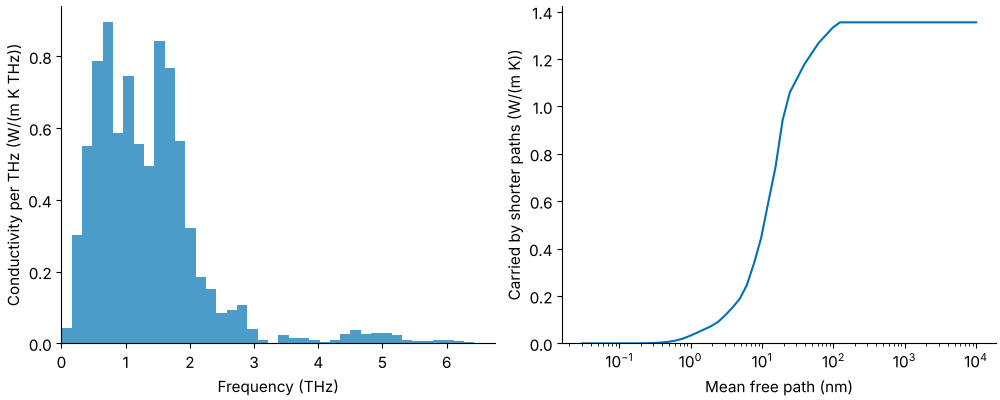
Which phonons of ordering F3-15 carry the particle part of the conductivity at 300 K, by frequency (left) and accumulated over mean free path (right). Half of it comes from under 1.2 THz, and half from paths shorter than 14 nm.

Walls a distance L apart add a rate of about v/L to each mode. This is the mean conductivity with them, taking the terms between branches as unchanged, beside that of an isotopically pure crystal.

| T (K) | Large crystal | L = 10 nm | L = 30 nm | L = 100 nm | L = 1,000 nm | No isotopes |
| --- | --- | --- | --- | --- | --- | --- |
| 100 | 4.57 | 1.18 | 2.02 | 3.09 | 4.30 | 4.61 |
| 300 | 1.60 | 0.845 | 1.15 | 1.40 | 1.57 | 1.61 |
| 600 | 0.889 | 0.612 | 0.745 | 0.832 | 0.882 | 0.891 |

#### Convergence

At 300 K, as means over directions in W/(m K):

| Run | Wave vectors | Range of the constants (Å) | As particles | Between branches | Total |
| --- | --- | --- | --- | --- | --- |
| Main | 192 | 6.64 | 1.355 | 0.245 | 1.600 |
| Coarser mesh | 50 | 6.64 | 1.199 | 0.266 | 1.464 |
| Coarser mesh and shorter range | 50 | 5.28 | 1.122 | 0.264 | 1.385 |

The bar below also uses the test against r²SCAN+rVV10 that was made for the thermal expansion, in which the potential's harmonic forces were 0.97 times DFT's, and its anharmonic ones 1.03 times.

The runs' differences give an error bar on the mean at 300 K. Where the finer mesh gives more, what a mesh misses is taken to go as its spacing. The particle part goes as the harmonic constants to the power 3.5, over the square of the cubic ones, and the coherence roughly as the root of the harmonic ones. Scaling each set to match DFT's forces gives the last two rows.

| Source | Arithmetic | Change (W/(m K)) |
| --- | --- | --- |
| Mesh, carried on to an endless one | (1.600 − 1.464)/(∛(192/50) − 1) | 0.240 |
| Range of the constants | 1.385 − 1.464 | −0.079 |
| The potential against DFT, in the particle part | 1.355 × (1.03²/0.97^3.5 − 1) | 0.244 |
| The potential against DFT, in the coherence | 0.245 × (1/√0.97 − 1) | 0.004 |

The root of the sum of their squares is 0.351 W/(m K).

A finite mesh misses the longest sound waves, and relaxation times treat collisions that keep the crystal momentum as if they resisted the flow. Both tend to make the value too low, and leaving out four-phonon scattering and defects makes it too high.

### Ordering F3-7

The structure (36 atoms in the primitive cell) is at rest in the potential, and its harmonic constants come from a supercell of 1332 atoms.

#### How anharmonic it is

Six supercells were drawn at each temperature from the harmonic phonons' own distribution of displacements, with zero-point motion and without modes under 0.3 THz. The measure is the rms of the force that the harmonic constants miss, over the rms of the whole force. The test's supercell is smaller than the phonons', and has harmonic constants of its own. Perturbation theory is taken here to be rough where that passes 0.4.

| T (K) | All atoms | Fe | Ni | Zn | I |
| --- | --- | --- | --- | --- | --- |
| 100 | 0.199 | 0.212 | 0.230 | 0.197 | 0.191 |
| 300 | 0.322 | 0.340 | 0.387 | 0.307 | 0.310 |
| 600 | 0.430 | 0.501 | 0.491 | 0.405 | 0.409 |

#### Third-order force constants

Each atom of the primitive cell was moved by ±0.03 Å along each axis, together with each atom within 6.60 Å of it, in a supercell of 144 atoms. That took 46,512 supercells. From the force F on a third atom, Φ = −[F(+,+) − F(+,−) − F(−,+) + F(−,−)]/(4h²), where h is the step. The constants were kept for the 22,716 ordered sets of three atoms, the first in the primitive cell, that all lie within that range of one another. They should not depend on the order of the three, and averaging over the orders changed them by 0.65%. They should also sum to zero over any one atom, since moving the whole crystal costs nothing. The cut-off breaks that rule slightly, and restoring it changed them by 0.80%.

#### Widths

A mode decays into two others, or merges with one, at a rate given by the golden rule, and its width is that rate over 2π. The sum runs over a mesh of 168 wave vectors, of which 52 are distinct, with tetrahedra for the conservation of energy. Natural isotopes add a width that doesn't depend on temperature. Widths here are full widths in THz, and a lifetime is τ = 1/(2π × width). These are the optical modes at Γ. The rule fails for a mode that is wider than its frequency, and overstates the isotopes' width in a flat branch. No separate long-range electric term is added to the phonons, so the splitting of longitudinal from transverse optical modes is missing at Γ and rough near it.

| Mode | THz | Width at 100 K | 300 K | 600 K | From isotopes | Lifetime at 300 K (ps) |
| --- | --- | --- | --- | --- | --- | --- |
| 4 | 0.30 | 0.0015 | 0.0046 | 0.0093 | 0.0000 | 34.3 |
| 5 | 0.41 | 0.0021 | 0.0066 | 0.0132 | 0.0000 | 24.2 |
| 6 | 0.41 | 0.0030 | 0.0092 | 0.0186 | 0.0000 | 17.2 |
| 7 | 0.44 | 0.0019 | 0.0060 | 0.0120 | 0.0000 | 26.7 |
| 8 | 0.75 | 0.0041 | 0.0128 | 0.0257 | 0.0000 | 12.4 |
| 9 | 0.76 | 0.0030 | 0.0094 | 0.0190 | 0.0000 | 16.9 |
| 10 | 0.90 | 0.0040 | 0.0139 | 0.0283 | 0.0000 | 11.4 |
| 11 | 1.09 | 0.0036 | 0.0119 | 0.0240 | 0.0000 | 13.3 |
| 12 | 1.24 | 0.0050 | 0.0158 | 0.0319 | 0.0000 | 10.0 |
| 13 | 1.25 | 0.0062 | 0.0196 | 0.0394 | 0.0000 | 8.11 |
| 14 | 1.29 | 0.0087 | 0.0274 | 0.0550 | 0.0000 | 5.81 |
| 15 | 1.31 | 0.0092 | 0.0287 | 0.0576 | 0.0000 | 5.55 |
| 16 | 1.34 | 0.0069 | 0.0244 | 0.0497 | 0.0002 | 6.46 |
| 17 | 1.35 | 0.0019 | 0.0061 | 0.0124 | 0.0002 | 24.9 |
| 18 | 1.35 | 0.0020 | 0.0066 | 0.0133 | 0.0001 | 23.6 |
| 19 | 1.77 | 0.0049 | 0.0159 | 0.0320 | 0.0001 | 9.96 |
| 20 | 1.77 | 0.0045 | 0.0146 | 0.0295 | 0.0001 | 10.8 |
| 21 | 1.90 | 0.0067 | 0.0215 | 0.0434 | 0.0001 | 7.34 |
| 22 | 1.90 | 0.0055 | 0.0187 | 0.0378 | 0.0000 | 8.51 |
| 23 | 1.91 | 0.0077 | 0.0240 | 0.0481 | 0.0003 | 6.56 |
| 24 | 1.92 | 0.0069 | 0.0221 | 0.0444 | 0.0002 | 7.15 |
| 25 | 1.96 | 0.0158 | 0.0552 | 0.1121 | 0.0001 | 2.88 |
| 26 | 1.97 | 0.0062 | 0.0210 | 0.0424 | 0.0001 | 7.56 |
| 27 | 1.99 | 0.0122 | 0.0427 | 0.0866 | 0.0000 | 3.73 |
| 28 | 2.02 | 0.0117 | 0.0374 | 0.0753 | 0.0001 | 4.24 |
| 29 | 2.03 | 0.0086 | 0.0296 | 0.0600 | 0.0000 | 5.38 |
| 30 | 2.05 | 0.0148 | 0.0505 | 0.1023 | 0.0000 | 3.15 |
| 31 | 2.06 | 0.0105 | 0.0358 | 0.0725 | 0.0000 | 4.44 |
| 32 | 2.08 | 0.0149 | 0.0510 | 0.1033 | 0.0000 | 3.12 |
| 33 | 2.10 | 0.0090 | 0.0313 | 0.0635 | 0.0000 | 5.08 |
| 34 | 2.10 | 0.0115 | 0.0392 | 0.0793 | 0.0000 | 4.06 |
| 35 | 2.11 | 0.0096 | 0.0327 | 0.0663 | 0.0000 | 4.86 |
| 36 | 2.13 | 0.0125 | 0.0428 | 0.0868 | 0.0000 | 3.72 |
| 37 | 2.14 | 0.0073 | 0.0247 | 0.0500 | 0.0000 | 6.43 |
| 38 | 2.15 | 0.0121 | 0.0419 | 0.0851 | 0.0000 | 3.79 |
| 39 | 2.17 | 0.0121 | 0.0410 | 0.0830 | 0.0000 | 3.88 |
| 40 | 2.17 | 0.0150 | 0.0510 | 0.1034 | 0.0000 | 3.12 |
| 41 | 2.19 | 0.0063 | 0.0213 | 0.0432 | 0.0001 | 7.44 |
| 42 | 2.20 | 0.0080 | 0.0274 | 0.0556 | 0.0000 | 5.80 |
| 43 | 2.24 | 0.0102 | 0.0344 | 0.0696 | 0.0000 | 4.63 |
| 44 | 2.25 | 0.0116 | 0.0390 | 0.0790 | 0.0000 | 4.08 |
| 45 | 2.25 | 0.0128 | 0.0440 | 0.0892 | 0.0000 | 3.62 |
| 46 | 2.26 | 0.0135 | 0.0420 | 0.0842 | 0.0003 | 3.77 |
| 47 | 2.40 | 0.0097 | 0.0321 | 0.0649 | 0.0000 | 4.96 |
| 48 | 2.49 | 0.0115 | 0.0383 | 0.0774 | 0.0000 | 4.15 |
| 49 | 2.50 | 0.0192 | 0.0619 | 0.1247 | 0.0000 | 2.57 |
| 50 | 2.51 | 0.0121 | 0.0397 | 0.0802 | 0.0000 | 4.00 |
| 51 | 2.54 | 0.0139 | 0.0458 | 0.0924 | 0.0000 | 3.48 |
| 52 | 2.54 | 0.0324 | 0.0972 | 0.1944 | 0.0000 | 1.64 |
| 53 | 2.54 | 0.0288 | 0.0868 | 0.1737 | 0.0001 | 1.83 |
| 54 | 2.58 | 0.0180 | 0.0589 | 0.1188 | 0.0000 | 2.70 |
| 55 | 2.83 | 0.0249 | 0.0864 | 0.1754 | 0.0000 | 1.84 |
| 56 | 2.87 | 0.0236 | 0.0818 | 0.1660 | 0.0001 | 1.94 |
| 57 | 2.89 | 0.0125 | 0.0431 | 0.0874 | 0.0002 | 3.68 |
| 58 | 3.12 | 0.0114 | 0.0361 | 0.0726 | 0.0004 | 4.36 |
| 59 | 3.15 | 0.0109 | 0.0352 | 0.0708 | 0.0000 | 4.53 |
| 60 | 3.22 | 0.0075 | 0.0242 | 0.0487 | 0.0006 | 6.43 |
| 61 | 3.47 | 0.0160 | 0.0470 | 0.0937 | 0.0000 | 3.39 |
| 62 | 3.53 | 0.0259 | 0.0756 | 0.1508 | 0.0000 | 2.11 |
| 63 | 3.56 | 0.0201 | 0.0586 | 0.1170 | 0.0000 | 2.71 |
| 64 | 3.56 | 0.0256 | 0.0738 | 0.1471 | 0.0000 | 2.16 |
| 65 | 3.58 | 0.0253 | 0.0730 | 0.1456 | 0.0000 | 2.18 |
| 66 | 3.63 | 0.0275 | 0.0802 | 0.1601 | 0.0000 | 1.98 |
| 67 | 3.65 | 0.0235 | 0.0684 | 0.1363 | 0.0000 | 2.33 |
| 68 | 3.66 | 0.0217 | 0.0630 | 0.1255 | 0.0000 | 2.53 |
| 69 | 3.72 | 0.0253 | 0.0726 | 0.1445 | 0.0000 | 2.19 |
| 70 | 3.93 | 0.0418 | 0.1264 | 0.2531 | 0.0047 | 1.21 |
| 71 | 3.98 | 0.0238 | 0.0711 | 0.1423 | 0.0001 | 2.24 |
| 72 | 4.00 | 0.0350 | 0.1031 | 0.2058 | 0.0231 | 1.26 |
| 73 | 4.01 | 0.0409 | 0.1257 | 0.2522 | 0.0005 | 1.26 |
| 74 | 4.01 | 0.0407 | 0.1263 | 0.2536 | 0.0000 | 1.26 |
| 75 | 4.02 | 0.0570 | 0.1734 | 0.3474 | 0.0005 | 0.915 |
| 76 | 4.10 | 0.0402 | 0.1228 | 0.2461 | 0.0154 | 1.15 |
| 77 | 4.13 | 0.0398 | 0.1176 | 0.2349 | 0.0052 | 1.30 |
| 78 | 4.16 | 0.0257 | 0.0770 | 0.1541 | 0.0380 | 1.38 |
| 79 | 4.17 | 0.0344 | 0.1024 | 0.2046 | 0.0183 | 1.32 |
| 80 | 4.22 | 0.0315 | 0.0954 | 0.1911 | 0.0028 | 1.62 |
| 81 | 4.25 | 0.0356 | 0.1047 | 0.2091 | 0.0150 | 1.33 |
| 82 | 4.28 | 0.0362 | 0.1058 | 0.2111 | 0.0210 | 1.25 |
| 83 | 4.31 | 0.0260 | 0.0778 | 0.1556 | 0.0297 | 1.48 |
| 84 | 4.35 | 0.0239 | 0.0701 | 0.1400 | 0.0378 | 1.48 |
| 85 | 4.41 | 0.0412 | 0.1225 | 0.2448 | 0.0017 | 1.28 |
| 86 | 4.45 | 0.0391 | 0.1153 | 0.2304 | 0.0033 | 1.34 |
| 87 | 4.46 | 0.0279 | 0.0839 | 0.1678 | 0.0043 | 1.81 |
| 88 | 4.47 | 0.0242 | 0.0721 | 0.1442 | 0.0108 | 1.92 |
| 89 | 4.75 | 0.0418 | 0.1336 | 0.2690 | 0.0149 | 1.07 |
| 90 | 4.77 | 0.0298 | 0.0957 | 0.1929 | 0.0129 | 1.47 |
| 91 | 5.23 | 0.0443 | 0.1236 | 0.2455 | 0.0048 | 1.24 |
| 92 | 5.27 | 0.0175 | 0.0508 | 0.1014 | 0.0239 | 2.13 |
| 93 | 5.29 | 0.0156 | 0.0456 | 0.0910 | 0.0162 | 2.57 |
| 94 | 5.30 | 0.1349 | 0.3737 | 0.7413 | 0.0061 | 0.419 |
| 95 | 5.35 | 0.0180 | 0.0531 | 0.1061 | 0.0131 | 2.41 |
| 96 | 5.39 | 0.0774 | 0.2135 | 0.4234 | 0.0028 | 0.736 |
| 97 | 5.45 | 0.1114 | 0.3076 | 0.6100 | 0.0022 | 0.514 |
| 98 | 5.46 | 0.0961 | 0.2638 | 0.5228 | 0.0032 | 0.596 |
| 99 | 5.49 | 0.0578 | 0.1594 | 0.3160 | 0.0152 | 0.911 |
| 100 | 5.50 | 0.0158 | 0.0437 | 0.0867 | 0.0547 | 1.62 |
| 101 | 5.51 | 0.0498 | 0.1370 | 0.2715 | 0.0290 | 0.959 |
| 102 | 5.61 | 0.0676 | 0.1858 | 0.3683 | 0.0016 | 0.849 |
| 103 | 5.72 | 0.0524 | 0.1432 | 0.2836 | 0.0186 | 0.984 |
| 104 | 5.78 | 0.0840 | 0.2287 | 0.4529 | 0.0009 | 0.693 |
| 105 | 5.91 | 0.0219 | 0.0603 | 0.1196 | 0.0225 | 1.92 |
| 106 | 5.96 | 0.0155 | 0.0428 | 0.0849 | 0.0792 | 1.30 |
| 107 | 5.97 | 0.0169 | 0.0465 | 0.0922 | 0.0708 | 1.36 |
| 108 | 6.43 | 0.0424 | 0.1151 | 0.2278 | 0.0044 | 1.33 |

Over the whole mesh at 300 K, with the branches numbered by frequency and the means weighted by heat capacity:

| Branch | Mean THz | Heat capacity (kJ/(m³ K)) | Mean speed (km/s) | Mean width (THz) | Particle conductivity (mW/(m K)) |
| --- | --- | --- | --- | --- | --- |
| 1 | 0.61 | 11.6 | 1.034 | 0.0093 | 106.3 |
| 2 | 0.70 | 11.6 | 1.082 | 0.0113 | 90.6 |
| 3 | 0.78 | 11.6 | 1.165 | 0.0126 | 87.5 |
| 4 | 0.85 | 11.7 | 1.078 | 0.0146 | 69.9 |
| 5 | 0.92 | 11.7 | 0.977 | 0.0153 | 63.8 |
| 6 | 0.96 | 11.7 | 1.071 | 0.0187 | 66.1 |
| 7 | 1.04 | 11.7 | 1.006 | 0.0214 | 54.0 |
| 8 | 1.09 | 11.7 | 1.059 | 0.0200 | 62.4 |
| 9 | 1.15 | 11.6 | 0.847 | 0.0205 | 38.6 |
| 10 | 1.21 | 11.6 | 0.682 | 0.0186 | 24.1 |
| 11 | 1.27 | 11.6 | 0.692 | 0.0188 | 27.2 |
| 12 | 1.31 | 11.6 | 0.720 | 0.0192 | 31.3 |
| 13 | 1.34 | 11.6 | 0.832 | 0.0185 | 33.6 |
| 14 | 1.38 | 11.6 | 0.799 | 0.0182 | 38.8 |
| 15 | 1.41 | 11.6 | 0.611 | 0.0172 | 24.9 |
| 16 | 1.44 | 11.6 | 0.774 | 0.0176 | 31.6 |
| 17 | 1.50 | 11.6 | 0.826 | 0.0175 | 35.9 |
| 18 | 1.55 | 11.6 | 0.843 | 0.0202 | 27.7 |
| 19 | 1.64 | 11.6 | 0.984 | 0.0181 | 46.8 |
| 20 | 1.69 | 11.6 | 0.960 | 0.0218 | 33.4 |
| 21 | 1.73 | 11.6 | 0.941 | 0.0227 | 31.7 |
| 22 | 1.76 | 11.6 | 0.960 | 0.0226 | 33.0 |
| 23 | 1.80 | 11.6 | 0.734 | 0.0226 | 21.5 |
| 24 | 1.84 | 11.6 | 0.691 | 0.0241 | 19.9 |
| 25 | 1.88 | 11.6 | 0.532 | 0.0237 | 11.8 |
| 26 | 1.90 | 11.6 | 0.492 | 0.0246 | 10.4 |
| 27 | 1.93 | 11.6 | 0.462 | 0.0255 | 9.9 |
| 28 | 1.95 | 11.6 | 0.580 | 0.0261 | 13.3 |
| 29 | 1.99 | 11.6 | 0.494 | 0.0245 | 8.9 |
| 30 | 2.03 | 11.6 | 0.576 | 0.0272 | 10.7 |
| 31 | 2.06 | 11.6 | 0.674 | 0.0299 | 11.7 |
| 32 | 2.10 | 11.6 | 0.653 | 0.0338 | 9.6 |
| 33 | 2.13 | 11.6 | 0.448 | 0.0310 | 5.4 |
| 34 | 2.18 | 11.6 | 0.354 | 0.0351 | 2.9 |
| 35 | 2.21 | 11.6 | 0.341 | 0.0387 | 2.5 |
| 36 | 2.23 | 11.6 | 0.432 | 0.0430 | 4.0 |
| 37 | 2.25 | 11.6 | 0.317 | 0.0409 | 2.1 |
| 38 | 2.28 | 11.6 | 0.356 | 0.0420 | 2.5 |
| 39 | 2.30 | 11.6 | 0.385 | 0.0430 | 2.6 |
| 40 | 2.32 | 11.5 | 0.415 | 0.0418 | 3.1 |
| 41 | 2.34 | 11.5 | 0.355 | 0.0401 | 2.3 |
| 42 | 2.37 | 11.5 | 0.347 | 0.0426 | 2.1 |
| 43 | 2.39 | 11.5 | 0.278 | 0.0442 | 1.8 |
| 44 | 2.42 | 11.5 | 0.353 | 0.0448 | 2.4 |
| 45 | 2.44 | 11.5 | 0.341 | 0.0448 | 2.8 |
| 46 | 2.46 | 11.5 | 0.359 | 0.0475 | 3.0 |
| 47 | 2.49 | 11.5 | 0.243 | 0.0460 | 1.4 |
| 48 | 2.53 | 11.5 | 0.314 | 0.0475 | 2.1 |
| 49 | 2.56 | 11.5 | 0.314 | 0.0469 | 2.0 |
| 50 | 2.58 | 11.5 | 0.427 | 0.0452 | 3.9 |
| 51 | 2.64 | 11.5 | 0.522 | 0.0444 | 5.7 |
| 52 | 2.68 | 11.5 | 0.560 | 0.0475 | 7.1 |
| 53 | 2.71 | 11.5 | 0.583 | 0.0432 | 7.7 |
| 54 | 2.76 | 11.5 | 0.591 | 0.0429 | 8.6 |
| 55 | 2.89 | 11.5 | 0.261 | 0.0634 | 1.0 |
| 56 | 2.93 | 11.5 | 0.319 | 0.0554 | 2.4 |
| 57 | 2.98 | 11.5 | 0.358 | 0.0469 | 2.1 |
| 58 | 3.05 | 11.5 | 0.273 | 0.0394 | 1.7 |
| 59 | 3.07 | 11.4 | 0.276 | 0.0369 | 1.7 |
| 60 | 3.16 | 11.4 | 0.318 | 0.0367 | 2.2 |
| 61 | 3.37 | 11.4 | 0.183 | 0.0566 | 0.4 |
| 62 | 3.41 | 11.4 | 0.221 | 0.0567 | 0.6 |
| 63 | 3.44 | 11.4 | 0.226 | 0.0675 | 0.5 |
| 64 | 3.46 | 11.4 | 0.232 | 0.0680 | 0.5 |
| 65 | 3.48 | 11.4 | 0.249 | 0.0683 | 0.7 |
| 66 | 3.50 | 11.4 | 0.213 | 0.0646 | 0.5 |
| 67 | 3.54 | 11.4 | 0.219 | 0.0546 | 0.6 |
| 68 | 3.56 | 11.4 | 0.204 | 0.0504 | 0.6 |
| 69 | 3.62 | 11.4 | 0.317 | 0.0714 | 1.0 |
| 70 | 3.77 | 11.3 | 0.517 | 0.0921 | 1.9 |
| 71 | 3.87 | 11.3 | 0.328 | 0.0695 | 1.1 |
| 72 | 3.94 | 11.3 | 0.185 | 0.1191 | 0.3 |
| 73 | 3.98 | 11.3 | 0.154 | 0.1383 | 0.2 |
| 74 | 4.04 | 11.3 | 0.216 | 0.1107 | 0.3 |
| 75 | 4.10 | 11.3 | 0.136 | 0.1340 | 0.1 |
| 76 | 4.14 | 11.3 | 0.242 | 0.1299 | 0.4 |
| 77 | 4.17 | 11.3 | 0.135 | 0.1214 | 0.1 |
| 78 | 4.20 | 11.3 | 0.215 | 0.1260 | 0.4 |
| 79 | 4.25 | 11.2 | 0.305 | 0.1357 | 0.5 |
| 80 | 4.30 | 11.2 | 0.147 | 0.1178 | 0.2 |
| 81 | 4.33 | 11.2 | 0.333 | 0.1338 | 0.7 |
| 82 | 4.37 | 11.2 | 0.326 | 0.1122 | 1.0 |
| 83 | 4.43 | 11.2 | 0.450 | 0.1039 | 1.5 |
| 84 | 4.45 | 11.2 | 0.503 | 0.1008 | 2.0 |
| 85 | 4.55 | 11.2 | 0.448 | 0.1298 | 1.1 |
| 86 | 4.57 | 11.2 | 0.475 | 0.1405 | 1.1 |
| 87 | 4.69 | 11.1 | 0.596 | 0.1267 | 2.2 |
| 88 | 4.75 | 11.1 | 0.813 | 0.1437 | 3.9 |
| 89 | 4.86 | 11.1 | 0.541 | 0.1349 | 1.8 |
| 90 | 4.93 | 11.1 | 0.706 | 0.1665 | 3.0 |
| 91 | 5.03 | 11.1 | 0.598 | 0.1728 | 1.8 |
| 92 | 5.08 | 11.1 | 0.589 | 0.1893 | 1.4 |
| 93 | 5.11 | 11.1 | 0.513 | 0.1911 | 1.1 |
| 94 | 5.15 | 11.0 | 0.486 | 0.1837 | 1.0 |
| 95 | 5.19 | 11.0 | 0.424 | 0.1540 | 1.0 |
| 96 | 5.23 | 11.0 | 0.511 | 0.1755 | 1.1 |
| 97 | 5.27 | 11.0 | 0.436 | 0.1747 | 0.8 |
| 98 | 5.32 | 11.0 | 0.329 | 0.1363 | 0.6 |
| 99 | 5.36 | 11.0 | 0.296 | 0.1405 | 0.5 |
| 100 | 5.43 | 11.0 | 0.256 | 0.1757 | 0.3 |
| 101 | 5.49 | 11.0 | 0.195 | 0.1079 | 0.3 |
| 102 | 5.52 | 11.0 | 0.183 | 0.1187 | 0.2 |
| 103 | 5.65 | 10.9 | 0.302 | 0.1054 | 0.7 |
| 104 | 5.68 | 10.9 | 0.270 | 0.0966 | 0.6 |
| 105 | 5.84 | 10.9 | 0.366 | 0.0541 | 1.6 |
| 106 | 5.95 | 10.8 | 0.287 | 0.0920 | 0.7 |
| 107 | 6.04 | 10.8 | 0.389 | 0.1105 | 1.0 |
| 108 | 6.24 | 10.8 | 0.535 | 0.1218 | 1.5 |

The heat capacity comes to 1.23 MJ/(m³ K), and the last column to 1.32 W/(m K). The mean mode moves at 0.49 km/s and has a width of 0.069 THz, against a mean spacing between branches of 6.44/108 = 0.060 THz. Weighted by the particle conductivity, the median speed is 1.28 km/s, the median lifetime 9.9 ps and the median mean free path 14 nm.

#### The conductivity

Conductivities are in W/(m K). x, y and z are the Cartesian axes in which the conventional cell's unit vectors are a = (1.000, 0.000, 0.000), b = (0.000, 1.000, 0.000), c = (−0.060, 0.000, 0.998).

| T (K) | xx | yy | zz | yz | xz | xy | Mean as particles | Mean between branches | Mean in total | Width ÷ frequency, capped at 100%, mean by heat capacity |
| --- | --- | --- | --- | --- | --- | --- | --- | --- | --- | --- |
| 50 | 12.226 | 16.865 | 1.169 | 0.000 | −0.032 | 0.000 | 9.966 | 0.121 | 10.087 | 0.2% |
| 100 | 5.328 | 7.455 | 0.516 | 0.000 | −0.012 | 0.000 | 4.217 | 0.215 | 4.433 | 0.6% |
| 150 | 3.548 | 4.951 | 0.342 | 0.000 | −0.007 | 0.000 | 2.704 | 0.243 | 2.947 | 0.9% |
| 200 | 2.717 | 3.771 | 0.262 | 0.000 | −0.005 | 0.000 | 2.001 | 0.250 | 2.250 | 1.3% |
| 300 | 1.904 | 2.611 | 0.187 | 0.000 | −0.003 | 0.000 | 1.321 | 0.246 | 1.567 | 1.9% |
| 400 | 1.498 | 2.028 | 0.151 | 0.000 | −0.002 | 0.000 | 0.988 | 0.237 | 1.226 | 2.5% |
| 500 | 1.251 | 1.674 | 0.131 | 0.000 | −0.002 | 0.000 | 0.790 | 0.229 | 1.019 | 3.2% |
| 600 | 1.084 | 1.435 | 0.119 | 0.000 | −0.001 | 0.000 | 0.658 | 0.221 | 0.879 | 3.8% |
| 750 | 0.915 | 1.192 | 0.108 | 0.000 | −0.001 | 0.000 | 0.526 | 0.212 | 0.738 | 4.8% |
| 900 | 0.799 | 1.028 | 0.101 | 0.000 | −0.001 | 0.000 | 0.438 | 0.204 | 0.643 | 5.7% |

At 300 K the principal values are 0.187, 1.90 and 2.61, and the terms between branches give 16% of the mean. From 300 to 600 K the mean goes as T to the power −0.83, where particles with a classical heat capacity would give −1. The value at 50 K hangs on few modes, and is the least sure.

With the heat capacity C, the mean conductivity gives the diffusivity κ/C, which sets how fast a change of temperature spreads, and the effusivity √(κC), which sets how much heat a surface takes up.

| T (K) | κ (W/(m K)) | C (MJ/(m³ K)) | Diffusivity (mm²/s) | Effusivity (W √s/(m² K)) |
| --- | --- | --- | --- | --- |
| 100 | 4.43 | 1.03 | 4.32 | 2130 |
| 300 | 1.57 | 1.23 | 1.27 | 1390 |
| 600 | 0.879 | 1.25 | 0.702 | 1050 |

#### Which phonons carry it

| Frequency (THz) | Particle conductivity at 300 K (mW/(m K)) |
| --- | --- |
| 0.00 to 0.32 | 65.6 |
| 0.32 to 0.64 | 184.8 |
| 0.64 to 0.97 | 276.8 |
| 0.97 to 1.29 | 164.7 |
| 1.29 to 1.61 | 225.2 |
| 1.61 to 1.93 | 210.5 |
| 1.93 to 2.25 | 76.1 |
| 2.25 to 2.58 | 27.7 |
| 2.58 to 2.90 | 34.0 |
| 2.90 to 3.22 | 10.4 |
| 3.22 to 3.54 | 3.8 |
| 3.54 to 3.86 | 3.9 |
| 3.86 to 4.19 | 2.4 |
| 4.19 to 4.51 | 6.1 |
| 4.51 to 4.83 | 8.9 |
| 4.83 to 5.15 | 9.0 |
| 5.15 to 5.47 | 5.1 |
| 5.47 to 5.80 | 1.8 |
| 5.80 to 6.12 | 3.4 |
| 6.12 to 6.44 | 1.4 |

| Mean free path up to (nm) | Share of the particle conductivity |
| --- | --- |
| 0.48 | 0.5% |
| 0.96 | 2.3% |
| 1.9 | 5.4% |
| 3.9 | 11.6% |
| 7.7 | 24.7% |
| 15 | 56.6% |
| 31 | 84.5% |
| 62 | 94.9% |
| 124 | 99.3% |

Walls a distance L apart add a rate of about v/L to each mode. This is the mean conductivity with them, taking the terms between branches as unchanged, beside that of an isotopically pure crystal.

| T (K) | Large crystal | L = 10 nm | L = 30 nm | L = 100 nm | L = 1,000 nm | No isotopes |
| --- | --- | --- | --- | --- | --- | --- |
| 100 | 4.43 | 1.13 | 1.95 | 3.00 | 4.18 | 4.47 |
| 300 | 1.57 | 0.833 | 1.13 | 1.37 | 1.54 | 1.57 |
| 600 | 0.879 | 0.611 | 0.741 | 0.825 | 0.873 | 0.881 |

#### Convergence

At 300 K, as means over directions in W/(m K):

| Run | Wave vectors | Range of the constants (Å) | As particles | Between branches | Total |
| --- | --- | --- | --- | --- | --- |
| Main | 168 | 6.60 | 1.321 | 0.246 | 1.567 |
| Coarser mesh | 60 | 6.60 | 1.219 | 0.272 | 1.491 |
| Coarser mesh and shorter range | 60 | 5.31 | 1.142 | 0.268 | 1.410 |

The bar below also uses the test against r²SCAN+rVV10 that was made for the thermal expansion, in which the potential's harmonic forces were 0.96 times DFT's, and its anharmonic ones 1.04 times.

The runs' differences give an error bar on the mean at 300 K. Where the finer mesh gives more, what a mesh misses is taken to go as its spacing. The particle part goes as the harmonic constants to the power 3.5, over the square of the cubic ones, and the coherence roughly as the root of the harmonic ones. Scaling each set to match DFT's forces gives the last two rows.

| Source | Arithmetic | Change (W/(m K)) |
| --- | --- | --- |
| Mesh, carried on to an endless one | (1.567 − 1.491)/(∛(168/60) − 1) | 0.186 |
| Range of the constants | 1.410 − 1.491 | −0.081 |
| The potential against DFT, in the particle part | 1.321 × (1.04²/0.96^3.5 − 1) | 0.327 |
| The potential against DFT, in the coherence | 0.246 × (1/√0.96 − 1) | 0.005 |

The root of the sum of their squares is 0.385 W/(m K).

A finite mesh misses the longest sound waves, and relaxation times treat collisions that keep the crystal momentum as if they resisted the flow. Both tend to make the value too low, and leaving out four-phonon scattering and defects makes it too high.

### The polymorph's values

| T (K) | Mean over directions (W/(m K)) | Share from coherence between branches | Spread among orderings |
| --- | --- | --- | --- |
| 100 | 4.54 | 5% | 0.057 |
| 200 | 2.29 | 11% | 0.025 |
| 300 | 1.59 | 15% | 0.014 |
| 600 | 0.886 | 24% | 0.0039 |
| 900 | 0.646 | 31% | 0.0016 |

At 300 K the mean is 1.6 ± 0.4 W/(m K). That bar is the mean's alone, and covers the mesh and the range of the third-order constants, and the potential's difference from DFT. It doesn't cover the harmonic supercell's size, four-phonon scattering, the shift of frequencies with temperature or defects, which may matter more.

At 300 K ordering F3-15 conducts 2.25, 2.09 and 0.186 W/(m K) along its conventional axes a, b and c. Half of its particle part comes from mean free paths under 14 nm, and grains of 30 nm would bring the average over the orderings down to 1.14 W/(m K).

The error bar is the weighted mean of the orderings' own, which are 0.351 for ordering F3-15 and 0.385 for ordering F3-7. The cell of ordering F3-15 nearly repeats one of 18 atoms. In such a cell this method tends to give too low a conductivity and too high a share from coherence, which the bar doesn't cover. The cell of ordering F3-7 nearly repeats one of 18 atoms. In such a cell this method tends to give too low a conductivity and too high a share from coherence, which the bar doesn't cover. The potential has no spins, so magnetic order, its heat capacity and its coupling to the lattice are left out. In ordering F3-15 43% of the rms force at 600 K isn't harmonic, so its values at that temperature and above are rough. In ordering F3-7 43% of the rms force at 600 K isn't harmonic, so its values at that temperature and above are rough. No separate long-range electric term is added to the phonons, so the splitting of longitudinal from transverse optical modes is missing at Γ and rough near it. The values are for a perfect crystal, and assume that the phase survives at each temperature.



## Inelastic neutron scattering of polymorph F3

The phonons here are calculated in the learned interatomic potential that was used for the structure search.

A neutron that creates a phonon loses that phonon's energy, so the scattering at each momentum transfer Q maps the spectrum. For one mode of angular frequency ω and eigenvector e, the strength is |Σ b·exp(−Q·U·Q/2)·(Q·e)/√m|²·(n + 1)·ħ/(2ω). Σ runs over the primitive cell's N atoms, b is the natural element's coherent scattering length in pymatgen's table, U the atom's mean square displacement, m its mass and n the mode's occupation. The dynamical matrix is taken at Q with the atoms' positions in its phases, so e already holds the phase factor through which the atoms interfere. S(Q, E) is the sum of the strengths in an energy bin, averaged over the directions of Q, and divided by N and by the bin's width. Modes under 0.1 THz are left out.

Polymorph F3 is an ensemble of orderings. This covers ordering F3-15 (P1, 36 atoms) and ordering F3-7 (Cm, 36 atoms), which stand for 76% and 23% of its weight at 300 K, each for itself and for any uncalculated orderings that are assigned to it.

### Ordering F3-15

The phonons are the learned potential's, from a supercell of 1188 atoms. In each of 40 shells of Q, 0.25 1/Å thick, 100 vectors were drawn at random. The table gives S(Q, E) in thousandths of fm² per meV and atom, averaged over ranges of Q in 1/Å. Empty rows are skipped. Below the optical modes the scattering comes from few of the vectors, and is the least sure. Warming fills the low modes, but its thermal factor also weakens every one-phonon line, so the warm spectrum can lie under the cold one at high energies.

| Energy (meV) | 20 K, Q 0 to 2 | 20 K, Q 2 to 4 | 20 K, Q 4 to 6 | 20 K, Q 6 to 8 | 20 K, Q 8 to 10 | 300 K, Q 2 to 10 |
| --- | --- | --- | --- | --- | --- | --- |
| 0.0 to 0.7 | 1.1 | 14.8 | 43.5 | 48.2 | 215.0 | 368.2 |
| 0.7 to 1.4 | 6.8 | 66.9 | 121.7 | 152.8 | 339.8 | 849.1 |
| 1.4 to 2.1 | 7.0 | 34.3 | 121.8 | 197.2 | 337.5 | 685.5 |
| 2.1 to 2.8 | 6.2 | 52.4 | 149.7 | 277.4 | 413.2 | 790.2 |
| 2.8 to 3.5 | 6.2 | 59.0 | 127.6 | 248.2 | 412.7 | 618.6 |
| 3.5 to 4.1 | 5.8 | 71.4 | 152.7 | 295.6 | 486.0 | 659.9 |
| 4.1 to 4.8 | 6.1 | 62.9 | 164.8 | 266.6 | 401.3 | 525.9 |
| 4.8 to 5.5 | 6.3 | 77.9 | 195.1 | 366.8 | 537.9 | 596.6 |
| 5.5 to 6.2 | 4.9 | 63.4 | 159.1 | 296.5 | 398.7 | 446.2 |
| 6.2 to 6.9 | 3.4 | 48.8 | 124.1 | 218.0 | 320.1 | 337.5 |
| 6.9 to 7.6 | 4.1 | 54.5 | 138.6 | 240.2 | 415.2 | 358.3 |
| 7.6 to 8.3 | 4.4 | 69.5 | 179.3 | 341.6 | 490.2 | 422.9 |
| 8.3 to 9.0 | 4.0 | 62.8 | 152.9 | 279.9 | 360.3 | 341.1 |
| 9.0 to 9.7 | 5.4 | 59.0 | 154.4 | 282.4 | 391.6 | 338.0 |
| 9.7 to 10.4 | 4.7 | 56.0 | 139.5 | 240.1 | 353.5 | 288.4 |
| 10.4 to 11.1 | 3.5 | 38.6 | 105.5 | 190.3 | 265.5 | 212.0 |
| 11.1 to 11.8 | 0.9 | 14.7 | 36.2 | 73.6 | 91.2 | 75.0 |
| 11.8 to 12.4 | 2.2 | 30.4 | 87.8 | 151.4 | 234.1 | 158.7 |
| 12.4 to 13.1 | 1.4 | 19.7 | 54.5 | 102.6 | 156.6 | 99.5 |
| 13.8 to 14.5 | 3.6 | 22.4 | 66.2 | 122.4 | 186.6 | 110.3 |
| 14.5 to 15.2 | 1.8 | 12.3 | 33.1 | 56.2 | 91.3 | 47.5 |
| 15.2 to 15.9 | 0.6 | 3.8 | 10.8 | 17.5 | 27.4 | 11.6 |
| 15.9 to 16.6 | 5.7 | 33.1 | 81.0 | 158.2 | 225.8 | 117.0 |
| 16.6 to 17.3 | 13.7 | 73.4 | 189.3 | 363.0 | 553.4 | 281.3 |
| 17.3 to 18.0 | 15.1 | 78.8 | 202.1 | 380.3 | 570.5 | 303.4 |
| 18.0 to 18.7 | 10.9 | 64.2 | 159.5 | 295.6 | 437.1 | 231.2 |
| 18.7 to 19.4 | 6.7 | 42.0 | 97.1 | 159.5 | 263.8 | 132.0 |
| 19.4 to 20.1 | 5.2 | 30.1 | 80.7 | 131.1 | 223.4 | 101.8 |
| 20.1 to 20.7 | 5.9 | 27.4 | 77.6 | 150.0 | 223.0 | 105.7 |
| 20.7 to 21.4 | 7.3 | 38.9 | 108.8 | 209.9 | 324.8 | 144.9 |
| 21.4 to 22.1 | 9.4 | 52.0 | 141.8 | 239.9 | 364.7 | 163.8 |
| 22.1 to 22.8 | 5.0 | 26.8 | 72.6 | 125.8 | 198.4 | 81.1 |
| 22.8 to 23.5 | 2.8 | 14.0 | 35.4 | 61.0 | 102.5 | 36.8 |
| 23.5 to 24.2 | 1.4 | 5.1 | 16.0 | 28.8 | 41.2 | 13.3 |
| 24.2 to 24.9 | 1.6 | 7.9 | 19.8 | 43.0 | 60.6 | 17.3 |
| 24.9 to 25.6 | 0.7 | 3.7 | 9.1 | 18.3 | 25.6 | 7.5 |
| 25.6 to 26.3 | 0.3 | 1.9 | 6.1 | 10.6 | 13.5 | 4.2 |
| 26.3 to 27.0 | 0.1 | 0.7 | 1.5 | 3.4 | 6.0 | 1.4 |

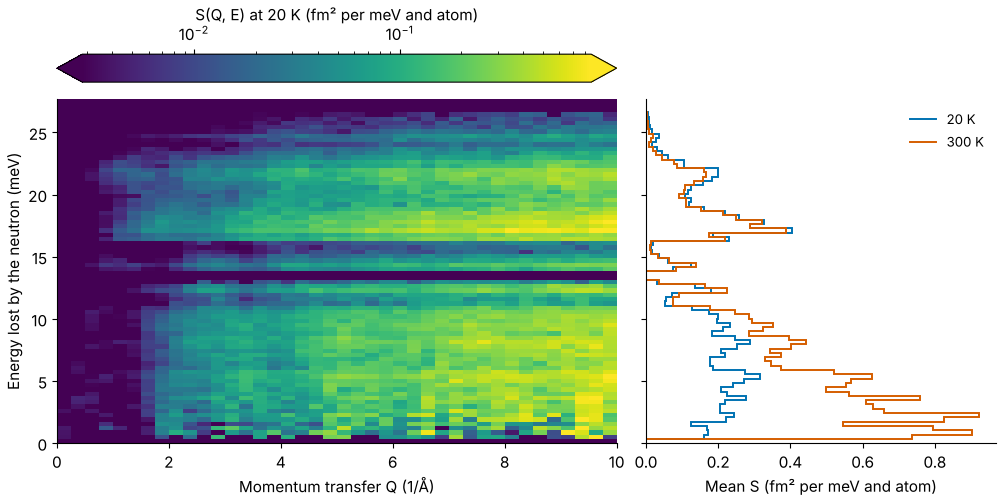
The coherent one-phonon scattering by a powder of ordering F3-15 at 20 K (left, on a logarithmic scale), and its mean over Q from 2 to 10 1/Å at two temperatures (right). The speckle comes from sampling 100 vectors in each shell of Q.

These are the peaks of the mean spectrum at 20 K. A peak is a bin, 0.35 meV wide, that stands over three combined standard errors above the dip between it and any higher one. The search starts after the first bin that lies wholly above 0.1 THz, and at most the ten highest are listed.

| Energy (meV) | THz | S (fm² per meV and atom) | Standard error of S over ten batches of directions |
| --- | --- | --- | --- |
| 3.6 | 0.88 | 0.2780 | ±0.0195 |
| 5.4 | 1.30 | 0.3167 | ±0.0110 |
| 8.1 | 1.96 | 0.2873 | ±0.0118 |
| 9.5 | 2.30 | 0.2314 | ±0.0061 |
| 12.3 | 2.97 | 0.1809 | ±0.0070 |
| 14.3 | 3.47 | 0.1244 | ±0.0025 |
| 16.4 | 3.97 | 0.2286 | ±0.0076 |
| 17.1 | 4.14 | 0.4044 | ±0.0064 |
| 17.8 | 4.31 | 0.3280 | ±0.0091 |
| 21.6 | 5.22 | 0.2001 | ±0.0046 |

### Ordering F3-7

The phonons are the learned potential's, from a supercell of 1332 atoms. In each of 40 shells of Q, 0.25 1/Å thick, 100 vectors were drawn at random. The table gives S(Q, E) in thousandths of fm² per meV and atom, averaged over ranges of Q in 1/Å. Empty rows are skipped. Below the optical modes the scattering comes from few of the vectors, and is the least sure. Warming fills the low modes, but its thermal factor also weakens every one-phonon line, so the warm spectrum can lie under the cold one at high energies.

| Energy (meV) | 20 K, Q 0 to 2 | 20 K, Q 2 to 4 | 20 K, Q 4 to 6 | 20 K, Q 6 to 8 | 20 K, Q 8 to 10 | 300 K, Q 2 to 10 |
| --- | --- | --- | --- | --- | --- | --- |
| 0.0 to 0.7 | 4.5 | 13.2 | 27.9 | 213.7 | 177.7 | 631.7 |
| 0.7 to 1.4 | 6.0 | 75.0 | 95.2 | 253.9 | 214.5 | 845.8 |
| 1.4 to 2.1 | 3.7 | 42.7 | 105.3 | 243.0 | 265.3 | 685.2 |
| 2.1 to 2.8 | 5.5 | 49.5 | 145.3 | 204.8 | 411.3 | 699.9 |
| 2.8 to 3.5 | 6.0 | 52.4 | 134.9 | 251.3 | 383.9 | 611.5 |
| 3.5 to 4.2 | 5.5 | 65.4 | 174.5 | 307.1 | 440.3 | 654.4 |
| 4.2 to 4.8 | 5.4 | 57.7 | 148.1 | 288.7 | 364.0 | 493.4 |
| 4.8 to 5.5 | 7.1 | 81.4 | 185.0 | 358.8 | 560.2 | 598.2 |
| 5.5 to 6.2 | 5.1 | 73.0 | 144.2 | 286.8 | 393.8 | 435.8 |
| 6.2 to 6.9 | 3.4 | 63.2 | 119.8 | 254.0 | 362.4 | 375.8 |
| 6.9 to 7.6 | 3.6 | 63.7 | 138.3 | 250.9 | 393.2 | 362.7 |
| 7.6 to 8.3 | 4.7 | 72.8 | 186.4 | 321.2 | 532.8 | 429.6 |
| 8.3 to 9.0 | 3.8 | 53.7 | 137.9 | 247.2 | 393.1 | 324.2 |
| 9.0 to 9.7 | 6.0 | 62.6 | 161.1 | 287.7 | 447.6 | 357.4 |
| 9.7 to 10.4 | 5.2 | 55.2 | 147.6 | 266.3 | 394.4 | 312.4 |
| 10.4 to 11.1 | 3.0 | 34.0 | 100.3 | 171.0 | 271.6 | 201.2 |
| 11.1 to 11.8 | 0.9 | 12.9 | 39.0 | 60.2 | 107.4 | 73.8 |
| 11.8 to 12.5 | 2.3 | 29.7 | 81.1 | 160.6 | 243.8 | 159.9 |
| 12.5 to 13.2 | 1.2 | 16.1 | 41.8 | 85.2 | 118.4 | 81.5 |
| 13.2 to 13.8 | 0.5 | 5.2 | 13.6 | 24.3 | 36.8 | 23.2 |
| 13.8 to 14.5 | 3.3 | 19.8 | 61.4 | 108.0 | 160.5 | 97.2 |
| 14.5 to 15.2 | 1.9 | 13.7 | 37.3 | 64.3 | 94.4 | 52.9 |
| 15.2 to 15.9 | 0.5 | 3.5 | 10.7 | 20.2 | 28.7 | 12.1 |
| 15.9 to 16.6 | 5.9 | 36.0 | 83.6 | 167.4 | 256.3 | 128.3 |
| 16.6 to 17.3 | 12.5 | 66.6 | 180.4 | 322.7 | 475.7 | 251.4 |
| 17.3 to 18.0 | 15.7 | 90.1 | 212.2 | 437.8 | 622.6 | 333.5 |
| 18.0 to 18.7 | 11.8 | 58.3 | 151.7 | 288.8 | 440.8 | 225.8 |
| 18.7 to 19.4 | 7.3 | 37.9 | 102.1 | 165.6 | 261.4 | 133.6 |
| 19.4 to 20.1 | 6.2 | 31.3 | 85.0 | 143.4 | 227.8 | 109.7 |
| 20.1 to 20.8 | 5.3 | 32.0 | 90.6 | 164.0 | 246.6 | 117.6 |
| 20.8 to 21.5 | 7.4 | 43.5 | 124.9 | 210.0 | 333.5 | 153.8 |
| 21.5 to 22.2 | 8.1 | 37.5 | 108.2 | 186.1 | 274.7 | 122.3 |
| 22.2 to 22.8 | 5.5 | 28.5 | 77.6 | 126.9 | 190.9 | 82.0 |
| 22.8 to 23.5 | 2.5 | 12.2 | 34.7 | 64.3 | 89.4 | 34.7 |
| 23.5 to 24.2 | 1.3 | 6.7 | 16.0 | 30.0 | 43.8 | 14.5 |
| 24.2 to 24.9 | 1.6 | 7.5 | 21.6 | 37.7 | 59.5 | 16.7 |
| 24.9 to 25.6 | 0.6 | 3.6 | 9.3 | 18.9 | 26.0 | 7.6 |
| 25.6 to 26.3 | 0.3 | 2.2 | 5.3 | 9.4 | 12.9 | 4.0 |
| 26.3 to 27.0 | 0.1 | 0.8 | 1.6 | 3.3 | 5.6 | 1.4 |

These are the peaks of the mean spectrum at 20 K. A peak is a bin, 0.35 meV wide, that stands over three combined standard errors above the dip between it and any higher one. The search starts after the first bin that lies wholly above 0.1 THz, and at most the ten highest are listed.

| Energy (meV) | THz | S (fm² per meV and atom) | Standard error of S over ten batches of directions |
| --- | --- | --- | --- |
| 3.6 | 0.88 | 0.2667 | ±0.0202 |
| 5.4 | 1.30 | 0.3152 | ±0.0089 |
| 8.1 | 1.97 | 0.2902 | ±0.0101 |
| 9.5 | 2.30 | 0.2584 | ±0.0079 |
| 10.2 | 2.47 | 0.2359 | ±0.0045 |
| 11.9 | 2.89 | 0.1506 | ±0.0043 |
| 14.4 | 3.47 | 0.0977 | ±0.0010 |
| 17.1 | 4.14 | 0.3307 | ±0.0074 |
| 17.8 | 4.31 | 0.3793 | ±0.0087 |
| 20.9 | 5.06 | 0.1821 | ±0.0082 |

### Limits

As a test, six supercells were drawn from the harmonic phonons' own distribution of displacements, with zero-point motion. This is the rms force that the harmonic constants miss in them, as a share of the whole, at the first of 100, 300 and 600 K where it passes 40%. The test's supercell is smaller than the phonons', and has harmonic constants of its own. A large share need not shift an element's mean frequency much.

| T (K) | All atoms of ordering F3-15 | Fe | Ni | Zn | I |
| --- | --- | --- | --- | --- | --- |
| 600 | 43% | 42% | 52% | 41% | 42% |

| T (K) | All atoms of ordering F3-7 | Fe | Ni | Zn | I |
| --- | --- | --- | --- | --- | --- |
| 600 | 43% | 50% | 49% | 40% | 41% |

The bars cover the sampling alone. Incoherent scattering, absorption, scattering by several phonons and the modes' widths are left out, as is which Q and E an instrument can reach. In ordering F3-15 43% of the rms force at 600 K isn't harmonic, so its values at that temperature and above are rough. In ordering F3-7 43% of the rms force at 600 K isn't harmonic, so its values at that temperature and above are rough. No separate long-range electric term is added to the phonons, so the splitting of longitudinal from transverse optical modes is missing at Γ and rough near it. The potential has no spins, and magnetic scattering is left out.

## Powder patterns and thermal motion of polymorph F3

DFT here is VASP in r²SCAN+rVV10.

The phonons here are calculated in the learned interatomic potential that was used for the structure search.

A powder pattern is how a laboratory would recognise the phase. The lines' places follow from the cell by Bragg's law, λ = 2d sin θ, and their strengths from the structure factor F = Σ f·exp(−2π² g·U·g)·exp(2πi g·r), summed over the atoms. Here g is the reciprocal vector of length 1/d, r an atom's place, U its tensor of mean square displacements, and f its scattering strength. For X-rays f starts at the atomic number and falls with sin θ/λ, and for neutrons it's a fixed length, which doesn't grow with the atomic number. Both come from standard tables for neutral, natural atoms. The wavelength is set to λ = 1.5406 Å (copper Kα₁) throughout.

Polymorph F3 is an ensemble of orderings. Patterns were simulated for ordering F3-15 (P1, 36 atoms) and ordering F3-7 (Cm, 36 atoms), which stand for 76% and 23% of its weight at 300 K, each for itself and for any uncalculated orderings that are assigned to it. The drawn pattern is their sum with those weights. Each is a periodic ordering, so disorder within a crystal isn't included.

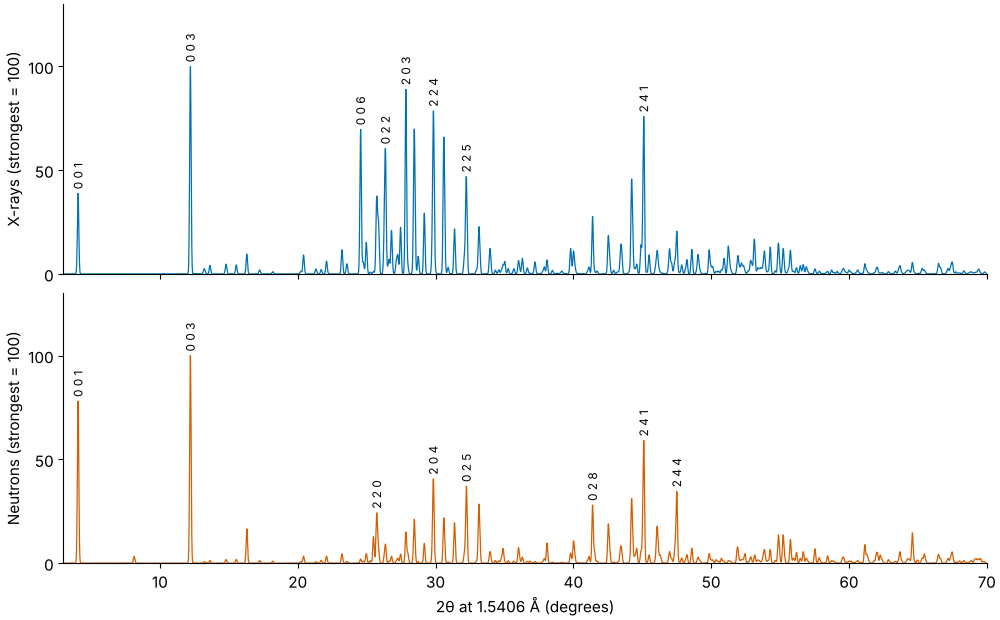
The calculated powder pattern of ordering F3-15 and ordering F3-7, added by their weights as separate crystallites, for X-rays (top) and neutrons (bottom). Lines are given a full width of 0.12°, and some strong peaks are labelled, in the conventional cell of ordering F3-15, by the reflection that adds the most at their top.

### Ordering F3-15

DFT's static cell, in P1, has a = 8.002, b = 8.003 and c = 21.516 Å, with α = 87.4°, β = 87.4° and γ = 61.2°. The thermal strain comes from the learned potential's phonons in twelve strained cells. To first order it is the elastic compliance times Σ E·γ/V, where E is a mode's energy with its zero-point part, γ its Grüneisen tensor and V the volume. At 300 K that gives 0.49%, 0.50% and 1.14% along a, b and c. The cell then has a = 8.041, b = 8.043 and c = 21.762 Å, with α = 87.4°, β = 87.4° and γ = 61.2°, which is 2.2% larger in volume. The fractional coordinates are left as DFT's.

#### Thermal motion

An atom of mass m has U = Σ E·e·e*/(m·ω²), averaged over the mesh's wave vectors and summed over the branches, where E is a mode's energy with its zero-point part and e the atom's part of its eigenvector. These come from the learned potential's harmonic phonons, on a mesh of 12×12×4. A finite mesh misses a little of the longest waves' motion. At 300 K the distinct sites have the following, in Å², with B = 8π²U for the mean.

| Element and Wyckoff letter | x | y | z | Least U | Middle | Greatest | Mean U | B |
| --- | --- | --- | --- | --- | --- | --- | --- | --- |
| Fe a | 0.4394 | 0.9367 | 0.1493 | 0.0140 | 0.0148 | 0.0260 | 0.0183 | 1.44 |
| Fe a | 0.1329 | 0.6321 | 0.8391 | 0.0140 | 0.0149 | 0.0261 | 0.0183 | 1.45 |
| Fe a | 0.9384 | 0.9376 | 0.1490 | 0.0139 | 0.0148 | 0.0254 | 0.0180 | 1.42 |
| Fe a | 0.6331 | 0.6327 | 0.8393 | 0.0139 | 0.0148 | 0.0254 | 0.0180 | 1.42 |
| Ni a | 0.6334 | 0.1324 | 0.8390 | 0.0127 | 0.0131 | 0.0206 | 0.0155 | 1.22 |
| Ni a | 0.4391 | 0.4368 | 0.1490 | 0.0125 | 0.0134 | 0.0201 | 0.0154 | 1.21 |
| Ni a | 0.1332 | 0.1321 | 0.8393 | 0.0124 | 0.0135 | 0.0200 | 0.0153 | 1.21 |
| Ni a | 0.9393 | 0.4371 | 0.1494 | 0.0128 | 0.0131 | 0.0206 | 0.0155 | 1.23 |
| Zn a | 0.7393 | 0.7349 | 0.4432 | 0.0200 | 0.0225 | 0.0308 | 0.0244 | 1.93 |
| Zn a | 0.4799 | 0.4775 | 0.5446 | 0.0200 | 0.0224 | 0.0308 | 0.0244 | 1.93 |
| Zn a | 0.2392 | 0.2354 | 0.4434 | 0.0200 | 0.0224 | 0.0303 | 0.0242 | 1.91 |
| Zn a | 0.9799 | 0.9776 | 0.5443 | 0.0199 | 0.0224 | 0.0302 | 0.0242 | 1.91 |
| I a | 0.2626 | 0.2703 | 0.2203 | 0.0136 | 0.0142 | 0.0183 | 0.0154 | 1.21 |
| I a | 0.6077 | 0.1161 | 0.0752 | 0.0134 | 0.0143 | 0.0184 | 0.0154 | 1.21 |
| I a | 0.4280 | 0.9248 | 0.3794 | 0.0173 | 0.0220 | 0.0356 | 0.0250 | 1.97 |
| I a | 0.2983 | 0.2875 | 0.9104 | 0.0137 | 0.0142 | 0.0185 | 0.0155 | 1.22 |
| I a | 0.4668 | 0.9766 | 0.7674 | 0.0138 | 0.0148 | 0.0195 | 0.0160 | 1.27 |
| I a | 0.4770 | 0.4658 | 0.7664 | 0.0137 | 0.0143 | 0.0190 | 0.0157 | 1.24 |
| I a | 0.1073 | 0.1164 | 0.0762 | 0.0133 | 0.0144 | 0.0192 | 0.0156 | 1.24 |
| I a | 0.6578 | 0.1548 | 0.6079 | 0.0172 | 0.0221 | 0.0339 | 0.0244 | 1.93 |
| I a | 0.6674 | 0.6645 | 0.5572 | 0.0195 | 0.0286 | 0.0289 | 0.0256 | 2.02 |
| I a | 0.4279 | 0.4252 | 0.4305 | 0.0195 | 0.0287 | 0.0288 | 0.0257 | 2.03 |
| I a | 0.2902 | 0.7984 | 0.9134 | 0.0137 | 0.0146 | 0.0188 | 0.0157 | 1.24 |
| I a | 0.2694 | 0.7577 | 0.2235 | 0.0136 | 0.0153 | 0.0205 | 0.0165 | 1.30 |
| I a | 0.7712 | 0.7583 | 0.2220 | 0.0138 | 0.0143 | 0.0191 | 0.0157 | 1.24 |
| I a | 0.1163 | 0.6040 | 0.0776 | 0.0135 | 0.0140 | 0.0180 | 0.0152 | 1.20 |
| I a | 0.9271 | 0.4227 | 0.3800 | 0.0173 | 0.0221 | 0.0339 | 0.0244 | 1.93 |
| I a | 0.7895 | 0.7991 | 0.9125 | 0.0136 | 0.0146 | 0.0196 | 0.0160 | 1.26 |
| I a | 0.9754 | 0.4652 | 0.7647 | 0.0136 | 0.0154 | 0.0203 | 0.0164 | 1.30 |
| I a | 0.9687 | 0.9769 | 0.7681 | 0.0136 | 0.0142 | 0.0184 | 0.0154 | 1.21 |
| I a | 0.6161 | 0.6039 | 0.0778 | 0.0135 | 0.0141 | 0.0189 | 0.0155 | 1.22 |
| I a | 0.1584 | 0.6565 | 0.6085 | 0.0173 | 0.0219 | 0.0356 | 0.0249 | 1.97 |
| I a | 0.1673 | 0.1646 | 0.5574 | 0.0195 | 0.0283 | 0.0288 | 0.0255 | 2.01 |
| I a | 0.9287 | 0.9242 | 0.4303 | 0.0195 | 0.0282 | 0.0287 | 0.0255 | 2.01 |
| I a | 0.7988 | 0.2873 | 0.9105 | 0.0137 | 0.0141 | 0.0177 | 0.0152 | 1.20 |
| I a | 0.7606 | 0.2696 | 0.2211 | 0.0138 | 0.0148 | 0.0195 | 0.0161 | 1.27 |

| T (K) | Mean U of Fe | Mean U of Ni | Mean U of Zn | Mean U of I |
| --- | --- | --- | --- | --- |
| 0 | 0.0028 | 0.0025 | 0.0028 | 0.0020 |
| 100 | 0.0067 | 0.0057 | 0.0086 | 0.0066 |
| 200 | 0.0123 | 0.0105 | 0.0164 | 0.0126 |
| 300 | 0.0182 | 0.0154 | 0.0243 | 0.0188 |
| 400 | 0.0241 | 0.0204 | 0.0323 | 0.0251 |
| 600 | 0.0360 | 0.0305 | 0.0483 | 0.0375 |
| 900 | 0.0538 | 0.0457 | 0.0723 | 0.0562 |

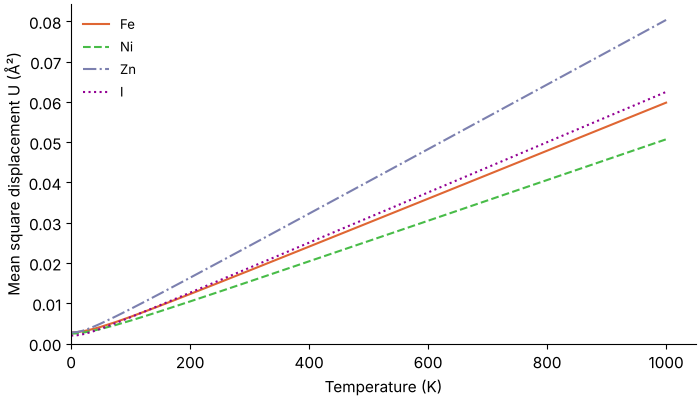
The harmonic mean square displacement along one direction in ordering F3-15, averaged over directions and over each element's atoms. What remains at 0 K is zero-point motion.

#### The strongest X-ray line, worked through

For 0 0 3, d = 7.2439 Å, so 2θ = 12.21° and sin θ/λ = 0.0690 per Å. Each element's sum is over its atoms in the calculated cell of 36, and holds their phases and thermal factors.

| Element | f (electrons) | Sum, real part | Imaginary part |
| --- | --- | --- | --- |
| Fe | 24.76 | −3.842 | 0.424 |
| Ni | 26.85 | −3.851 | 0.424 |
| Zn | 28.92 | −2.274 | 0.264 |
| I | 51.00 | −2.395 | 0.262 |

Adding f times each sum gives |F| = 388.8 electrons. The line's strength is |F|² times the number of equivalent reflections, 2, times the Lorentz and polarisation factor (1 + cos²2θ)/(sin²θ·cos θ) = 173.9. Neutrons have the same form without the factor 1 + cos²2θ.

#### Lines

From 2θ = 3.1° to 70°, 243 distinct reflections reach 1% of the strongest for X-rays or for neutrons. These are the 150 strongest. Reflections that overlap are listed apart.

| h k l | d (Å) | 2θ (°) | Equivalents | X-ray F (electrons) | X-ray strength (strongest = 100) | Neutron F (fm) | Neutron strength (strongest = 100) |
| --- | --- | --- | --- | --- | --- | --- | --- |
| 0 0 1 | 21.7317 | 4.06 | 2 | 79.9 | 38.5 | 30.1 | 77.6 |
| 0 0 2 | 10.8659 | 8.13 | 2 | 2.5 | 0.0 | 12.3 | 3.2 |
| 0 0 3 | 7.2439 | 12.21 | 2 | 388.8 | 100.0 | 102.2 | 100.0 |
| 1 1 1 | 6.6900 | 13.22 | 2 | 68.1 | 2.6 | 9.6 | 0.8 |
| 1 1 −1 | 6.4900 | 13.63 | 2 | 87.4 | 4.0 | 12.6 | 1.2 |
| 1 1 2 | 5.9765 | 14.81 | 2 | 105.7 | 5.0 | 16.6 | 1.8 |
| 1 1 −2 | 5.6987 | 15.54 | 2 | 102.4 | 4.2 | 17.2 | 1.8 |
| 0 0 4 | 5.4329 | 16.30 | 2 | 161.4 | 9.6 | 55.5 | 16.7 |
| 0 0 5 | 4.3463 | 20.42 | 2 | 199.2 | 9.2 | 30.8 | 3.3 |
| 1 1 −4 | 4.1667 | 21.31 | 2 | 109.4 | 2.5 | 15.1 | 0.7 |
| −1 1 1 | 4.0225 | 22.08 | 2 | 128.4 | 3.2 | 24.2 | 1.7 |
| 1 −1 1 | 4.0223 | 22.08 | 2 | 128.0 | 3.2 | 24.1 | 1.7 |
| −1 1 2 | 3.8305 | 23.20 | 2 | 185.6 | 6.1 | 29.2 | 2.3 |
| 1 −1 2 | 3.8302 | 23.20 | 2 | 185.2 | 6.1 | 29.3 | 2.3 |
| 1 1 5 | 3.7698 | 23.58 | 2 | 176.3 | 5.3 | 18.9 | 0.9 |
| 0 0 6 | 3.6220 | 24.56 | 2 | 672.2 | 71.1 | 29.1 | 2.1 |
| 1 1 −5 | 3.5954 | 24.74 | 2 | 200.7 | 6.2 | 20.9 | 1.1 |
| −1 1 3 | 3.5638 | 24.97 | 2 | 227.8 | 7.9 | 31.8 | 2.4 |
| 1 −1 3 | 3.5633 | 24.97 | 2 | 229.1 | 8.0 | 32.0 | 2.4 |
| 0 2 1 | 3.4919 | 25.49 | 2 | 65.2 | 0.6 | 52.9 | 6.4 |
| 2 0 1 | 3.4910 | 25.50 | 2 | 60.9 | 0.5 | 52.8 | 6.3 |
| 0 2 −1 | 3.4624 | 25.71 | 2 | 285.6 | 11.6 | 54.7 | 6.7 |
| 2 0 −1 | 3.4617 | 25.71 | 2 | 283.7 | 11.5 | 54.4 | 6.6 |
| 2 2 0 | 3.4565 | 25.75 | 2 | 295.3 | 12.4 | 71.8 | 11.5 |
| 2 2 1 | 3.4417 | 25.87 | 2 | 449.3 | 28.5 | 61.2 | 8.3 |
| 2 2 −1 | 3.3861 | 26.30 | 2 | 409.3 | 22.8 | 41.3 | 3.6 |
| 0 2 2 | 3.3775 | 26.37 | 2 | 438.3 | 26.0 | 43.0 | 3.9 |
| 2 0 2 | 3.3765 | 26.37 | 2 | 436.4 | 25.8 | 42.6 | 3.9 |
| 2 2 2 | 3.3450 | 26.63 | 2 | 252.7 | 8.5 | 23.9 | 1.2 |
| 0 2 −2 | 3.3247 | 26.79 | 2 | 288.0 | 10.9 | 28.9 | 1.7 |
| 2 0 −2 | 3.3242 | 26.80 | 2 | 289.3 | 11.0 | 28.4 | 1.7 |
| 1 1 6 | 3.2799 | 27.17 | 2 | 221.2 | 6.2 | 23.1 | 1.1 |
| −1 1 4 | 3.2694 | 27.26 | 2 | 188.9 | 4.5 | 24.8 | 1.2 |
| 1 −1 4 | 3.2689 | 27.26 | 2 | 189.4 | 4.5 | 24.8 | 1.2 |
| 2 2 −2 | 3.2450 | 27.46 | 2 | 419.9 | 21.9 | 47.1 | 4.4 |
| 0 2 3 | 3.2018 | 27.84 | 2 | 599.3 | 43.3 | 59.8 | 6.8 |
| 2 0 3 | 3.2009 | 27.85 | 2 | 605.8 | 44.3 | 60.4 | 7.0 |
| 2 2 3 | 3.1852 | 27.99 | 2 | 195.6 | 4.6 | 57.1 | 6.2 |
| 1 1 −6 | 3.1412 | 28.39 | 2 | 217.1 | 5.5 | 22.8 | 1.0 |
| 0 2 −3 | 3.1348 | 28.45 | 2 | 563.6 | 36.6 | 78.0 | 11.2 |
| 2 0 −3 | 3.1345 | 28.45 | 2 | 566.1 | 36.9 | 78.5 | 11.3 |
| 0 0 7 | 3.1045 | 28.73 | 2 | 279.7 | 8.8 | 20.8 | 0.8 |
| 2 2 −3 | 3.0578 | 29.18 | 2 | 515.4 | 29.0 | 73.5 | 9.5 |
| 0 2 4 | 2.9926 | 29.83 | 2 | 493.1 | 25.3 | 99.4 | 16.6 |
| 2 0 4 | 2.9917 | 29.84 | 2 | 490.5 | 25.0 | 99.7 | 16.7 |
| 2 2 4 | 2.9882 | 29.88 | 2 | 632.7 | 41.5 | 81.0 | 11.0 |
| 0 2 −4 | 2.9200 | 30.59 | 2 | 612.6 | 37.0 | 87.4 | 12.3 |
| 2 0 −4 | 2.9198 | 30.59 | 2 | 610.3 | 36.7 | 87.1 | 12.2 |
| 1 1 7 | 2.8893 | 30.92 | 2 | 182.3 | 3.2 | 19.8 | 0.6 |
| 2 2 −4 | 2.8493 | 31.37 | 2 | 490.2 | 22.5 | 114.9 | 20.2 |
| 2 2 5 | 2.7773 | 32.21 | 2 | 580.4 | 29.8 | 106.4 | 16.5 |
| 0 2 5 | 2.7733 | 32.25 | 2 | 400.9 | 14.1 | 98.6 | 14.1 |
| 2 0 5 | 2.7725 | 32.26 | 2 | 397.8 | 13.9 | 97.7 | 13.9 |
| 0 2 −5 | 2.7013 | 33.14 | 2 | 396.0 | 13.0 | 108.8 | 16.4 |
| 2 0 −5 | 2.7012 | 33.14 | 2 | 394.0 | 12.9 | 108.2 | 16.2 |
| 2 2 −5 | 2.6386 | 33.95 | 2 | 373.2 | 11.0 | 55.5 | 4.1 |
| 2 2 6 | 2.5688 | 34.90 | 2 | 267.4 | 5.3 | 84.5 | 9.0 |
| 0 2 6 | 2.5598 | 35.03 | 2 | 200.0 | 2.9 | 17.8 | 0.4 |
| 2 0 6 | 2.5592 | 35.03 | 2 | 196.8 | 2.8 | 17.3 | 0.4 |
| 2 0 −6 | 2.4919 | 36.01 | 2 | 234.9 | 3.8 | 61.8 | 4.5 |
| 0 2 −6 | 2.4919 | 36.01 | 2 | 233.8 | 3.8 | 61.1 | 4.4 |
| −1 1 7 | 2.4737 | 36.29 | 2 | 245.0 | 4.1 | 36.8 | 1.6 |
| 1 −1 7 | 2.4733 | 36.29 | 2 | 243.1 | 4.0 | 36.5 | 1.6 |
| 0 0 9 | 2.4146 | 37.21 | 2 | 233.3 | 3.5 | 3.8 | 0.0 |
| 2 2 7 | 2.3724 | 37.89 | 2 | 264.4 | 4.3 | 51.0 | 2.8 |
| 0 2 7 | 2.3607 | 38.09 | 2 | 237.1 | 3.4 | 67.2 | 4.8 |
| 2 0 7 | 2.3602 | 38.10 | 2 | 241.3 | 3.6 | 68.1 | 5.0 |
| −1 1 8 | 2.2635 | 39.79 | 2 | 348.2 | 6.7 | 52.3 | 2.7 |
| 1 −1 8 | 2.2632 | 39.80 | 2 | 346.4 | 6.7 | 51.9 | 2.7 |
| 2 2 −7 | 2.2516 | 40.01 | 2 | 494.6 | 13.4 | 115.6 | 13.1 |
| 2 2 8 | 2.1925 | 41.14 | 2 | 285.3 | 4.2 | 66.1 | 4.1 |
| 0 2 8 | 2.1796 | 41.39 | 2 | 525.0 | 14.0 | 123.5 | 14.1 |
| 2 0 8 | 2.1791 | 41.40 | 2 | 525.6 | 14.0 | 123.4 | 14.0 |
| 0 0 10 | 2.1732 | 41.52 | 2 | 137.3 | 1.0 | 77.4 | 5.5 |
| 2 0 −8 | 2.1237 | 42.53 | 2 | 488.1 | 11.4 | 115.2 | 11.7 |
| 0 2 −8 | 2.1237 | 42.53 | 2 | 487.3 | 11.4 | 115.4 | 11.7 |
| 2 2 −8 | 2.0833 | 43.40 | 2 | 309.5 | 4.4 | 76.0 | 4.9 |
| −1 1 9 | 2.0799 | 43.48 | 2 | 352.1 | 5.6 | 55.9 | 2.6 |
| 1 −1 9 | 2.0796 | 43.48 | 2 | 353.2 | 5.7 | 56.0 | 2.7 |
| 2 −2 0 | 2.0465 | 44.22 | 2 | 1102.2 | 53.3 | 210.9 | 36.5 |
| 2 2 9 | 2.0301 | 44.60 | 2 | 371.8 | 5.9 | 105.2 | 8.9 |
| 0 2 9 | 2.0171 | 44.90 | 2 | 390.7 | 6.5 | 57.9 | 2.7 |
| 2 0 9 | 2.0167 | 44.91 | 2 | 395.5 | 6.6 | 58.5 | 2.7 |
| 2 4 0 | 2.0082 | 45.11 | 2 | 701.3 | 20.6 | 142.3 | 16.1 |
| 2 4 1 | 2.0081 | 45.11 | 2 | 733.9 | 22.6 | 149.0 | 17.6 |
| 4 2 0 | 2.0077 | 45.12 | 2 | 707.6 | 21.0 | 143.4 | 16.3 |
| 4 2 1 | 2.0077 | 45.12 | 2 | 730.8 | 22.4 | 148.3 | 17.4 |
| 3 3 −5 | 1.9930 | 45.47 | 2 | 270.0 | 3.0 | 44.5 | 1.6 |
| 3 3 6 | 1.9922 | 45.49 | 2 | 272.0 | 3.0 | 45.1 | 1.6 |
| −2 2 3 | 1.9695 | 46.05 | 2 | 268.9 | 2.9 | 94.4 | 6.8 |
| 2 −2 3 | 1.9694 | 46.05 | 2 | 272.9 | 3.0 | 95.3 | 7.0 |
| 2 0 −9 | 1.9672 | 46.10 | 2 | 320.4 | 4.1 | 79.3 | 4.8 |
| 0 2 −9 | 1.9671 | 46.11 | 2 | 317.9 | 4.0 | 78.4 | 4.7 |
| 2 2 −9 | 1.9324 | 46.98 | 2 | 524.8 | 10.5 | 83.0 | 5.1 |
| 2 4 −3 | 1.9128 | 47.50 | 2 | 391.3 | 5.7 | 112.2 | 9.1 |
| 4 2 −3 | 1.9125 | 47.50 | 2 | 391.4 | 5.7 | 112.3 | 9.2 |
| 2 4 4 | 1.9124 | 47.51 | 2 | 390.8 | 5.7 | 113.4 | 9.3 |
| 4 2 4 | 1.9119 | 47.52 | 2 | 389.8 | 5.7 | 113.1 | 9.3 |
| 3 3 −6 | 1.8996 | 47.85 | 2 | 258.9 | 2.5 | 42.9 | 1.3 |
| 3 3 7 | 1.8987 | 47.87 | 2 | 258.9 | 2.5 | 42.9 | 1.3 |
| 2 2 10 | 1.8849 | 48.24 | 2 | 488.7 | 8.6 | 84.0 | 5.0 |
| 0 2 10 | 1.8721 | 48.59 | 2 | 381.9 | 5.2 | 69.3 | 3.4 |
| 2 0 10 | 1.8718 | 48.60 | 2 | 381.7 | 5.2 | 69.6 | 3.4 |
| 2 0 −10 | 1.8278 | 49.85 | 2 | 471.0 | 7.4 | 66.1 | 2.9 |
| 0 2 −10 | 1.8277 | 49.85 | 2 | 470.0 | 7.4 | 65.9 | 2.9 |
| 2 2 −10 | 1.7977 | 50.74 | 2 | 147.3 | 0.7 | 61.9 | 2.5 |
| −2 2 6 | 1.7819 | 51.23 | 2 | 499.0 | 7.8 | 25.5 | 0.4 |
| 2 −2 6 | 1.7817 | 51.23 | 2 | 501.0 | 7.9 | 25.2 | 0.4 |
| 0 4 0 | 1.7612 | 51.87 | 2 | 211.9 | 1.4 | 66.3 | 2.8 |
| 4 0 0 | 1.7608 | 51.89 | 2 | 215.4 | 1.4 | 65.3 | 2.7 |
| 0 4 1 | 1.7593 | 51.93 | 2 | 328.3 | 3.3 | 55.1 | 1.9 |
| 4 0 1 | 1.7588 | 51.95 | 2 | 334.2 | 3.4 | 56.2 | 2.0 |
| 2 2 11 | 1.7554 | 52.06 | 2 | 341.0 | 3.5 | 46.6 | 1.4 |
| 0 4 −1 | 1.7517 | 52.18 | 2 | 306.0 | 2.8 | 38.1 | 0.9 |
| 4 0 −1 | 1.7513 | 52.19 | 2 | 302.8 | 2.8 | 39.0 | 0.9 |
| 0 4 −2 | 1.7312 | 52.84 | 2 | 321.9 | 3.0 | 44.0 | 1.2 |
| 4 0 −2 | 1.7309 | 52.85 | 2 | 320.3 | 3.0 | 43.9 | 1.2 |
| 2 4 −6 | 1.7231 | 53.11 | 2 | 396.6 | 4.6 | 7.4 | 0.0 |
| 4 2 −6 | 1.7229 | 53.11 | 2 | 399.0 | 4.6 | 7.0 | 0.0 |
| 2 4 7 | 1.7226 | 53.13 | 2 | 400.0 | 4.6 | 7.6 | 0.0 |
| 4 2 7 | 1.7222 | 53.14 | 2 | 400.9 | 4.6 | 7.4 | 0.0 |
| 4 4 3 | 1.7014 | 53.84 | 2 | 380.2 | 4.1 | 53.4 | 1.7 |
| 0 4 −3 | 1.7009 | 53.86 | 2 | 393.2 | 4.3 | 68.5 | 2.8 |
| 4 0 −3 | 1.7006 | 53.87 | 2 | 393.1 | 4.3 | 67.6 | 2.7 |
| 0 4 4 | 1.6888 | 54.28 | 2 | 484.8 | 6.5 | 75.0 | 3.3 |
| 4 0 4 | 1.6883 | 54.29 | 2 | 484.8 | 6.5 | 75.0 | 3.3 |
| 4 4 4 | 1.6725 | 54.85 | 2 | 409.6 | 4.5 | 64.3 | 2.4 |
| 0 0 13 | 1.6717 | 54.88 | 2 | 699.1 | 13.1 | 154.9 | 13.7 |
| 0 4 −4 | 1.6623 | 55.21 | 2 | 372.5 | 3.7 | 106.8 | 6.5 |
| 4 0 −4 | 1.6621 | 55.22 | 2 | 375.3 | 3.7 | 107.2 | 6.5 |
| 4 4 −3 | 1.6615 | 55.24 | 2 | 502.5 | 6.7 | 75.5 | 3.2 |
| 0 4 5 | 1.6478 | 55.74 | 2 | 443.1 | 5.1 | 98.1 | 5.4 |
| 4 0 5 | 1.6473 | 55.76 | 2 | 448.6 | 5.2 | 99.4 | 5.5 |
| 4 4 5 | 1.6357 | 56.19 | 2 | 377.2 | 3.6 | 108.8 | 6.5 |
| 4 4 −4 | 1.6225 | 56.69 | 2 | 397.4 | 3.9 | 98.2 | 5.2 |
| 0 4 6 | 1.6009 | 57.52 | 2 | 206.7 | 1.0 | 79.4 | 3.3 |
| 4 0 6 | 1.6004 | 57.54 | 2 | 213.2 | 1.1 | 79.9 | 3.4 |
| 4 4 −5 | 1.5778 | 58.45 | 2 | 206.9 | 1.0 | 81.4 | 3.4 |
| 2 2 −12 | 1.5706 | 58.74 | 2 | 326.3 | 2.5 | 53.7 | 1.5 |
| 0 4 −7 | 1.5145 | 61.14 | 2 | 387.3 | 3.2 | 107.6 | 5.6 |
| 4 0 −7 | 1.5144 | 61.15 | 2 | 381.9 | 3.1 | 106.3 | 5.5 |
| 4 4 8 | 1.4941 | 62.07 | 2 | 358.5 | 2.6 | 98.2 | 4.6 |
| 4 4 9 | 1.4416 | 64.60 | 2 | 321.5 | 1.9 | 89.3 | 3.6 |
| 0 4 9 | 1.4415 | 64.60 | 2 | 301.7 | 1.7 | 98.9 | 4.4 |
| 4 0 9 | 1.4411 | 64.62 | 2 | 299.0 | 1.7 | 98.8 | 4.4 |
| 4 4 −8 | 1.4247 | 65.46 | 2 | 334.4 | 2.0 | 108.2 | 5.1 |
| 0 4 −9 | 1.4051 | 66.49 | 2 | 422.7 | 3.1 | 76.9 | 2.5 |
| 4 0 −9 | 1.4050 | 66.49 | 2 | 421.8 | 3.1 | 76.5 | 2.5 |
| 0 4 10 | 1.3866 | 67.49 | 2 | 392.2 | 2.6 | 77.7 | 2.5 |
| 4 0 10 | 1.3863 | 67.51 | 2 | 393.4 | 2.6 | 76.9 | 2.5 |

### Ordering F3-7

DFT's static cell, in Cm, has a = 13.814, b = 8.129 and c = 21.497 Å, with α = 90.0°, β = 93.3° and γ = 90.0°. The thermal strain comes from the learned potential's phonons in twelve strained cells. To first order it is the elastic compliance times Σ E·γ/V, where E is a mode's energy with its zero-point part, γ its Grüneisen tensor and V the volume. At 300 K that gives 0.47%, 0.53% and 1.14% along a, b and c. The cell then has a = 13.879, b = 8.172 and c = 21.742 Å, with α = 90.0°, β = 93.3° and γ = 90.0°, which is 2.2% larger in volume. The fractional coordinates are left as DFT's.

#### Thermal motion

An atom of mass m has U = Σ E·e·e*/(m·ω²), averaged over the mesh's wave vectors and summed over the branches, where E is a mode's energy with its zero-point part and e the atom's part of its eigenvector. These come from the learned potential's harmonic phonons, on a mesh of 12×12×4. A finite mesh misses a little of the longest waves' motion. At 300 K the distinct sites have the following, in Å², with B = 8π²U for the mean.

| Element and Wyckoff letter | x | y | z | Least U | Middle | Greatest | Mean U | B |
| --- | --- | --- | --- | --- | --- | --- | --- | --- |
| Fe a | 0.8661 | 0.0000 | 0.8381 | 0.0137 | 0.0139 | 0.0259 | 0.0178 | 1.41 |
| Fe b | 0.3115 | 0.2488 | 0.1484 | 0.0141 | 0.0158 | 0.0257 | 0.0185 | 1.46 |
| Fe a | 0.5613 | 0.0000 | 0.1490 | 0.0142 | 0.0156 | 0.0262 | 0.0187 | 1.47 |
| Ni a | 0.0612 | 0.0000 | 0.1490 | 0.0132 | 0.0133 | 0.0208 | 0.0158 | 1.25 |
| Ni b | 0.6162 | 0.2498 | 0.8388 | 0.0121 | 0.0131 | 0.0198 | 0.0150 | 1.18 |
| Ni a | 0.3657 | 0.0000 | 0.8382 | 0.0123 | 0.0127 | 0.0204 | 0.0151 | 1.19 |
| Zn b | 0.5152 | 0.7494 | 0.4452 | 0.0198 | 0.0226 | 0.0307 | 0.0243 | 1.92 |
| Zn b | 0.2741 | 0.2500 | 0.5459 | 0.0198 | 0.0223 | 0.0305 | 0.0242 | 1.91 |
| I b | 0.4859 | 0.2545 | 0.2212 | 0.0139 | 0.0145 | 0.0190 | 0.0158 | 1.25 |
| I a | 0.8903 | 0.0000 | 0.0760 | 0.0140 | 0.0141 | 0.0188 | 0.0156 | 1.24 |
| I a | 0.0768 | 0.0000 | 0.3815 | 0.0170 | 0.0223 | 0.0347 | 0.0247 | 1.95 |
| I b | 0.4568 | 0.2452 | 0.9096 | 0.0134 | 0.0140 | 0.0186 | 0.0153 | 1.21 |
| I a | 0.0295 | 0.0000 | 0.7655 | 0.0131 | 0.0152 | 0.0194 | 0.0159 | 1.25 |
| I b | 0.2746 | 0.2454 | 0.7672 | 0.0133 | 0.0138 | 0.0184 | 0.0152 | 1.20 |
| I b | 0.6369 | 0.2551 | 0.0761 | 0.0136 | 0.0146 | 0.0194 | 0.0159 | 1.25 |
| I a | 0.8464 | 0.0000 | 0.6096 | 0.0172 | 0.0217 | 0.0350 | 0.0247 | 1.95 |
| I b | 0.5876 | 0.7498 | 0.5593 | 0.0194 | 0.0284 | 0.0288 | 0.0256 | 2.02 |
| I b | 0.3262 | 0.2504 | 0.4319 | 0.0196 | 0.0284 | 0.0285 | 0.0255 | 2.01 |
| I a | 0.2048 | 0.0000 | 0.9088 | 0.0133 | 0.0139 | 0.0172 | 0.0148 | 1.17 |
| I a | 0.2334 | 0.0000 | 0.2220 | 0.0144 | 0.0148 | 0.0206 | 0.0166 | 1.31 |
| I a | 0.3885 | 0.0000 | 0.0718 | 0.0140 | 0.0145 | 0.0191 | 0.0159 | 1.25 |
| I a | 0.5754 | 0.0000 | 0.3814 | 0.0170 | 0.0222 | 0.0364 | 0.0252 | 1.99 |
| I a | 0.5282 | 0.0000 | 0.7680 | 0.0133 | 0.0147 | 0.0186 | 0.0155 | 1.23 |
| I a | 0.3477 | 0.0000 | 0.6091 | 0.0172 | 0.0220 | 0.0334 | 0.0242 | 1.91 |
| I a | 0.7038 | 0.0000 | 0.9115 | 0.0133 | 0.0143 | 0.0182 | 0.0153 | 1.21 |
| I a | 0.7357 | 0.0000 | 0.2256 | 0.0143 | 0.0154 | 0.0215 | 0.0171 | 1.35 |

| T (K) | Mean U of Fe | Mean U of Ni | Mean U of Zn | Mean U of I |
| --- | --- | --- | --- | --- |
| 0 | 0.0028 | 0.0025 | 0.0028 | 0.0020 |
| 100 | 0.0067 | 0.0056 | 0.0086 | 0.0065 |
| 200 | 0.0125 | 0.0103 | 0.0163 | 0.0126 |
| 300 | 0.0184 | 0.0152 | 0.0243 | 0.0188 |
| 400 | 0.0244 | 0.0202 | 0.0322 | 0.0250 |
| 600 | 0.0364 | 0.0301 | 0.0482 | 0.0375 |
| 900 | 0.0545 | 0.0451 | 0.0723 | 0.0562 |

#### The strongest X-ray line, worked through

For 0 0 3, d = 7.2352 Å, so 2θ = 12.22° and sin θ/λ = 0.0691 per Å. Each element's sum is over its atoms in the calculated cell of 36, and holds their phases and thermal factors.

| Element | f (electrons) | Sum, real part | Imaginary part |
| --- | --- | --- | --- |
| Fe | 24.76 | −3.787 | 0.903 |
| Ni | 26.85 | −3.900 | 0.031 |
| Zn | 28.92 | −2.295 | 0.192 |
| I | 51.00 | −2.379 | 0.235 |

Adding f times each sum gives |F| = 388.3 electrons. The line's strength is |F|² times the number of equivalent reflections, 2, times the Lorentz and polarisation factor (1 + cos²2θ)/(sin²θ·cos θ) = 173.5. Neutrons have the same form without the factor 1 + cos²2θ.

#### Lines

From 2θ = 3.1° to 70°, 203 distinct reflections reach 1% of the strongest for X-rays or for neutrons. These are the 150 strongest. Reflections that overlap are listed apart.

| h k l | d (Å) | 2θ (°) | Equivalents | X-ray F (electrons) | X-ray strength (strongest = 100) | Neutron F (fm) | Neutron strength (strongest = 100) |
| --- | --- | --- | --- | --- | --- | --- | --- |
| 0 0 1 | 21.7057 | 4.07 | 2 | 79.8 | 38.6 | 30.0 | 77.4 |
| 0 0 2 | 10.8529 | 8.14 | 2 | 6.4 | 0.1 | 12.5 | 3.3 |
| 0 0 3 | 7.2352 | 12.22 | 2 | 388.3 | 100.0 | 102.2 | 100.0 |
| 2 0 −1 | 6.7134 | 13.18 | 2 | 68.8 | 2.7 | 9.5 | 0.7 |
| 2 0 1 | 6.4921 | 13.63 | 2 | 89.6 | 4.3 | 13.7 | 1.4 |
| 2 0 −2 | 5.9991 | 14.75 | 2 | 95.1 | 4.1 | 14.9 | 1.5 |
| 2 0 2 | 5.6922 | 15.55 | 2 | 108.3 | 4.8 | 17.8 | 1.9 |
| 0 0 4 | 5.4264 | 16.32 | 2 | 161.0 | 9.5 | 55.3 | 16.5 |
| 2 0 −3 | 5.1551 | 17.19 | 2 | 85.8 | 2.4 | 18.2 | 1.6 |
| 0 0 5 | 4.3411 | 20.44 | 2 | 202.7 | 9.5 | 31.5 | 3.5 |
| 2 0 4 | 4.1569 | 21.36 | 2 | 116.3 | 2.9 | 17.1 | 0.9 |
| 0 2 0 | 4.0860 | 21.73 | 2 | 103.1 | 2.2 | 21.8 | 1.5 |
| 0 2 1 | 4.0155 | 22.12 | 4 | 128.2 | 6.5 | 24.1 | 3.5 |
| 0 2 2 | 3.8239 | 23.24 | 4 | 183.4 | 11.9 | 29.2 | 4.6 |
| 2 0 −5 | 3.7783 | 23.53 | 2 | 175.2 | 5.3 | 18.5 | 0.9 |
| 0 0 6 | 3.6176 | 24.59 | 2 | 674.0 | 71.6 | 29.1 | 2.1 |
| 2 0 5 | 3.5865 | 24.81 | 2 | 205.0 | 6.5 | 21.1 | 1.1 |
| 0 2 3 | 3.5578 | 25.01 | 4 | 231.2 | 16.3 | 32.2 | 4.9 |
| 2 2 −1 | 3.4903 | 25.50 | 4 | 67.1 | 1.3 | 52.8 | 12.7 |
| 4 0 0 | 3.4640 | 25.70 | 2 | 281.0 | 11.3 | 72.2 | 11.7 |
| 2 2 1 | 3.4581 | 25.74 | 4 | 298.6 | 25.5 | 56.2 | 14.1 |
| 4 0 −1 | 3.4519 | 25.79 | 2 | 439.0 | 27.5 | 61.0 | 8.3 |
| 4 0 1 | 3.3903 | 26.27 | 2 | 398.7 | 21.8 | 38.3 | 3.1 |
| 2 2 −2 | 3.3771 | 26.37 | 4 | 436.6 | 51.9 | 42.4 | 7.6 |
| 4 0 −2 | 3.3567 | 26.53 | 2 | 275.9 | 10.2 | 21.1 | 0.9 |
| 2 2 2 | 3.3193 | 26.84 | 4 | 294.4 | 22.7 | 29.6 | 3.6 |
| 2 0 −6 | 3.2857 | 27.12 | 2 | 219.0 | 6.2 | 23.4 | 1.1 |
| 0 2 4 | 3.2641 | 27.30 | 4 | 183.4 | 8.5 | 24.1 | 2.3 |
| 4 0 2 | 3.2461 | 27.45 | 2 | 436.9 | 23.8 | 48.1 | 4.6 |
| 2 2 −3 | 3.2021 | 27.84 | 4 | 604.3 | 88.6 | 59.1 | 13.4 |
| 4 0 −3 | 3.1972 | 27.88 | 2 | 189.1 | 4.3 | 57.6 | 6.4 |
| 2 0 6 | 3.1333 | 28.46 | 2 | 205.6 | 4.9 | 21.3 | 0.8 |
| 2 2 3 | 3.1289 | 28.50 | 4 | 544.8 | 68.5 | 76.6 | 21.6 |
| 0 0 7 | 3.1008 | 28.77 | 2 | 276.3 | 8.6 | 21.0 | 0.8 |
| 4 0 3 | 3.0563 | 29.20 | 2 | 524.0 | 30.1 | 74.4 | 9.7 |
| 4 0 −4 | 2.9996 | 29.76 | 2 | 633.8 | 42.2 | 82.4 | 11.5 |
| 2 2 −4 | 2.9932 | 29.83 | 4 | 493.1 | 50.9 | 99.5 | 33.4 |
| 2 2 4 | 2.9140 | 30.66 | 4 | 616.6 | 75.0 | 88.1 | 24.9 |
| 2 0 −7 | 2.8934 | 30.88 | 2 | 194.4 | 3.7 | 21.0 | 0.7 |
| 4 0 4 | 2.8461 | 31.41 | 2 | 491.7 | 22.7 | 114.7 | 20.1 |
| 4 0 −5 | 2.7874 | 32.09 | 2 | 583.3 | 30.4 | 107.1 | 16.9 |
| 2 2 −5 | 2.7741 | 32.24 | 4 | 388.3 | 26.7 | 95.9 | 26.8 |
| 2 0 7 | 2.7711 | 32.28 | 2 | 150.5 | 2.0 | 18.0 | 0.5 |
| 2 2 5 | 2.6954 | 33.21 | 4 | 421.1 | 29.4 | 112.7 | 35.0 |
| 4 2 0 | 2.6423 | 33.90 | 4 | 117.3 | 2.2 | 23.4 | 1.5 |
| 4 0 5 | 2.6344 | 34.00 | 2 | 339.3 | 9.1 | 49.4 | 3.2 |
| 4 2 1 | 2.6091 | 34.34 | 4 | 111.5 | 1.9 | 22.1 | 1.3 |
| 4 2 −2 | 2.5937 | 34.55 | 4 | 122.0 | 2.3 | 22.0 | 1.2 |
| 4 0 −6 | 2.5776 | 34.78 | 2 | 277.7 | 5.8 | 86.1 | 9.4 |
| 2 2 −6 | 2.5605 | 35.02 | 4 | 198.5 | 5.8 | 16.0 | 0.6 |
| 4 2 2 | 2.5416 | 35.28 | 4 | 136.9 | 2.7 | 22.5 | 1.3 |
| 4 2 −3 | 2.5180 | 35.63 | 4 | 131.4 | 2.5 | 19.8 | 1.0 |
| 2 2 6 | 2.4864 | 36.10 | 4 | 241.2 | 8.1 | 60.9 | 8.8 |
| 0 2 7 | 2.4701 | 36.34 | 4 | 242.9 | 8.0 | 36.6 | 3.1 |
| 4 2 3 | 2.4474 | 36.69 | 4 | 149.5 | 3.0 | 19.4 | 0.9 |
| 4 2 −4 | 2.4180 | 37.15 | 4 | 150.3 | 2.9 | 20.5 | 0.9 |
| 0 0 9 | 2.4117 | 37.25 | 2 | 230.9 | 3.4 | 5.9 | 0.0 |
| 4 0 −7 | 2.3798 | 37.77 | 2 | 280.8 | 4.9 | 52.9 | 3.0 |
| 2 2 −7 | 2.3613 | 38.08 | 4 | 221.7 | 6.1 | 65.6 | 9.2 |
| 0 2 8 | 2.2603 | 39.85 | 4 | 342.9 | 13.1 | 51.3 | 5.2 |
| 4 0 7 | 2.2467 | 40.10 | 2 | 478.8 | 12.6 | 114.9 | 12.9 |
| 4 0 −8 | 2.1986 | 41.02 | 2 | 299.4 | 4.7 | 68.1 | 4.4 |
| 2 2 −8 | 2.1800 | 41.38 | 4 | 500.9 | 25.7 | 120.0 | 26.6 |
| 0 0 10 | 2.1706 | 41.57 | 2 | 137.1 | 1.0 | 77.0 | 5.4 |
| 2 2 8 | 2.1189 | 42.63 | 4 | 509.8 | 24.9 | 119.3 | 24.9 |
| 6 0 4 | 2.0820 | 43.43 | 2 | 224.6 | 2.3 | 37.7 | 1.2 |
| 4 0 8 | 2.0784 | 43.51 | 2 | 286.7 | 3.8 | 69.4 | 4.1 |
| 0 2 9 | 2.0769 | 43.54 | 4 | 359.9 | 11.8 | 57.1 | 5.5 |
| 0 4 0 | 2.0430 | 44.30 | 2 | 1104.5 | 53.6 | 211.3 | 36.6 |
| 2 0 10 | 2.0379 | 44.42 | 2 | 231.4 | 2.3 | 31.3 | 0.8 |
| 4 0 −9 | 2.0353 | 44.48 | 2 | 397.3 | 6.9 | 108.9 | 9.7 |
| 2 2 −9 | 2.0173 | 44.90 | 4 | 416.4 | 14.8 | 62.3 | 6.2 |
| 6 2 −1 | 2.0112 | 45.04 | 4 | 733.0 | 45.5 | 148.8 | 35.3 |
| 6 2 0 | 2.0105 | 45.06 | 4 | 706.6 | 42.2 | 142.7 | 32.4 |
| 6 0 −6 | 1.9997 | 45.31 | 2 | 258.0 | 2.8 | 43.4 | 1.5 |
| 6 2 1 | 1.9927 | 45.48 | 4 | 202.4 | 3.4 | 28.3 | 1.3 |
| 6 0 5 | 1.9916 | 45.51 | 2 | 284.0 | 3.3 | 46.5 | 1.7 |
| 4 2 7 | 1.9687 | 46.07 | 4 | 228.6 | 4.2 | 32.6 | 1.6 |
| 0 4 3 | 1.9661 | 46.13 | 4 | 270.9 | 5.9 | 94.9 | 13.8 |
| 2 2 9 | 1.9627 | 46.22 | 4 | 309.8 | 7.7 | 77.3 | 9.1 |
| 6 2 2 | 1.9592 | 46.30 | 4 | 18.0 | 0.0 | 37.8 | 2.2 |
| 4 2 −8 | 1.9361 | 46.89 | 4 | 247.1 | 4.7 | 36.6 | 2.0 |
| 4 0 9 | 1.9277 | 47.11 | 2 | 544.7 | 11.3 | 86.6 | 5.5 |
| 2 0 −11 | 1.9274 | 47.11 | 2 | 255.6 | 2.5 | 33.4 | 0.8 |
| 6 2 −4 | 1.9169 | 47.39 | 4 | 406.1 | 12.4 | 115.4 | 19.5 |
| 0 2 10 | 1.9169 | 47.39 | 4 | 225.3 | 3.8 | 40.2 | 2.4 |
| 6 2 3 | 1.9124 | 47.51 | 4 | 378.4 | 10.7 | 109.9 | 17.6 |
| 0 4 4 | 1.9120 | 47.52 | 4 | 113.6 | 1.0 | 51.7 | 3.9 |
| 6 0 −7 | 1.9057 | 47.68 | 2 | 267.8 | 2.7 | 44.1 | 1.4 |
| 6 0 6 | 1.8974 | 47.90 | 2 | 252.9 | 2.4 | 42.3 | 1.3 |
| 4 0 −10 | 1.8891 | 48.13 | 2 | 463.3 | 7.8 | 79.3 | 4.5 |
| 2 2 −10 | 1.8722 | 48.59 | 4 | 393.9 | 11.1 | 71.2 | 7.1 |
| 2 0 11 | 1.8695 | 48.67 | 2 | 248.6 | 2.2 | 31.7 | 0.7 |
| 6 2 −5 | 1.8604 | 48.92 | 4 | 229.8 | 3.7 | 20.0 | 0.6 |
| 6 2 4 | 1.8550 | 49.07 | 4 | 212.9 | 3.2 | 25.3 | 0.9 |
| 4 2 8 | 1.8525 | 49.14 | 4 | 253.9 | 4.5 | 36.7 | 1.9 |
| 2 2 10 | 1.8237 | 49.97 | 4 | 443.7 | 13.2 | 60.7 | 4.9 |
| 4 2 −9 | 1.8218 | 50.03 | 4 | 249.7 | 4.2 | 37.6 | 1.9 |
| 6 2 −6 | 1.7961 | 50.79 | 4 | 250.2 | 4.0 | 15.9 | 0.3 |
| 4 0 10 | 1.7932 | 50.88 | 2 | 162.3 | 0.8 | 66.6 | 2.9 |
| 6 2 5 | 1.7903 | 50.97 | 4 | 272.3 | 4.7 | 12.8 | 0.2 |
| 0 4 6 | 1.7789 | 51.32 | 4 | 503.4 | 15.9 | 25.7 | 0.8 |
| 4 4 0 | 1.7597 | 51.92 | 4 | 201.9 | 2.5 | 66.0 | 5.5 |
| 4 0 −11 | 1.7589 | 51.95 | 2 | 315.9 | 3.1 | 41.3 | 1.1 |
| 4 4 −1 | 1.7581 | 51.97 | 4 | 324.5 | 6.4 | 55.8 | 3.9 |
| 4 4 1 | 1.7498 | 52.23 | 4 | 297.6 | 5.3 | 35.7 | 1.6 |
| 4 4 −2 | 1.7452 | 52.39 | 4 | 207.2 | 2.6 | 21.0 | 0.5 |
| 4 2 9 | 1.7434 | 52.44 | 4 | 218.4 | 2.9 | 35.6 | 1.6 |
| 2 2 −11 | 1.7432 | 52.45 | 4 | 71.4 | 0.3 | 58.3 | 4.2 |
| 4 4 2 | 1.7290 | 52.91 | 4 | 334.1 | 6.5 | 44.7 | 2.4 |
| 6 2 −7 | 1.7271 | 52.98 | 4 | 397.7 | 9.3 | 7.5 | 0.1 |
| 4 4 −3 | 1.7215 | 53.16 | 4 | 145.4 | 1.2 | 53.8 | 3.5 |
| 6 2 6 | 1.7209 | 53.18 | 4 | 405.6 | 9.5 | 7.7 | 0.1 |
| 4 2 −10 | 1.7147 | 53.39 | 4 | 206.5 | 2.5 | 32.3 | 1.3 |
| 8 0 −3 | 1.7069 | 53.65 | 2 | 372.3 | 3.9 | 52.3 | 1.6 |
| 0 4 7 | 1.7060 | 53.68 | 4 | 223.5 | 2.8 | 18.5 | 0.4 |
| 2 2 11 | 1.7000 | 53.89 | 4 | 215.4 | 2.6 | 46.0 | 2.5 |
| 4 4 3 | 1.6985 | 53.94 | 4 | 400.9 | 9.0 | 68.9 | 5.6 |
| 4 4 −4 | 1.6885 | 54.28 | 4 | 488.0 | 13.2 | 76.8 | 6.9 |
| 8 0 −4 | 1.6784 | 54.64 | 2 | 403.6 | 4.4 | 61.5 | 2.2 |
| 0 0 13 | 1.6697 | 54.95 | 2 | 693.1 | 12.9 | 154.1 | 13.6 |
| 8 0 3 | 1.6628 | 55.20 | 2 | 478.0 | 6.1 | 72.5 | 3.0 |
| 4 4 4 | 1.6597 | 55.31 | 4 | 374.8 | 7.5 | 106.8 | 12.9 |
| 4 4 −5 | 1.6478 | 55.74 | 4 | 449.3 | 10.5 | 99.6 | 11.1 |
| 8 0 −5 | 1.6417 | 55.97 | 2 | 367.0 | 3.5 | 107.7 | 6.4 |
| 2 2 −12 | 1.6283 | 56.47 | 4 | 291.0 | 4.3 | 47.9 | 2.5 |
| 8 0 4 | 1.6230 | 56.67 | 2 | 430.0 | 4.6 | 103.5 | 5.8 |
| 4 4 5 | 1.6144 | 57.00 | 4 | 264.3 | 3.5 | 46.2 | 2.3 |
| 4 4 −6 | 1.6011 | 57.52 | 4 | 219.1 | 2.3 | 81.3 | 7.0 |
| 8 0 5 | 1.5776 | 58.45 | 2 | 220.5 | 1.1 | 82.7 | 3.5 |
| 4 0 12 | 1.5666 | 58.90 | 2 | 322.2 | 2.4 | 55.0 | 1.5 |
| 4 4 −7 | 1.5501 | 59.59 | 4 | 215.6 | 2.1 | 48.4 | 2.4 |
| 4 4 7 | 1.5115 | 61.28 | 4 | 372.5 | 5.8 | 106.4 | 10.9 |
| 8 0 −8 | 1.4998 | 61.81 | 2 | 345.0 | 2.5 | 96.0 | 4.4 |
| 4 4 −8 | 1.4966 | 61.95 | 4 | 232.8 | 2.2 | 62.8 | 3.7 |
| 0 4 10 | 1.4877 | 62.37 | 4 | 99.2 | 0.4 | 71.1 | 4.8 |
| 8 0 7 | 1.4762 | 62.91 | 2 | 258.5 | 1.3 | 64.7 | 1.9 |
| 4 4 8 | 1.4570 | 63.83 | 4 | 236.2 | 2.1 | 65.9 | 3.9 |
| 0 0 15 | 1.4470 | 64.33 | 2 | 306.8 | 1.8 | 69.3 | 2.2 |
| 8 0 −9 | 1.4470 | 64.33 | 2 | 312.4 | 1.8 | 88.0 | 3.5 |
| 6 2 −11 | 1.4451 | 64.42 | 4 | 102.6 | 0.4 | 52.8 | 2.5 |
| 4 4 −9 | 1.4419 | 64.58 | 4 | 320.9 | 3.9 | 102.3 | 9.4 |
| 6 2 10 | 1.4393 | 64.71 | 4 | 101.5 | 0.4 | 49.0 | 2.1 |
| 8 0 8 | 1.4231 | 65.54 | 2 | 344.6 | 2.2 | 110.3 | 5.3 |
| 4 4 9 | 1.4021 | 66.65 | 4 | 441.7 | 6.8 | 80.7 | 5.6 |
| 8 0 −10 | 1.3937 | 67.11 | 2 | 379.6 | 2.5 | 68.7 | 2.0 |
| 4 4 −10 | 1.3870 | 67.47 | 4 | 372.8 | 4.8 | 72.9 | 4.5 |
| 0 0 16 | 1.3566 | 69.20 | 2 | 168.1 | 0.5 | 69.8 | 2.0 |
| 0 4 12 | 1.3543 | 69.33 | 4 | 160.0 | 0.8 | 49.6 | 2.0 |
| 4 4 10 | 1.3477 | 69.72 | 4 | 130.3 | 0.5 | 62.0 | 3.1 |

### Limits

As a test, six supercells were drawn from the harmonic phonons' own distribution of displacements, with zero-point motion. This is the rms force that the harmonic constants miss in them, as a share of the whole, at the first of 100, 300 and 600 K where it passes 40%. The test's supercell is smaller than the phonons', and has harmonic constants of its own. A large share need not shift an element's mean frequency much.

| T (K) | All atoms of ordering F3-15 | Fe | Ni | Zn | I |
| --- | --- | --- | --- | --- | --- |
| 600 | 43% | 42% | 52% | 41% | 42% |

| T (K) | All atoms of ordering F3-7 | Fe | Ni | Zn | I |
| --- | --- | --- | --- | --- | --- |
| 600 | 43% | 50% | 49% | 40% | 41% |

Texture, absorption, anomalous scattering and diffuse scattering are left out. Each ordering is periodic, so lines that come only from its order would be weaker, broader or absent in a disordered sample. The neutron pattern is the nuclei's alone, with no magnetic lines. In ordering F3-15 43% of the rms force at 600 K isn't harmonic, so its values at that temperature and above are rough. In ordering F3-7 43% of the rms force at 600 K isn't harmonic, so its values at that temperature and above are rough. No separate long-range electric term is added to the phonons, so the splitting of longitudinal from transverse optical modes is missing at Γ and rough near it. Fluorescence from Fe would raise the background at this wavelength (copper Kα₁).



Further known sources of error: the mesh of k-points or wave vectors.

## Local structure and the atoms' vibrations of polymorph F3

The phonons here are calculated in the learned interatomic potential that was used for the structure search.

Total scattering and X-ray absorption fine structure see distances between atoms, blurred by vibration. Neighbours tend to move together, so the blur is less than their separate motions would give. For two atoms joined by the unit vector d, the mean square relative displacement is σ² = d·U₁·d + d·U₂·d − 2⟨(d·u₁)(d·u₂)⟩, where U is an atom's own mean square displacement and the last term is summed over all the phonons with their phases.

Polymorph F3 is an ensemble of orderings. This covers ordering F3-15 (P1, 36 atoms) and ordering F3-7 (Cm, 36 atoms), which stand for 76% and 23% of its weight at 300 K, each for itself and for any uncalculated orderings that are assigned to it.

### Ordering F3-15

The phonons are the learned potential's, from a supercell of 1188 atoms and a mesh of 12×12×4 wave vectors. Distances are those of its static structure, with no thermal expansion.

#### Near contacts

Each row is a set of contacts that symmetry makes equal, in the first shell of its two elements. Two elements are listed if their shortest distance is within 1.25 times the larger of their nearest-neighbour distances. A shell ends at the widest gap in their distances that begins within 1.35 times the shortest. σ² is in Å². The last column is the share of the two atoms' separate motion at 300 K that their moving together removes.

| Pair | Length (Å) | In the primitive cell | σ² at 20 K | σ² at 100 K | σ² at 200 K | σ² at 300 K | σ² at 450 K | σ² at 600 K | Correlation |
| --- | --- | --- | --- | --- | --- | --- | --- | --- | --- |
| Fe–I | 2.795 | 1 | 0.0030 | 0.0042 | 0.0069 | 0.0100 | 0.0147 | 0.0195 | 69% |
| Fe–I | 2.796 | 1 | 0.0030 | 0.0042 | 0.0070 | 0.0101 | 0.0148 | 0.0196 | 69% |
| Fe–I | 2.797 | 1 | 0.0030 | 0.0042 | 0.0070 | 0.0100 | 0.0147 | 0.0195 | 69% |
| Fe–I | 2.799 | 1 | 0.0031 | 0.0042 | 0.0071 | 0.0102 | 0.0150 | 0.0198 | 69% |
| Fe–I | 2.808 | 1 | 0.0031 | 0.0044 | 0.0074 | 0.0107 | 0.0158 | 0.0209 | 68% |
| Fe–I | 2.811 | 1 | 0.0032 | 0.0045 | 0.0076 | 0.0109 | 0.0161 | 0.0214 | 68% |
| Fe–I | 2.813 | 1 | 0.0032 | 0.0045 | 0.0076 | 0.0110 | 0.0163 | 0.0215 | 68% |
| Fe–I | 2.815 | 1 | 0.0032 | 0.0046 | 0.0077 | 0.0111 | 0.0164 | 0.0218 | 68% |
| Fe–I | 2.818 | 1 | 0.0032 | 0.0044 | 0.0074 | 0.0107 | 0.0158 | 0.0210 | 67% |
| Fe–I | 2.818 | 1 | 0.0032 | 0.0044 | 0.0074 | 0.0107 | 0.0158 | 0.0209 | 67% |
| Fe–I | 2.820 | 1 | 0.0032 | 0.0045 | 0.0075 | 0.0108 | 0.0160 | 0.0212 | 67% |
| Fe–I | 2.821 | 1 | 0.0032 | 0.0046 | 0.0078 | 0.0112 | 0.0165 | 0.0219 | 67% |
| Fe–I | 2.821 | 1 | 0.0032 | 0.0045 | 0.0076 | 0.0110 | 0.0162 | 0.0214 | 66% |
| Fe–I | 2.822 | 1 | 0.0032 | 0.0046 | 0.0078 | 0.0113 | 0.0167 | 0.0221 | 67% |
| Fe–I | 2.823 | 1 | 0.0032 | 0.0045 | 0.0076 | 0.0109 | 0.0161 | 0.0214 | 67% |
| Fe–I | 2.824 | 1 | 0.0032 | 0.0046 | 0.0078 | 0.0113 | 0.0167 | 0.0222 | 66% |
| Fe–I | 2.825 | 1 | 0.0032 | 0.0046 | 0.0077 | 0.0111 | 0.0164 | 0.0218 | 66% |
| Fe–I | 2.826 | 1 | 0.0032 | 0.0046 | 0.0078 | 0.0113 | 0.0166 | 0.0220 | 66% |
| Fe–I | 2.826 | 1 | 0.0032 | 0.0046 | 0.0077 | 0.0112 | 0.0165 | 0.0219 | 66% |
| Fe–I | 2.827 | 1 | 0.0033 | 0.0047 | 0.0080 | 0.0115 | 0.0170 | 0.0226 | 66% |
| Fe–I | 2.828 | 1 | 0.0033 | 0.0048 | 0.0081 | 0.0117 | 0.0173 | 0.0229 | 65% |
| Fe–I | 2.830 | 1 | 0.0033 | 0.0048 | 0.0082 | 0.0119 | 0.0176 | 0.0233 | 65% |
| Fe–I | 2.832 | 1 | 0.0033 | 0.0049 | 0.0083 | 0.0120 | 0.0177 | 0.0234 | 65% |
| Fe–I | 2.833 | 1 | 0.0034 | 0.0049 | 0.0083 | 0.0121 | 0.0178 | 0.0236 | 65% |
| Ni–I | 2.734 | 1 | 0.0029 | 0.0041 | 0.0068 | 0.0098 | 0.0144 | 0.0191 | 67% |
| Ni–I | 2.735 | 1 | 0.0030 | 0.0041 | 0.0068 | 0.0099 | 0.0145 | 0.0192 | 67% |
| Ni–I | 2.739 | 1 | 0.0030 | 0.0042 | 0.0069 | 0.0100 | 0.0147 | 0.0195 | 66% |
| Ni–I | 2.742 | 1 | 0.0030 | 0.0042 | 0.0070 | 0.0101 | 0.0149 | 0.0197 | 66% |
| Ni–I | 2.747 | 1 | 0.0031 | 0.0043 | 0.0072 | 0.0105 | 0.0154 | 0.0204 | 65% |
| Ni–I | 2.749 | 1 | 0.0031 | 0.0043 | 0.0073 | 0.0105 | 0.0155 | 0.0205 | 65% |
| Ni–I | 2.752 | 1 | 0.0031 | 0.0044 | 0.0075 | 0.0108 | 0.0159 | 0.0211 | 65% |
| Ni–I | 2.753 | 1 | 0.0031 | 0.0044 | 0.0075 | 0.0108 | 0.0160 | 0.0212 | 65% |
| Ni–I | 2.755 | 1 | 0.0031 | 0.0045 | 0.0075 | 0.0109 | 0.0160 | 0.0212 | 65% |
| Ni–I | 2.756 | 1 | 0.0031 | 0.0045 | 0.0077 | 0.0111 | 0.0164 | 0.0217 | 64% |
| Ni–I | 2.756 | 1 | 0.0031 | 0.0045 | 0.0076 | 0.0109 | 0.0161 | 0.0214 | 64% |
| Ni–I | 2.757 | 1 | 0.0031 | 0.0046 | 0.0077 | 0.0112 | 0.0165 | 0.0218 | 65% |
| Ni–I | 2.758 | 1 | 0.0031 | 0.0045 | 0.0076 | 0.0110 | 0.0162 | 0.0215 | 64% |
| Ni–I | 2.760 | 1 | 0.0032 | 0.0045 | 0.0077 | 0.0111 | 0.0163 | 0.0216 | 64% |
| Ni–I | 2.760 | 1 | 0.0032 | 0.0046 | 0.0078 | 0.0112 | 0.0166 | 0.0219 | 64% |
| Ni–I | 2.760 | 1 | 0.0032 | 0.0046 | 0.0077 | 0.0112 | 0.0165 | 0.0219 | 64% |
| Ni–I | 2.760 | 1 | 0.0032 | 0.0047 | 0.0079 | 0.0115 | 0.0169 | 0.0225 | 64% |
| Ni–I | 2.761 | 1 | 0.0032 | 0.0047 | 0.0080 | 0.0115 | 0.0170 | 0.0226 | 64% |
| Ni–I | 2.764 | 1 | 0.0032 | 0.0047 | 0.0080 | 0.0116 | 0.0171 | 0.0227 | 64% |
| Ni–I | 2.767 | 1 | 0.0033 | 0.0048 | 0.0081 | 0.0118 | 0.0174 | 0.0230 | 63% |
| Ni–I | 2.772 | 1 | 0.0033 | 0.0049 | 0.0084 | 0.0121 | 0.0179 | 0.0238 | 62% |
| Ni–I | 2.774 | 1 | 0.0033 | 0.0050 | 0.0085 | 0.0124 | 0.0183 | 0.0242 | 62% |
| Ni–I | 2.774 | 1 | 0.0033 | 0.0049 | 0.0085 | 0.0123 | 0.0182 | 0.0241 | 61% |
| Ni–I | 2.774 | 1 | 0.0034 | 0.0050 | 0.0086 | 0.0124 | 0.0184 | 0.0244 | 62% |
| Zn–I | 2.595 | 1 | 0.0022 | 0.0026 | 0.0039 | 0.0056 | 0.0081 | 0.0106 | 90% |
| Zn–I | 2.596 | 1 | 0.0022 | 0.0026 | 0.0040 | 0.0056 | 0.0081 | 0.0107 | 90% |
| Zn–I | 2.596 | 1 | 0.0022 | 0.0026 | 0.0040 | 0.0056 | 0.0081 | 0.0107 | 90% |
| Zn–I | 2.596 | 1 | 0.0022 | 0.0026 | 0.0040 | 0.0056 | 0.0081 | 0.0107 | 90% |
| Zn–I | 2.608 | 1 | 0.0022 | 0.0027 | 0.0041 | 0.0057 | 0.0084 | 0.0110 | 86% |
| Zn–I | 2.608 | 1 | 0.0022 | 0.0027 | 0.0041 | 0.0057 | 0.0083 | 0.0110 | 86% |
| Zn–I | 2.608 | 1 | 0.0022 | 0.0027 | 0.0041 | 0.0057 | 0.0084 | 0.0110 | 86% |
| Zn–I | 2.609 | 1 | 0.0022 | 0.0027 | 0.0041 | 0.0058 | 0.0084 | 0.0110 | 86% |
| Zn–I | 2.612 | 1 | 0.0023 | 0.0027 | 0.0042 | 0.0059 | 0.0086 | 0.0114 | 86% |
| Zn–I | 2.612 | 1 | 0.0023 | 0.0027 | 0.0042 | 0.0059 | 0.0086 | 0.0114 | 86% |
| Zn–I | 2.612 | 1 | 0.0023 | 0.0027 | 0.0042 | 0.0059 | 0.0086 | 0.0114 | 86% |
| Zn–I | 2.612 | 1 | 0.0023 | 0.0027 | 0.0042 | 0.0059 | 0.0086 | 0.0114 | 86% |
| Zn–I | 2.613 | 1 | 0.0023 | 0.0027 | 0.0042 | 0.0060 | 0.0087 | 0.0115 | 86% |
| Zn–I | 2.613 | 1 | 0.0023 | 0.0027 | 0.0042 | 0.0060 | 0.0087 | 0.0115 | 86% |
| Zn–I | 2.613 | 1 | 0.0023 | 0.0027 | 0.0042 | 0.0060 | 0.0087 | 0.0115 | 86% |
| Zn–I | 2.613 | 1 | 0.0023 | 0.0027 | 0.0042 | 0.0060 | 0.0087 | 0.0115 | 86% |

Where a shell is narrow, a measurement sees its thermal σ² and the static variance of its lengths added together. By kind, and split at any gap of over 0.2 Å, these are:

| Pair | Contacts in the primitive cell | Mean length (Å) | Static variance (Å²) | Thermal σ² at 20 K (Å²) | At 300 K | Range of lengths (Å) | Range of σ² at 300 K |
| --- | --- | --- | --- | --- | --- | --- | --- |
| Fe–I | 24 | 2.818 | 0.0001 | 0.0032 | 0.0110 | 2.795 to 2.833 | 0.0100 to 0.0121 |
| Ni–I | 24 | 2.757 | 0.0001 | 0.0032 | 0.0111 | 2.734 to 2.774 | 0.0098 to 0.0124 |
| Zn–I | 16 | 2.607 | 0.0000 | 0.0022 | 0.0058 | 2.595 to 2.613 | 0.0056 to 0.0060 |

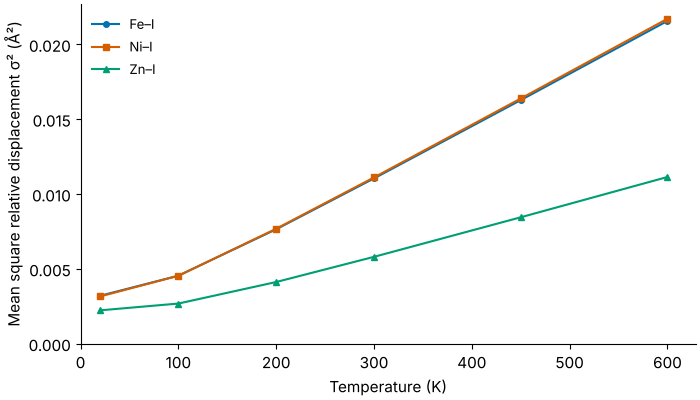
The mean σ² of each kind of near contact in ordering F3-15. A stiff bond has a small value that rises slowly.

#### Pair distribution

Every pair within 13.5 Å adds a Gaussian of variance σ² at its distance. With ρᵢⱼ(r) the pairs of two elements per Å and per atom, each counted from both of its atoms, ρ the atoms per Å³ and w an element's weight, G(r) = Σ wᵢ·wⱼ·ρᵢⱼ(r)/(⟨w⟩²·r) − 4πr·ρ. Here ρ = 1/32.838. For X-rays w is taken as the atomic number, and for neutrons it is the natural element's scattering length in pymatgen's table. At 300 K, in 1/Å²:

| r (Å) | X-rays | neutrons |
| --- | --- | --- |
| 1.20 | −0.46 | −0.46 |
| 1.30 | −0.50 | −0.50 |
| 1.40 | −0.54 | −0.54 |
| 1.50 | −0.57 | −0.57 |
| 1.60 | −0.61 | −0.61 |
| 1.70 | −0.65 | −0.65 |
| 1.80 | −0.69 | −0.69 |
| 1.90 | −0.73 | −0.73 |
| 2.00 | −0.77 | −0.77 |
| 2.10 | −0.80 | −0.80 |
| 2.20 | −0.84 | −0.84 |
| 2.30 | −0.88 | −0.88 |
| 2.40 | −0.87 | −0.87 |
| 2.50 | −0.31 | −0.27 |
| 2.60 | 1.06 | 1.49 |
| 2.70 | 1.52 | 3.01 |
| 2.80 | 1.43 | 3.40 |
| 2.90 | 0.28 | 1.40 |
| 3.00 | −0.80 | −0.51 |
| 3.10 | −1.15 | −1.12 |
| 3.20 | −1.22 | −1.22 |
| 3.30 | −1.26 | −1.26 |
| 3.40 | −1.30 | −1.30 |
| 3.50 | −1.31 | −1.32 |
| 3.60 | −1.15 | −1.24 |
| 3.70 | −0.30 | −0.69 |
| 3.80 | 1.59 | 0.81 |
| 3.90 | 3.57 | 2.86 |
| 4.00 | 4.15 | 3.75 |
| 4.10 | 3.25 | 2.66 |
| 4.20 | 1.84 | 0.89 |
| 4.30 | 0.59 | −0.30 |
| 4.40 | −0.33 | −0.91 |
| 4.50 | −0.86 | −1.12 |
| 4.60 | −0.92 | −0.91 |
| 4.70 | −0.52 | −0.18 |
| 4.80 | −0.02 | 0.65 |
| 4.90 | 0.05 | 0.80 |
| 5.00 | −0.44 | 0.05 |
| 5.10 | −1.08 | −0.90 |
| 5.20 | −1.50 | −1.48 |
| 5.30 | −1.56 | −1.63 |
| 5.40 | −1.24 | −1.43 |
| 5.50 | −0.71 | −1.10 |
| 5.60 | −0.35 | −0.89 |
| 5.70 | −0.37 | −0.92 |
| 5.80 | −0.60 | −1.07 |
| 5.90 | −0.79 | −1.12 |
| 6.00 | −0.78 | −0.87 |
| 6.10 | −0.39 | 0.03 |
| 6.20 | 0.34 | 1.47 |
| 6.30 | 0.77 | 2.38 |
| 6.40 | 0.43 | 1.87 |
| 6.50 | −0.29 | 0.57 |
| 6.60 | −0.50 | −0.24 |
| 6.70 | 0.36 | 0.11 |
| 6.80 | 1.94 | 1.31 |
| 6.90 | 3.00 | 2.24 |
| 7.00 | 2.67 | 1.95 |
| 7.10 | 1.32 | 0.72 |
| 7.20 | −0.09 | −0.56 |
| 7.30 | −1.04 | −1.38 |
| 7.40 | −1.47 | −1.78 |
| 7.50 | −1.50 | −1.86 |
| 7.60 | −1.23 | −1.67 |
| 7.70 | −0.73 | −1.18 |
| 7.80 | −0.04 | −0.33 |
| 7.90 | 0.67 | 0.64 |
| 8.00 | 0.95 | 1.09 |

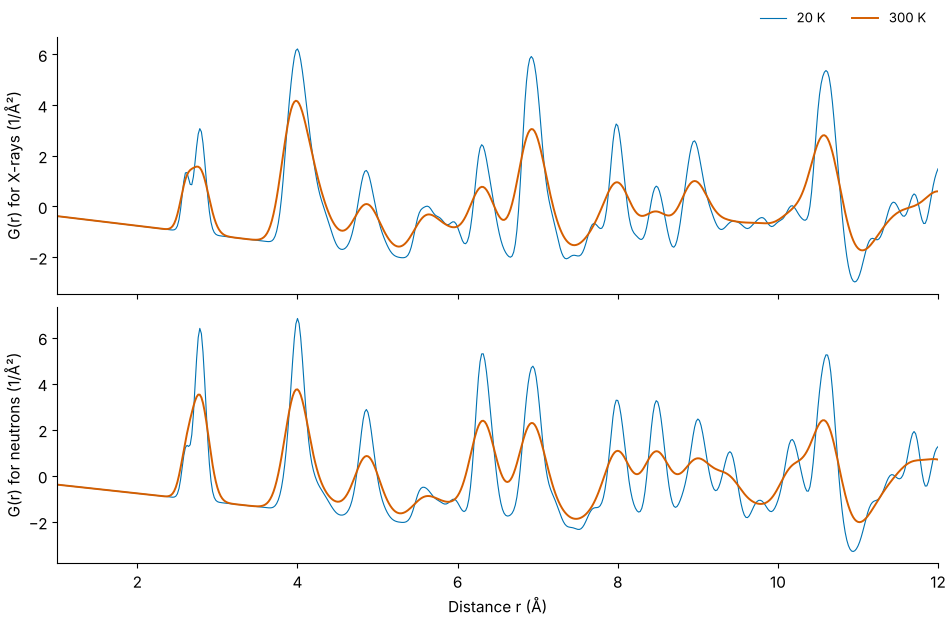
The reduced pair distribution function of ordering F3-15 at 20 and 300 K, weighted for X-rays and for neutrons. The peaks' widths come from harmonic vibration alone, with no instrument's blur.

#### Kinetic energies and isotopes

An atom's kinetic energy K is half of its share of every mode's energy, and its mean force constant is its mass times its mean square angular frequency. K exceeds the classical 3kT/2 by an amount that, when hot, goes as the force constant over the mass, so among one element's sites the stiffest draws the heavy isotopes most. Modes too soft to count elsewhere are given their classical energy here. For a nominal isotope one unit heavier than the element's mean mass m, whether or not it has one, ln β = (K/kT − 3/2)/(m + 1), to first order in the mass. For the first site below at 300 K that is (40.236/25.852 − 1.5)/(55.84 + 1) = 0.99×10⁻³. Between two phases at equilibrium the difference of their 1000 ln β is the vibrational part of the fractionation, per thousand. In the heaviest elements the nucleus's size matters more.

| Element | Atoms | Nearest neighbour (Å) | K at 20 K (meV) | K at 300 K | K at 600 K | Force constant (N/m) | 1000 ln β at 300 K | At 600 K |
| --- | --- | --- | --- | --- | --- | --- | --- | --- |
| Fe | 1 | 2.808 | 12.536 | 40.236 | 78.290 | 65 | 0.99 | 0.25 |
| Fe | 1 | 2.811 | 12.528 | 40.234 | 78.289 | 65 | 0.99 | 0.25 |
| Fe | 1 | 2.795 | 12.545 | 40.240 | 78.292 | 65 | 0.99 | 0.25 |
| Fe | 1 | 2.796 | 12.541 | 40.239 | 78.292 | 65 | 0.99 | 0.25 |
| Ni | 1 | 2.747 | 12.986 | 40.303 | 78.324 | 72 | 0.99 | 0.25 |
| Ni | 1 | 2.735 | 13.008 | 40.310 | 78.327 | 72 | 0.99 | 0.25 |
| Ni | 1 | 2.734 | 13.008 | 40.310 | 78.327 | 72 | 0.99 | 0.25 |
| Ni | 1 | 2.749 | 12.991 | 40.304 | 78.324 | 72 | 0.99 | 0.25 |
| Zn | 1 | 2.596 | 13.488 | 40.595 | 78.473 | 95 | 1.06 | 0.27 |
| Zn | 1 | 2.596 | 13.494 | 40.597 | 78.474 | 96 | 1.06 | 0.27 |
| Zn | 1 | 2.595 | 13.506 | 40.601 | 78.476 | 96 | 1.06 | 0.27 |
| Zn | 1 | 2.596 | 13.500 | 40.599 | 78.475 | 96 | 1.06 | 0.27 |
| I | 1 | 2.735 | 8.465 | 39.454 | 77.895 | 68 | 0.20 | 0.05 |
| I | 1 | 2.767 | 8.360 | 39.437 | 77.887 | 67 | 0.20 | 0.05 |
| I | 1 | 2.613 | 8.090 | 39.512 | 77.925 | 74 | 0.22 | 0.06 |
| I | 1 | 2.739 | 8.443 | 39.450 | 77.893 | 68 | 0.20 | 0.05 |
| I | 1 | 2.756 | 8.215 | 39.413 | 77.874 | 64 | 0.19 | 0.05 |
| I | 1 | 2.761 | 8.399 | 39.447 | 77.892 | 68 | 0.20 | 0.05 |
| I | 1 | 2.764 | 8.396 | 39.445 | 77.891 | 67 | 0.20 | 0.05 |
| I | 1 | 2.612 | 8.132 | 39.518 | 77.929 | 75 | 0.22 | 0.06 |
| I | 1 | 2.596 | 8.172 | 39.521 | 77.930 | 75 | 0.22 | 0.06 |
| I | 1 | 2.596 | 8.176 | 39.522 | 77.931 | 76 | 0.23 | 0.06 |
| I | 1 | 2.774 | 8.243 | 39.419 | 77.878 | 65 | 0.19 | 0.05 |
| I | 1 | 2.774 | 8.114 | 39.400 | 77.868 | 63 | 0.19 | 0.05 |
| I | 1 | 2.760 | 8.404 | 39.448 | 77.892 | 68 | 0.20 | 0.05 |
| I | 1 | 2.749 | 8.397 | 39.439 | 77.888 | 67 | 0.20 | 0.05 |
| I | 1 | 2.612 | 8.134 | 39.519 | 77.929 | 75 | 0.22 | 0.06 |
| I | 1 | 2.772 | 8.280 | 39.427 | 77.882 | 66 | 0.20 | 0.05 |
| I | 1 | 2.774 | 8.107 | 39.399 | 77.868 | 63 | 0.19 | 0.05 |
| I | 1 | 2.734 | 8.474 | 39.455 | 77.896 | 68 | 0.20 | 0.05 |
| I | 1 | 2.742 | 8.428 | 39.446 | 77.891 | 68 | 0.20 | 0.05 |
| I | 1 | 2.613 | 8.091 | 39.512 | 77.925 | 74 | 0.22 | 0.06 |
| I | 1 | 2.595 | 8.177 | 39.523 | 77.931 | 76 | 0.23 | 0.06 |
| I | 1 | 2.596 | 8.174 | 39.522 | 77.930 | 75 | 0.22 | 0.06 |
| I | 1 | 2.747 | 8.411 | 39.443 | 77.890 | 67 | 0.20 | 0.05 |
| I | 1 | 2.757 | 8.208 | 39.411 | 77.874 | 64 | 0.19 | 0.05 |

### Ordering F3-7

The phonons are the learned potential's, from a supercell of 1332 atoms and a mesh of 12×12×4 wave vectors. Distances are those of its static structure, with no thermal expansion.

#### Near contacts

Each row is a set of contacts that symmetry makes equal, in the first shell of its two elements. Two elements are listed if their shortest distance is within 1.25 times the larger of their nearest-neighbour distances. A shell ends at the widest gap in their distances that begins within 1.35 times the shortest. σ² is in Å². The last column is the share of the two atoms' separate motion at 300 K that their moving together removes.

| Pair | Length (Å) | In the primitive cell | σ² at 20 K | σ² at 100 K | σ² at 200 K | σ² at 300 K | σ² at 450 K | σ² at 600 K | Correlation |
| --- | --- | --- | --- | --- | --- | --- | --- | --- | --- |
| Fe–I | 2.795 | 2 | 0.0030 | 0.0042 | 0.0069 | 0.0099 | 0.0146 | 0.0193 | 69% |
| Fe–I | 2.797 | 2 | 0.0030 | 0.0042 | 0.0069 | 0.0099 | 0.0146 | 0.0193 | 70% |
| Fe–I | 2.810 | 1 | 0.0031 | 0.0044 | 0.0073 | 0.0106 | 0.0156 | 0.0207 | 67% |
| Fe–I | 2.812 | 1 | 0.0031 | 0.0044 | 0.0074 | 0.0107 | 0.0157 | 0.0209 | 68% |
| Fe–I | 2.815 | 1 | 0.0032 | 0.0047 | 0.0079 | 0.0114 | 0.0169 | 0.0224 | 68% |
| Fe–I | 2.818 | 2 | 0.0032 | 0.0045 | 0.0076 | 0.0109 | 0.0161 | 0.0214 | 67% |
| Fe–I | 2.819 | 2 | 0.0032 | 0.0045 | 0.0075 | 0.0108 | 0.0159 | 0.0211 | 67% |
| Fe–I | 2.819 | 2 | 0.0032 | 0.0045 | 0.0075 | 0.0108 | 0.0160 | 0.0212 | 67% |
| Fe–I | 2.821 | 2 | 0.0032 | 0.0046 | 0.0077 | 0.0111 | 0.0163 | 0.0217 | 67% |
| Fe–I | 2.823 | 2 | 0.0032 | 0.0046 | 0.0078 | 0.0113 | 0.0167 | 0.0221 | 67% |
| Fe–I | 2.823 | 1 | 0.0033 | 0.0048 | 0.0082 | 0.0119 | 0.0176 | 0.0233 | 68% |
| Fe–I | 2.824 | 2 | 0.0033 | 0.0047 | 0.0079 | 0.0114 | 0.0168 | 0.0223 | 67% |
| Fe–I | 2.831 | 2 | 0.0034 | 0.0049 | 0.0084 | 0.0122 | 0.0181 | 0.0240 | 66% |
| Fe–I | 2.837 | 2 | 0.0034 | 0.0051 | 0.0087 | 0.0126 | 0.0186 | 0.0247 | 65% |
| Ni–I | 2.734 | 2 | 0.0030 | 0.0041 | 0.0068 | 0.0098 | 0.0144 | 0.0191 | 66% |
| Ni–I | 2.739 | 2 | 0.0030 | 0.0042 | 0.0070 | 0.0101 | 0.0148 | 0.0196 | 66% |
| Ni–I | 2.750 | 1 | 0.0031 | 0.0043 | 0.0072 | 0.0104 | 0.0154 | 0.0204 | 64% |
| Ni–I | 2.752 | 2 | 0.0031 | 0.0045 | 0.0076 | 0.0110 | 0.0162 | 0.0214 | 66% |
| Ni–I | 2.754 | 1 | 0.0031 | 0.0045 | 0.0076 | 0.0109 | 0.0161 | 0.0213 | 65% |
| Ni–I | 2.756 | 1 | 0.0031 | 0.0045 | 0.0076 | 0.0109 | 0.0161 | 0.0214 | 64% |
| Ni–I | 2.757 | 2 | 0.0032 | 0.0045 | 0.0077 | 0.0111 | 0.0163 | 0.0217 | 64% |
| Ni–I | 2.759 | 2 | 0.0032 | 0.0046 | 0.0077 | 0.0112 | 0.0165 | 0.0219 | 65% |
| Ni–I | 2.761 | 2 | 0.0032 | 0.0046 | 0.0077 | 0.0112 | 0.0165 | 0.0219 | 63% |
| Ni–I | 2.762 | 2 | 0.0032 | 0.0045 | 0.0077 | 0.0111 | 0.0164 | 0.0217 | 63% |
| Ni–I | 2.763 | 1 | 0.0032 | 0.0047 | 0.0081 | 0.0117 | 0.0173 | 0.0230 | 64% |
| Ni–I | 2.764 | 2 | 0.0032 | 0.0046 | 0.0078 | 0.0113 | 0.0166 | 0.0220 | 63% |
| Ni–I | 2.771 | 2 | 0.0033 | 0.0049 | 0.0083 | 0.0120 | 0.0178 | 0.0236 | 61% |
| Ni–I | 2.772 | 2 | 0.0033 | 0.0048 | 0.0083 | 0.0120 | 0.0177 | 0.0235 | 61% |
| Zn–I | 2.595 | 2 | 0.0022 | 0.0026 | 0.0039 | 0.0055 | 0.0081 | 0.0106 | 90% |
| Zn–I | 2.596 | 2 | 0.0022 | 0.0026 | 0.0040 | 0.0056 | 0.0081 | 0.0107 | 90% |
| Zn–I | 2.608 | 2 | 0.0022 | 0.0027 | 0.0041 | 0.0057 | 0.0083 | 0.0110 | 86% |
| Zn–I | 2.609 | 2 | 0.0022 | 0.0027 | 0.0041 | 0.0058 | 0.0084 | 0.0110 | 86% |
| Zn–I | 2.611 | 2 | 0.0022 | 0.0027 | 0.0042 | 0.0059 | 0.0086 | 0.0113 | 86% |
| Zn–I | 2.612 | 2 | 0.0023 | 0.0027 | 0.0042 | 0.0059 | 0.0086 | 0.0114 | 86% |
| Zn–I | 2.612 | 2 | 0.0023 | 0.0027 | 0.0042 | 0.0059 | 0.0087 | 0.0114 | 86% |
| Zn–I | 2.613 | 2 | 0.0023 | 0.0027 | 0.0042 | 0.0060 | 0.0087 | 0.0115 | 86% |

Where a shell is narrow, a measurement sees its thermal σ² and the static variance of its lengths added together. By kind, and split at any gap of over 0.2 Å, these are:

| Pair | Contacts in the primitive cell | Mean length (Å) | Static variance (Å²) | Thermal σ² at 20 K (Å²) | At 300 K | Range of lengths (Å) | Range of σ² at 300 K |
| --- | --- | --- | --- | --- | --- | --- | --- |
| Fe–I | 24 | 2.818 | 0.0001 | 0.0032 | 0.0111 | 2.795 to 2.837 | 0.0099 to 0.0126 |
| Ni–I | 24 | 2.757 | 0.0001 | 0.0031 | 0.0111 | 2.734 to 2.772 | 0.0098 to 0.0120 |
| Zn–I | 16 | 2.607 | 0.0000 | 0.0022 | 0.0058 | 2.595 to 2.613 | 0.0055 to 0.0060 |

#### Pair distribution

Every pair within 13.5 Å adds a Gaussian of variance σ² at its distance. With ρᵢⱼ(r) the pairs of two elements per Å and per atom, each counted from both of its atoms, ρ the atoms per Å³ and w an element's weight, G(r) = Σ wᵢ·wⱼ·ρᵢⱼ(r)/(⟨w⟩²·r) − 4πr·ρ. Here ρ = 1/32.830. For X-rays w is taken as the atomic number, and for neutrons it is the natural element's scattering length in pymatgen's table. At 300 K, in 1/Å²:

| r (Å) | X-rays | neutrons |
| --- | --- | --- |
| 1.20 | −0.46 | −0.46 |
| 1.30 | −0.50 | −0.50 |
| 1.40 | −0.54 | −0.54 |
| 1.50 | −0.57 | −0.57 |
| 1.60 | −0.61 | −0.61 |
| 1.70 | −0.65 | −0.65 |
| 1.80 | −0.69 | −0.69 |
| 1.90 | −0.73 | −0.73 |
| 2.00 | −0.77 | −0.77 |
| 2.10 | −0.80 | −0.80 |
| 2.20 | −0.84 | −0.84 |
| 2.30 | −0.88 | −0.88 |
| 2.40 | −0.87 | −0.87 |
| 2.50 | −0.31 | −0.27 |
| 2.60 | 1.06 | 1.49 |
| 2.70 | 1.52 | 3.01 |
| 2.80 | 1.43 | 3.40 |
| 2.90 | 0.28 | 1.40 |
| 3.00 | −0.79 | −0.51 |
| 3.10 | −1.15 | −1.11 |
| 3.20 | −1.22 | −1.22 |
| 3.30 | −1.26 | −1.26 |
| 3.40 | −1.30 | −1.30 |
| 3.50 | −1.31 | −1.32 |
| 3.60 | −1.13 | −1.23 |
| 3.70 | −0.29 | −0.69 |
| 3.80 | 1.52 | 0.79 |
| 3.90 | 3.50 | 2.84 |
| 4.00 | 4.23 | 3.80 |
| 4.10 | 3.35 | 2.70 |
| 4.20 | 1.83 | 0.87 |
| 4.30 | 0.55 | −0.33 |
| 4.40 | −0.34 | −0.91 |
| 4.50 | −0.86 | −1.12 |
| 4.60 | −0.91 | −0.90 |
| 4.70 | −0.51 | −0.17 |
| 4.80 | 0.00 | 0.68 |
| 4.90 | 0.06 | 0.82 |
| 5.00 | −0.45 | 0.05 |
| 5.10 | −1.11 | −0.92 |
| 5.20 | −1.52 | −1.52 |
| 5.30 | −1.58 | −1.66 |
| 5.40 | −1.26 | −1.48 |
| 5.50 | −0.72 | −1.13 |
| 5.60 | −0.35 | −0.89 |
| 5.70 | −0.36 | −0.90 |
| 5.80 | −0.58 | −1.04 |
| 5.90 | −0.77 | −1.10 |
| 6.00 | −0.77 | −0.85 |
| 6.10 | −0.37 | 0.06 |
| 6.20 | 0.37 | 1.54 |
| 6.30 | 0.80 | 2.45 |
| 6.40 | 0.41 | 1.87 |
| 6.50 | −0.35 | 0.49 |
| 6.60 | −0.52 | −0.32 |
| 6.70 | 0.40 | 0.07 |
| 6.80 | 2.02 | 1.33 |
| 6.90 | 3.07 | 2.29 |
| 7.00 | 2.67 | 1.98 |
| 7.10 | 1.27 | 0.70 |
| 7.20 | −0.14 | −0.58 |
| 7.30 | −1.08 | −1.41 |
| 7.40 | −1.52 | −1.81 |
| 7.50 | −1.59 | −1.91 |
| 7.60 | −1.34 | −1.74 |
| 7.70 | −0.79 | −1.24 |
| 7.80 | 0.01 | −0.34 |
| 7.90 | 0.80 | 0.69 |
| 8.00 | 1.06 | 1.16 |

#### Kinetic energies and isotopes

An atom's kinetic energy K is half of its share of every mode's energy, and its mean force constant is its mass times its mean square angular frequency. K exceeds the classical 3kT/2 by an amount that, when hot, goes as the force constant over the mass, so among one element's sites the stiffest draws the heavy isotopes most. Modes too soft to count elsewhere are given their classical energy here. For a nominal isotope one unit heavier than the element's mean mass m, whether or not it has one, ln β = (K/kT − 3/2)/(m + 1), to first order in the mass. For the first site below at 300 K that is (40.253/25.852 − 1.5)/(55.84 + 1) = 1.00×10⁻³. Between two phases at equilibrium the difference of their 1000 ln β is the vibrational part of the fractionation, per thousand. In the heaviest elements the nucleus's size matters more.

| Element | Atoms | Nearest neighbour (Å) | K at 20 K (meV) | K at 300 K | K at 600 K | Force constant (N/m) | 1000 ln β at 300 K | At 600 K |
| --- | --- | --- | --- | --- | --- | --- | --- | --- |
| Fe | 1 | 2.810 | 12.630 | 40.253 | 78.299 | 66 | 1.00 | 0.25 |
| Fe | 2 | 2.795 | 12.493 | 40.233 | 78.289 | 65 | 0.99 | 0.25 |
| Fe | 1 | 2.815 | 12.466 | 40.223 | 78.283 | 65 | 0.98 | 0.25 |
| Ni | 1 | 2.752 | 13.012 | 40.312 | 78.328 | 72 | 0.99 | 0.25 |
| Ni | 2 | 2.734 | 12.986 | 40.302 | 78.323 | 72 | 0.99 | 0.25 |
| Ni | 1 | 2.750 | 13.020 | 40.307 | 78.325 | 72 | 0.99 | 0.25 |
| Zn | 2 | 2.595 | 13.499 | 40.599 | 78.475 | 96 | 1.06 | 0.27 |
| Zn | 2 | 2.596 | 13.506 | 40.600 | 78.476 | 96 | 1.06 | 0.27 |
| I | 2 | 2.752 | 8.435 | 39.454 | 77.895 | 68 | 0.20 | 0.05 |
| I | 1 | 2.754 | 8.324 | 39.432 | 77.884 | 66 | 0.20 | 0.05 |
| I | 1 | 2.612 | 8.128 | 39.519 | 77.929 | 75 | 0.22 | 0.06 |
| I | 2 | 2.739 | 8.425 | 39.446 | 77.891 | 68 | 0.20 | 0.05 |
| I | 1 | 2.771 | 8.178 | 39.407 | 77.872 | 64 | 0.19 | 0.05 |
| I | 2 | 2.734 | 8.470 | 39.454 | 77.895 | 68 | 0.20 | 0.05 |
| I | 2 | 2.759 | 8.395 | 39.446 | 77.891 | 68 | 0.20 | 0.05 |
| I | 1 | 2.612 | 8.107 | 39.515 | 77.927 | 75 | 0.22 | 0.06 |
| I | 2 | 2.595 | 8.183 | 39.523 | 77.931 | 76 | 0.23 | 0.06 |
| I | 2 | 2.596 | 8.175 | 39.521 | 77.930 | 75 | 0.22 | 0.06 |
| I | 1 | 2.750 | 8.421 | 39.440 | 77.888 | 67 | 0.20 | 0.05 |
| I | 1 | 2.763 | 8.118 | 39.401 | 77.869 | 63 | 0.19 | 0.05 |
| I | 1 | 2.815 | 8.287 | 39.429 | 77.883 | 66 | 0.20 | 0.05 |
| I | 1 | 2.613 | 8.081 | 39.511 | 77.925 | 74 | 0.22 | 0.06 |
| I | 1 | 2.756 | 8.270 | 39.417 | 77.877 | 65 | 0.19 | 0.05 |
| I | 1 | 2.611 | 8.145 | 39.521 | 77.930 | 75 | 0.22 | 0.06 |
| I | 1 | 2.772 | 8.265 | 39.418 | 77.877 | 65 | 0.19 | 0.05 |
| I | 1 | 2.823 | 8.028 | 39.390 | 77.863 | 62 | 0.19 | 0.05 |

### Limits

As a test, six supercells were drawn from the harmonic phonons' own distribution of displacements, with zero-point motion. This is the rms force that the harmonic constants miss in them, as a share of the whole, at the first of 100, 300 and 600 K where it passes 40%. The test's supercell is smaller than the phonons', and has harmonic constants of its own. A large share need not shift an element's mean frequency much.

| T (K) | All atoms of ordering F3-15 | Fe | Ni | Zn | I |
| --- | --- | --- | --- | --- | --- |
| 600 | 43% | 42% | 52% | 41% | 42% |

| T (K) | All atoms of ordering F3-7 | Fe | Ni | Zn | I |
| --- | --- | --- | --- | --- | --- |
| 600 | 43% | 50% | 49% | 40% | 41% |

The motion is harmonic, so the peaks are symmetric. These values have no error bar of their own. The potential has no spins, so magnetic order, its heat capacity and its coupling to the lattice are left out. In ordering F3-15 43% of the rms force at 600 K isn't harmonic, so its values at that temperature and above are rough. In ordering F3-7 43% of the rms force at 600 K isn't harmonic, so its values at that temperature and above are rough. No separate long-range electric term is added to the phonons, so the splitting of longitudinal from transverse optical modes is missing at Γ and rough near it.

## Carrier masses and polarons of ZnFeNiI6 (F3)

The bands are VASP's, in r²SCAN, with a Hubbard U where the polymorph has one.

The values are those of one ordering, F3-15, which stands for 76% of the polymorph at 300 K. The other orderings are left out, and so is the scattering by disorder.

### The bands

The cell, in Å, is the one relaxed in r²SCAN+rVV10, with 36 atoms. Tensors below are in its Cartesian frame, directions in square brackets are the nearest short multiples of its vectors, within 8°, and k-points are fractions of its reciprocal vectors.

```
    8.0015    -0.0317     0.0027
    3.8856     6.9968     0.0015
    0.9737     0.5759    21.4866
```

The density was found in r²SCAN+U without spin–orbit coupling, in VASP, with plane waves to 500 eV on a 4×4×2 mesh. rVV10, which serves the forces, is left out. U − J is 2.2 eV on Fe d, as fixed by matching HSE06's moment in this compound; 2.3 eV on Ni d, as fixed by matching HSE06's moment in this compound. The moments were started parallel, which needn't be the lowest order, and the cell ended with 24.0 μB. That state is kept at every temperature. That parts the two spins' edges by 58 meV for holes and over 1.2 eV for electrons. Once heat disorders the moments both spins would count alike, which can double a band's effective density of states and add up to (k/e) ln 2 to the size of its Seebeck coefficient.

VASP printed these iterations, with the energy, its change and the residuals:

```
       N       E                     dE             d eps       ncg     rms          rms(c)
DAV:   1     0.601587162660E+04    0.60159E+04   -0.12750E+05 22230   0.207E+03
DAV:   2     0.818598377666E+03   -0.51973E+04   -0.49813E+04 24510   0.910E+02
DAV:   3    -0.532085548927E+03   -0.13507E+04   -0.12370E+04 34200   0.574E+02
DAV:   4    -0.787921108412E+03   -0.25584E+03   -0.23994E+03 35970   0.339E+02
DAV:   5    -0.829059477434E+03   -0.41138E+02   -0.39928E+02 35820   0.145E+02
DAV:   6    -0.837624114441E+03   -0.85646E+01   -0.83256E+01 36000   0.542E+01    0.573E+01
DAV:   7    -0.741500649131E+03    0.96123E+02   -0.29241E+02 28905   0.237E+02    0.389E+01
DAV:   8    -0.741471310380E+03    0.29339E-01   -0.48957E+01 34245   0.158E+02    0.238E+01
DAV:   9    -0.742984790479E+03   -0.15135E+01   -0.11867E+01 35160   0.430E+01    0.182E+01
DAV:  10    -0.745014415484E+03   -0.20296E+01   -0.83415E+00 33465   0.557E+01    0.248E+01
DAV:  11    -0.744275389657E+03    0.73903E+00   -0.44001E+00 34170   0.460E+01    0.132E+01
DAV:  12    -0.745242374933E+03   -0.96699E+00   -0.48891E+00 35265   0.231E+01    0.102E+01
DAV:  13    -0.745660593258E+03   -0.41822E+00   -0.18783E+00 35685   0.139E+01    0.696E+00
DAV:  14    -0.746166154774E+03   -0.50556E+00   -0.33626E-01 35460   0.618E+00    0.612E+00
DAV:  15    -0.746981093840E+03   -0.81494E+00   -0.66091E-01 35070   0.129E+01    0.312E+00
DAV:  16    -0.747123495449E+03   -0.14240E+00   -0.34989E-01 35820   0.600E+00    0.169E+00
DAV:  17    -0.747204871738E+03   -0.81376E-01   -0.91526E-02 35235   0.587E+00    0.809E-01
DAV:  18    -0.747219246843E+03   -0.14375E-01   -0.36111E-02 34185   0.222E+00    0.651E-01
DAV:  19    -0.747224856613E+03   -0.56098E-02   -0.10521E-02 33420   0.185E+00    0.507E-01
DAV:  20    -0.747230770248E+03   -0.59136E-02   -0.86851E-03 32355   0.191E+00    0.364E-01
DAV:  21    -0.747234465852E+03   -0.36956E-02   -0.86527E-03 33045   0.127E+00    0.310E-01
DAV:  22    -0.747236998322E+03   -0.25325E-02   -0.53916E-03 32535   0.122E+00    0.234E-01
DAV:  23    -0.747238681207E+03   -0.16829E-02   -0.31310E-03 28710   0.690E-01    0.193E-01
DAV:  24    -0.747240493570E+03   -0.18124E-02   -0.28770E-03 28200   0.931E-01    0.149E-01
DAV:  25    -0.747241782711E+03   -0.12891E-02   -0.34265E-03 29235   0.658E-01    0.133E-01
DAV:  26    -0.747242647093E+03   -0.86438E-03   -0.12837E-03 23910   0.456E-01    0.123E-01
DAV:  27    -0.747244006356E+03   -0.13593E-02   -0.26119E-03 27165   0.728E-01    0.117E-01
DAV:  28    -0.747245009748E+03   -0.10034E-02   -0.23920E-03 27105   0.498E-01    0.108E-01
DAV:  29    -0.747246113540E+03   -0.11038E-02   -0.23091E-03 26925   0.691E-01    0.102E-01
DAV:  30    -0.747247161317E+03   -0.10478E-02   -0.27361E-03 27015   0.649E-01    0.958E-02
DAV:  31    -0.747248279861E+03   -0.11185E-02   -0.37156E-03 28785   0.824E-01    0.931E-02
DAV:  32    -0.747249355465E+03   -0.10756E-02   -0.40679E-03 28545   0.778E-01    0.885E-02
DAV:  33    -0.747250302180E+03   -0.94671E-03   -0.26987E-03 25605   0.624E-01    0.795E-02
DAV:  34    -0.747251124338E+03   -0.82216E-03   -0.48751E-03 30090   0.900E-01    0.817E-02
DAV:  35    -0.747252072163E+03   -0.94782E-03   -0.34891E-03 26535   0.630E-01    0.706E-02
DAV:  36    -0.747252778735E+03   -0.70657E-03   -0.24433E-03 26385   0.646E-01    0.659E-02
DAV:  37    -0.747253319843E+03   -0.54111E-03   -0.44161E-03 30075   0.826E-01    0.688E-02
DAV:  38    -0.747254120756E+03   -0.80091E-03   -0.27068E-03 25710   0.485E-01    0.577E-02
DAV:  39    -0.747254471396E+03   -0.35064E-03   -0.25638E-03 26145   0.719E-01    0.606E-02
DAV:  40    -0.747255082657E+03   -0.61126E-03   -0.29864E-03 28260   0.527E-01    0.528E-02
DAV:  41    -0.747255452870E+03   -0.37021E-03   -0.21265E-03 26175   0.621E-01    0.528E-02
DAV:  42    -0.747255861965E+03   -0.40910E-03   -0.28366E-03 27960   0.654E-01    0.526E-02
DAV:  43    -0.747256301058E+03   -0.43909E-03   -0.22370E-03 25845   0.463E-01    0.461E-02
DAV:  44    -0.747256533906E+03   -0.23285E-03   -0.73355E-04 21705   0.250E-01    0.452E-02
DAV:  45    -0.747256661879E+03   -0.12797E-03   -0.40526E-04 19410   0.280E-01    0.423E-02
DAV:  46    -0.747256448551E+03    0.21333E-03   -0.22187E-04 18315   0.377E-01    0.465E-02
DAV:  47    -0.747256519055E+03   -0.70504E-04   -0.80156E-05 13335   0.105E-01
   1 F= -.74725652E+03 E0= -.74725652E+03  d E =-.160244E-27  mag=    23.9998
```

Transport needs the bands' slopes within a few kT of each edge, which a uniform mesh smooths over where a valley is narrow. So the levels were found on a 6×6×2 mesh, and its spacing was then halved at some of the places where a band bends sharply near an edge, the sharpest first. That gave 217 distinct k-points, 40 of them on the uniform mesh. 49 valence and 20 conduction levels come within 1.2 eV of the edges, and BoltzTraP2 fitted each by a Fourier series that reaches 159 Å in real space. The density, the levels and the fit took 21246 s on 60 CPUs (AMD EPYC).

These are the levels in eV that VASP returned at the 160 k-points that come nearest to either edge, with the nearest first. V1 is the highest valence level and C1 the lowest conduction level.

| k | V3 | V2 | V1 | C1 | C2 | C3 |
| --- | --- | --- | --- | --- | --- | --- |
| (0.167, 0, 0) | 2.5848 | 2.6713 | 2.7365 | 4.6778 | 4.6912 | 4.6993 |
| (0.167, 0, 0.25) | 2.5855 | 2.6716 | 2.7364 | 4.6781 | 4.6907 | 4.6990 |
| (0.5, 0, 0) | 2.6627 | 2.6714 | 2.6744 | 4.5250 | 4.5294 | 4.5715 |
| (0.5, 0, 0.5) | 2.6628 | 2.6717 | 2.6741 | 4.5250 | 4.5312 | 4.5704 |
| (0.5, 0, 0.25) | 2.6628 | 2.6716 | 2.6742 | 4.5250 | 4.5304 | 4.5710 |
| (0.083, 0, 0) | 2.6649 | 2.6763 | 2.7362 | 4.7011 | 4.7151 | 4.7404 |
| (0, 0, 0) | 2.6807 | 2.7216 | 2.7359 | 4.7084 | 4.7219 | 4.7536 |
| (0.083, 0, 0.25) | 2.6594 | 2.6780 | 2.7356 | 4.7017 | 4.7147 | 4.7403 |
| (0.167, 0, −0.25) | 2.5851 | 2.6730 | 2.7353 | 4.6780 | 4.6916 | 4.6991 |
| (0.167, 0, 0.5) | 2.5859 | 2.6733 | 2.7352 | 4.6782 | 4.6910 | 4.6989 |
| (0, 0, 0.25) | 2.6841 | 2.7179 | 2.7349 | 4.7089 | 4.7218 | 4.7537 |
| (0.083, 0, −0.25) | 2.6618 | 2.6796 | 2.7347 | 4.7015 | 4.7150 | 4.7405 |
| (0.083, 0, 0.5) | 2.6532 | 2.6809 | 2.7341 | 4.7021 | 4.7147 | 4.7404 |
| (0, 0, 0.5) | 2.6989 | 2.7099 | 2.7338 | 4.7094 | 4.7216 | 4.7537 |
| (0.417, 0, 0.25) | 2.6559 | 2.6681 | 2.6985 | 4.5289 | 4.5528 | 4.5764 |
| (0.25, 0, 0.25) | 2.6318 | 2.6588 | 2.7319 | 4.6238 | 4.6423 | 4.6563 |
| (0.25, 0, 0) | 2.6313 | 2.6589 | 2.7318 | 4.6248 | 4.6419 | 4.6562 |
| (0.417, 0, 0) | 2.6560 | 2.6679 | 2.6984 | 4.5295 | 4.5520 | 4.5763 |
| (0, 0.25, 0) | 2.6029 | 2.6739 | 2.7317 | 4.6932 | 4.7363 | 4.7597 |
| (0, 0.25, 0.25) | 2.6027 | 2.6738 | 2.7317 | 4.6934 | 4.7362 | 4.7590 |
| (0, 0.167, 0) | 2.5632 | 2.6763 | 2.7313 | 4.7490 | 4.7605 | 4.7739 |
| (0.417, 0, 0.5) | 2.6561 | 2.6682 | 2.6981 | 4.5301 | 4.5528 | 4.5752 |
| (0, 0.167, 0.25) | 2.5681 | 2.6766 | 2.7311 | 4.7490 | 4.7603 | 4.7735 |
| (0.25, 0, 0.5) | 2.6319 | 2.6600 | 2.7309 | 4.6242 | 4.6428 | 4.6558 |
| (0, 0.25, 0.5) | 2.6036 | 2.6747 | 2.7308 | 4.6930 | 4.7345 | 4.7592 |
| (0, 0.25, −0.25) | 2.6038 | 2.6749 | 2.7308 | 4.6928 | 4.7346 | 4.7598 |
| (0.25, 0, −0.25) | 2.6315 | 2.6602 | 2.7308 | 4.6252 | 4.6424 | 4.6556 |
| (0.417, 0, −0.25) | 2.6561 | 2.6680 | 2.6980 | 4.5307 | 4.5520 | 4.5752 |
| (0, 0.167, −0.25) | 2.5696 | 2.6778 | 2.7302 | 4.7494 | 4.7603 | 4.7735 |
| (0, 0.167, 0.5) | 2.5756 | 2.6781 | 2.7299 | 4.7494 | 4.7601 | 4.7730 |
| (0, 0.083, 0) | 2.6734 | 2.6758 | 2.7273 | 4.7235 | 4.7380 | 4.7622 |
| (0, 0.083, 0.25) | 2.6671 | 2.6783 | 2.7267 | 4.7234 | 4.7383 | 4.7623 |
| (0.292, 0, 0) | 2.6478 | 2.6492 | 2.7264 | 4.5924 | 4.6171 | 4.6302 |
| (0, 0.083, −0.25) | 2.6702 | 2.6787 | 2.7259 | 4.7243 | 4.7377 | 4.7622 |
| (0.292, 0, −0.125) | 2.6478 | 2.6498 | 2.7259 | 4.5931 | 4.6169 | 4.6299 |
| (0, 0.083, 0.5) | 2.6627 | 2.6802 | 2.7253 | 4.7242 | 4.7380 | 4.7622 |
| (0, 0.333, 0.25) | 2.6282 | 2.6695 | 2.7251 | 4.6195 | 4.6807 | 4.7006 |
| (0, 0.333, 0) | 2.6286 | 2.6697 | 2.7250 | 4.6193 | 4.6794 | 4.7009 |
| (0.083, 0.083, 0) | 2.6686 | 2.6697 | 2.7248 | 4.7241 | 4.7386 | 4.7658 |
| (0, 0.333, 0.5) | 2.6286 | 2.6699 | 2.7244 | 4.6193 | 4.6796 | 4.7007 |
| (0, 0.333, −0.25) | 2.6290 | 2.6701 | 2.7243 | 4.6190 | 4.6783 | 4.7011 |
| (0.083, 0.083, −0.25) | 2.6684 | 2.6771 | 2.7214 | 4.7250 | 4.7383 | 4.7658 |
| (0.167, 0.167, 0) | 2.6414 | 2.6446 | 2.7210 | 4.7541 | 4.7724 | 4.7764 |
| (0.417, −0.083, 0.25) | 2.6426 | 2.6460 | 2.6585 | 4.5403 | 4.5616 | 4.5866 |
| (0.417, −0.083, 0) | 2.6427 | 2.6458 | 2.6585 | 4.5404 | 4.5605 | 4.5868 |
| (0.083, 0.083, 0.25) | 2.6683 | 2.6808 | 2.7199 | 4.7243 | 4.7387 | 4.7659 |
| (0.417, −0.083, 0.5) | 2.6431 | 2.6459 | 2.6582 | 4.5414 | 4.5611 | 4.5856 |
| (0.417, −0.083, −0.25) | 2.6433 | 2.6457 | 2.6582 | 4.5415 | 4.5599 | 4.5858 |
| (0.333, 0, 0.125) | 2.6496 | 2.6594 | 2.7191 | 4.5637 | 4.5930 | 4.6072 |
| (0.333, 0, 0.25) | 2.6497 | 2.6596 | 2.7190 | 4.5635 | 4.5932 | 4.6071 |
| (0.375, 0, 0.125) | 2.6552 | 2.6659 | 2.7096 | 4.5423 | 4.5712 | 4.5886 |
| (0.333, 0, 0) | 2.6497 | 2.6592 | 2.7189 | 4.5644 | 4.5927 | 4.6071 |
| (0.333, 0, −0.125) | 2.6498 | 2.6593 | 2.7185 | 4.5651 | 4.5924 | 4.6067 |
| (0.167, 0.167, −0.25) | 2.6413 | 2.6580 | 2.7183 | 4.7553 | 4.7718 | 4.7759 |
| (0.375, 0, 0) | 2.6553 | 2.6659 | 2.7094 | 4.5430 | 4.5709 | 4.5884 |
| (0.333, 0, 0.5) | 2.6498 | 2.6597 | 2.7182 | 4.5645 | 4.5930 | 4.6065 |
| (0.333, 0, −0.25) | 2.6499 | 2.6594 | 2.7181 | 4.5654 | 4.5924 | 4.6064 |
| (0.167, 0.167, 0.25) | 2.6411 | 2.6654 | 2.7161 | 4.7537 | 4.7728 | 4.7772 |
| (0.5, 0.083, 0.25) | 2.6359 | 2.6427 | 2.6574 | 4.5457 | 4.5515 | 4.5903 |
| (0.5, 0.083, 0.5) | 2.6357 | 2.6429 | 2.6575 | 4.5461 | 4.5526 | 4.5899 |
| (0.5, 0.083, 0) | 2.6358 | 2.6430 | 2.6573 | 4.5464 | 4.5511 | 4.5908 |
| (0.5, 0.083, −0.25) | 2.6356 | 2.6432 | 2.6573 | 4.5466 | 4.5523 | 4.5904 |
| (0, 0.417, 0.25) | 2.6427 | 2.6697 | 2.7141 | 4.5676 | 4.6374 | 4.6568 |
| (0, 0.417, 0) | 2.6430 | 2.6698 | 2.7140 | 4.5674 | 4.6356 | 4.6569 |
| (0.083, 0.083, 0.5) | 2.6682 | 2.6923 | 2.7139 | 4.7251 | 4.7384 | 4.7659 |
| (0, 0.417, 0.5) | 2.6428 | 2.6697 | 2.7137 | 4.5675 | 4.6377 | 4.6568 |
| (0, 0.417, −0.25) | 2.6431 | 2.6698 | 2.7136 | 4.5673 | 4.6359 | 4.6570 |
| (0, 0.5, 0) | 2.6476 | 2.6724 | 2.7075 | 4.5490 | 4.6200 | 4.6414 |
| (0.167, 0.167, 0.5) | 2.6410 | 2.6743 | 2.7121 | 4.7547 | 4.7722 | 4.7766 |
| (0, 0.5, 0.25) | 2.6475 | 2.6723 | 2.7074 | 4.5492 | 4.6214 | 4.6413 |
| (0, 0.5, 0.5) | 2.6474 | 2.6721 | 2.7073 | 4.5493 | 4.6228 | 4.6413 |
| (0.083, −0.083, 0) | 2.5823 | 2.6597 | 2.7118 | 4.7068 | 4.7218 | 4.7354 |
| (0.083, −0.083, 0.25) | 2.5821 | 2.6610 | 2.7107 | 4.7075 | 4.7214 | 4.7350 |
| (0.083, −0.083, −0.25) | 2.5800 | 2.6609 | 2.7107 | 4.7067 | 4.7221 | 4.7355 |
| (0.167, 0.083, 0) | 2.6211 | 2.6519 | 2.7098 | 4.7090 | 4.7226 | 4.7367 |
| (0.083, −0.083, 0.5) | 2.5765 | 2.6623 | 2.7097 | 4.7073 | 4.7217 | 4.7351 |
| (0.25, 0.25, 0) | 2.6006 | 2.6241 | 2.7094 | 4.7046 | 4.7364 | 4.7452 |
| (0.292, −0.042, 0) | 2.6466 | 2.6531 | 2.7090 | 4.5853 | 4.6105 | 4.6243 |
| (0.333, 0.042, 0.125) | 2.6367 | 2.6483 | 2.7090 | 4.5797 | 4.6077 | 4.6217 |
| (0.333, 0.042, 0) | 2.6368 | 2.6482 | 2.7087 | 4.5805 | 4.6074 | 4.6216 |
| (0.292, −0.042, −0.125) | 2.6467 | 2.6531 | 2.7085 | 4.5859 | 4.6103 | 4.6239 |
| (0.167, 0.083, 0.25) | 2.6230 | 2.6570 | 2.7082 | 4.7091 | 4.7224 | 4.7366 |
| (0.25, 0.25, −0.25) | 2.6006 | 2.6327 | 2.7072 | 4.7031 | 4.7385 | 4.7465 |
| (0.167, 0.083, −0.25) | 2.6236 | 2.6612 | 2.7071 | 4.7096 | 4.7222 | 4.7367 |
| (0.375, 0.042, 0.125) | 2.6464 | 2.6584 | 2.7005 | 4.5560 | 4.5844 | 4.6013 |
| (0.167, 0.083, 0.5) | 2.6257 | 2.6659 | 2.7050 | 4.7097 | 4.7220 | 4.7365 |
| (0.25, 0.25, 0.25) | 2.6005 | 2.6407 | 2.7047 | 4.7061 | 4.7366 | 4.7437 |
| (0.375, 0.042, 0) | 2.6465 | 2.6583 | 2.7003 | 4.5568 | 4.5842 | 4.6011 |
| (0.083, 0.167, 0) | 2.6208 | 2.6541 | 2.7043 | 4.7667 | 4.7805 | 4.7955 |
| (0.333, −0.042, 0) | 2.6535 | 2.6618 | 2.7005 | 4.5593 | 4.5876 | 4.6028 |
| (0.25, 0.25, 0.5) | 2.6004 | 2.6478 | 2.7018 | 4.7046 | 4.7387 | 4.7451 |
| (0.083, 0.167, −0.25) | 2.6237 | 2.6619 | 2.7017 | 4.7676 | 4.7804 | 4.7956 |
| (0.333, −0.042, −0.125) | 2.6536 | 2.6618 | 2.7002 | 4.5600 | 4.5873 | 4.6024 |
| (0.417, 0.083, 0.25) | 2.6375 | 2.6512 | 2.6548 | 4.5612 | 4.5841 | 4.6076 |
| (0.083, 0.5, −0.25) | 2.6201 | 2.6466 | 2.6607 | 4.5616 | 4.6345 | 4.6510 |
| (0.083, 0.5, 0) | 2.6201 | 2.6465 | 2.6610 | 4.5618 | 4.6339 | 4.6509 |
| (0.083, 0.5, 0.5) | 2.6200 | 2.6460 | 2.6608 | 4.5619 | 4.6361 | 4.6509 |
| (0.083, 0.5, 0.25) | 2.6200 | 2.6460 | 2.6611 | 4.5620 | 4.6354 | 4.6508 |
| (0.417, 0.083, 0.5) | 2.6377 | 2.6513 | 2.6541 | 4.5621 | 4.5844 | 4.6066 |
| (0.083, 0.167, 0.5) | 2.6259 | 2.6670 | 2.6989 | 4.7670 | 4.7807 | 4.7956 |
| (0.417, 0.083, 0) | 2.6375 | 2.6509 | 2.6545 | 4.5625 | 4.5838 | 4.6072 |
| (0.417, 0.083, −0.25) | 2.6377 | 2.6510 | 2.6538 | 4.5634 | 4.5840 | 4.6062 |
| (0.083, −0.417, 0) | 2.6222 | 2.6457 | 2.6589 | 4.5639 | 4.6370 | 4.6527 |
| (0.083, −0.417, −0.25) | 2.6219 | 2.6456 | 2.6589 | 4.5639 | 4.6384 | 4.6528 |
| (0.083, −0.417, 0.25) | 2.6219 | 2.6453 | 2.6588 | 4.5641 | 4.6379 | 4.6526 |
| (0.083, −0.417, 0.5) | 2.6216 | 2.6452 | 2.6588 | 4.5641 | 4.6394 | 4.6528 |
| (0.333, −0.083, 0.25) | 2.6498 | 2.6566 | 2.6596 | 4.5643 | 4.5925 | 4.6086 |
| (0.333, −0.083, 0) | 2.6497 | 2.6563 | 2.6595 | 4.5646 | 4.5918 | 4.6087 |
| (0.333, −0.083, 0.5) | 2.6502 | 2.6559 | 2.6594 | 4.5656 | 4.5921 | 4.6075 |
| (0.333, −0.083, −0.25) | 2.6501 | 2.6556 | 2.6593 | 4.5659 | 4.5913 | 4.6076 |
| (0.5, 0.5, 0) | 2.5195 | 2.6190 | 2.6204 | 4.5694 | 4.5743 | 4.6342 |
| (0.5, 0.5, 0.25) | 2.5263 | 2.6163 | 2.6182 | 4.5712 | 4.5766 | 4.6316 |
| (0.167, −0.083, 0) | 2.6061 | 2.6296 | 2.6881 | 4.6736 | 4.6835 | 4.6967 |
| (0.167, −0.083, 0.25) | 2.6066 | 2.6298 | 2.6877 | 4.6736 | 4.6833 | 4.6961 |
| (0.5, 0.5, 0.5) | 2.5319 | 2.6141 | 2.6149 | 4.5739 | 4.5781 | 4.6303 |
| (0.333, 0.333, 0) | 2.5529 | 2.5932 | 2.6872 | 4.6247 | 4.6662 | 4.6812 |
| (0.25, 0.083, 0.25) | 2.5837 | 2.6298 | 2.6870 | 4.6685 | 4.6792 | 4.6942 |
| (0.417, 0.5, 0) | 2.5307 | 2.5540 | 2.5985 | 4.5743 | 4.5965 | 4.6371 |
| (0.25, 0.083, 0) | 2.5827 | 2.6298 | 2.6868 | 4.6694 | 4.6794 | 4.6939 |
| (0.167, −0.083, −0.25) | 2.6063 | 2.6315 | 2.6864 | 4.6735 | 4.6842 | 4.6964 |
| (0.417, 0.5, −0.25) | 2.5329 | 2.5542 | 2.5975 | 4.5750 | 4.5997 | 4.6372 |
| (0.167, −0.083, 0.5) | 2.6067 | 2.6318 | 2.6859 | 4.6735 | 4.6840 | 4.6959 |
| (0.25, 0.083, 0.5) | 2.5831 | 2.6333 | 2.6853 | 4.6684 | 4.6799 | 4.6938 |
| (0.083, −0.167, 0) | 2.5918 | 2.6356 | 2.6852 | 4.7127 | 4.7297 | 4.7412 |
| (0.25, 0.083, −0.25) | 2.5819 | 2.6333 | 2.6852 | 4.6693 | 4.6801 | 4.6936 |
| (0.333, 0.333, −0.25) | 2.5624 | 2.6001 | 2.6852 | 4.6236 | 4.6687 | 4.6824 |
| (0.083, −0.167, −0.25) | 2.5918 | 2.6353 | 2.6848 | 4.7131 | 4.7296 | 4.7409 |
| (0.083, 0.25, −0.25) | 2.5789 | 2.6421 | 2.6847 | 4.7368 | 4.7705 | 4.7969 |
| (0.083, 0.25, 0.5) | 2.5819 | 2.6424 | 2.6846 | 4.7368 | 4.7700 | 4.7961 |
| (0.417, 0.417, −0.25) | 2.5587 | 2.5829 | 2.6541 | 4.5770 | 4.6082 | 4.6428 |
| (0.417, 0.417, 0) | 2.5543 | 2.5829 | 2.6560 | 4.5772 | 4.6049 | 4.6422 |
| (0.417, 0.5, 0.25) | 2.5324 | 2.5550 | 2.5973 | 4.5774 | 4.5969 | 4.6338 |
| (0.083, −0.167, 0.25) | 2.5925 | 2.6374 | 2.6834 | 4.7131 | 4.7289 | 4.7406 |
| (0.417, 0.5, 0.5) | 2.5346 | 2.5554 | 2.5960 | 4.5781 | 4.6001 | 4.6337 |
| (0.083, −0.167, 0.5) | 2.5926 | 2.6372 | 2.6830 | 4.7134 | 4.7288 | 4.7402 |
| (0.333, 0.333, 0.25) | 2.5546 | 2.6072 | 2.6827 | 4.6273 | 4.6672 | 4.6790 |
| (0.417, 0.417, 0.5) | 2.5658 | 2.5851 | 2.6496 | 4.5803 | 4.6094 | 4.6394 |
| (0.417, 0.417, 0.25) | 2.5648 | 2.5828 | 2.6519 | 4.5805 | 4.6061 | 4.6389 |
| (0.333, 0.333, 0.5) | 2.5591 | 2.6136 | 2.6802 | 4.6261 | 4.6697 | 4.6805 |
| (0.083, 0.333, 0.25) | 2.6146 | 2.6262 | 2.6782 | 4.6581 | 4.7118 | 4.7296 |
| (0.083, 0.333, 0) | 2.6147 | 2.6263 | 2.6780 | 4.6579 | 4.7110 | 4.7303 |
| (0.167, 0.25, 0) | 2.5905 | 2.6154 | 2.6777 | 4.7562 | 4.7677 | 4.7808 |
| (0.5, 0.417, 0) | 2.5119 | 2.5650 | 2.5882 | 4.5838 | 4.5895 | 4.6424 |
| (0.083, 0.333, 0.5) | 2.6150 | 2.6273 | 2.6773 | 4.6575 | 4.7101 | 4.7300 |
| (0.5, 0.417, −0.25) | 2.5113 | 2.5655 | 2.5880 | 4.5840 | 4.5919 | 4.6391 |
| (0.083, 0.333, −0.25) | 2.6151 | 2.6274 | 2.6771 | 4.6573 | 4.7094 | 4.7307 |
| (0.25, 0.167, 0) | 2.5896 | 2.6093 | 2.6754 | 4.7230 | 4.7273 | 4.7361 |
| (0.083, −0.25, −0.25) | 2.6174 | 2.6254 | 2.6747 | 4.6606 | 4.7097 | 4.7250 |
| (0.083, −0.25, 0) | 2.6178 | 2.6263 | 2.6745 | 4.6602 | 4.7089 | 4.7254 |
| (0.5, 0.417, 0.25) | 2.5157 | 2.5646 | 2.5861 | 4.5868 | 4.5911 | 4.6420 |
| (0.167, 0.25, 0.25) | 2.5923 | 2.6270 | 2.6741 | 4.7572 | 4.7688 | 4.7786 |
| (0.5, 0.417, 0.5) | 2.5170 | 2.5650 | 2.5856 | 4.5872 | 4.5934 | 4.6385 |
| (0.083, −0.25, 0.5) | 2.6176 | 2.6262 | 2.6734 | 4.6606 | 4.7085 | 4.7246 |
| (0.083, −0.25, 0.25) | 2.6180 | 2.6271 | 2.6733 | 4.6602 | 4.7077 | 4.7250 |
| (0.25, −0.083, 0.25) | 2.6372 | 2.6424 | 2.6731 | 4.6163 | 4.6356 | 4.6518 |
| (0.25, −0.083, 0) | 2.6370 | 2.6421 | 2.6730 | 4.6170 | 4.6349 | 4.6519 |
| (0.333, 0.083, 0.25) | 2.6141 | 2.6270 | 2.6719 | 4.6049 | 4.6305 | 4.6446 |
| (0.25, −0.083, 0.5) | 2.6378 | 2.6422 | 2.6718 | 4.6172 | 4.6357 | 4.6507 |
| (0.25, −0.083, −0.25) | 2.6377 | 2.6420 | 2.6717 | 4.6180 | 4.6350 | 4.6508 |
| (0.333, 0.083, 0) | 2.6142 | 2.6266 | 2.6716 | 4.6063 | 4.6303 | 4.6444 |

BoltzTraP2 returned 2.7368 eV for the valence band's top and 4.5245 eV for the conduction band's bottom. Their difference is a gap of 1.788 eV, against 0.641 eV in the run that relaxed the cell, which had rVV10 and other settings, and no Hubbard term. The gap is left as it is, with no hybrid's correction.

A series can swing between its points, so 40 further k-points beside the edges were calculated and kept out of the fit:

| k | V1 calculated | V1 fitted | C1 calculated | C1 fitted |
| --- | --- | --- | --- | --- |
| (0.005, −0.012, −0.022) | 2.7351 | 2.7357 | 4.7086 | 4.7085 |
| (−0.026, −0.009, 0.056) | 2.7352 | 2.7360 | 4.7081 | 4.7079 |
| (−0.016, 0.032, −0.141) | 2.7322 | 2.7345 | 4.7101 | 4.7095 |
| (−0.068, 0.059, 0.114) | 2.7248 | 2.7247 | 4.7061 | 4.7057 |
| (0.005, −0.012, 0.478) | 2.7333 | 2.7337 | 4.7097 | 4.7095 |
| (−0.026, −0.009, −0.444) | 2.7328 | 2.7332 | 4.7091 | 4.7088 |
| (−0.016, 0.032, 0.359) | 2.7314 | 2.7330 | 4.7104 | 4.7097 |
| (−0.068, 0.059, −0.387) | 2.7237 | 2.7240 | 4.7071 | 4.7066 |
| (0.005, 0.155, −0.022) | 2.7304 | 2.7291 | 4.7501 | 4.7506 |
| (−0.026, 0.158, 0.056) | 2.7272 | 2.7266 | 4.7392 | 4.7391 |
| (−0.016, 0.199, −0.141) | 2.7298 | 2.7296 | 4.7278 | 4.7288 |
| (−0.068, 0.226, 0.114) | 2.6950 | 2.6938 | 4.6848 | 4.6849 |
| (0.005, 0.488, −0.022) | 2.7076 | 2.7076 | 4.5496 | 4.5495 |
| (−0.026, 0.491, 0.056) | 2.7025 | 2.7026 | 4.5500 | 4.5499 |
| (−0.016, −0.468, −0.141) | 2.7076 | 2.7076 | 4.5536 | 4.5534 |
| (−0.068, −0.441, 0.114) | 2.6819 | 2.6813 | 4.5756 | 4.5757 |
| (0.005, 0.488, 0.478) | 2.7074 | 2.7074 | 4.5498 | 4.5498 |
| (−0.026, 0.491, −0.444) | 2.7024 | 2.7024 | 4.5502 | 4.5502 |
| (−0.016, −0.468, 0.359) | 2.7072 | 2.7073 | 4.5536 | 4.5534 |
| (−0.068, −0.441, −0.387) | 2.6820 | 2.6815 | 4.5759 | 4.5760 |
| (0.171, −0.012, −0.022) | 2.7353 | 2.7354 | 4.6736 | 4.6734 |
| (0.14, −0.009, 0.056) | 2.7364 | 2.7349 | 4.6859 | 4.6863 |
| (0.15, 0.032, −0.141) | 2.7299 | 2.7279 | 4.6921 | 4.6919 |
| (0.099, 0.059, 0.114) | 2.7260 | 2.7266 | 4.7126 | 4.7118 |
| (0.171, −0.012, 0.478) | 2.7341 | 2.7343 | 4.6738 | 4.6735 |
| (0.14, −0.009, −0.444) | 2.7347 | 2.7332 | 4.6864 | 4.6868 |
| (0.15, 0.032, 0.359) | 2.7297 | 2.7277 | 4.6926 | 4.6923 |
| (0.099, 0.059, −0.387) | 2.7207 | 2.7212 | 4.7137 | 4.7131 |
| (0.338, −0.012, −0.022) | 2.7154 | 2.7154 | 4.5592 | 4.5592 |
| (0.307, −0.009, 0.056) | 2.7226 | 2.7228 | 4.5788 | 4.5787 |
| (0.317, 0.032, −0.141) | 2.7160 | 2.7161 | 4.5872 | 4.5872 |
| (0.265, 0.059, 0.114) | 2.7068 | 2.7051 | 4.6406 | 4.6407 |
| (−0.495, −0.012, −0.022) | 2.6756 | 2.6740 | 4.5254 | 4.5254 |
| (0.474, −0.009, 0.056) | 2.6795 | 2.6765 | 4.5238 | 4.5247 |
| (0.484, 0.032, −0.141) | 2.6751 | 2.6713 | 4.5288 | 4.5290 |
| (0.432, 0.059, 0.114) | 2.6750 | 2.6736 | 4.5434 | 4.5442 |
| (−0.495, −0.012, 0.478) | 2.6753 | 2.6737 | 4.5255 | 4.5255 |
| (0.474, −0.009, −0.444) | 2.6793 | 2.6761 | 4.5247 | 4.5251 |
| (0.484, 0.032, 0.359) | 2.6752 | 2.6714 | 4.5279 | 4.5284 |
| (0.432, 0.059, −0.387) | 2.6742 | 2.6728 | 4.5448 | 4.5455 |

Over all the bands, weighted by how near each level is to its edge, the root mean square miss is 3.6 meV. The series overshoots the calculated edges by 1 meV at most.

### Valleys and band edges

A valley is a minimum of a band's distance from the gap. Minima with a barrier of under 15 meV between them count as one valley, which is placed at a point of symmetry if it holds one, and its depth is that of its lowest point. These lie within 0.3 eV of their edge. Copies are those that symmetry makes, less any that are joined in that way, and more copies or bands hold more carriers at the same energy. Each band here holds one electron to a cell, since the two spins are counted apart.

| Carriers | k | Depth (eV) | Copies | Bands |
| --- | --- | --- | --- | --- |
| holes | (0, 0, 0) | 0.000 | 1 | 1 |
| holes | (0, 0, 0) | 0.015 | 1 | 1 |
| holes | (0, 0, 0.5) | 0.038 | 1 | 1 |
| holes | (0, 0, 0.5) | 0.053 | 1 | 1 |
| holes | (0, 0, 0) | 0.058 | 1 | 1 |
| holes | (0.5, 0, 0.5) | 0.065 | 1 | 5 |
| holes | (0, 0, 0) | 0.081 | 1 | 1 |
| holes | (0.367, 0, 0.042) | 0.114 | 2 | 1 |
| holes | (0.5, 0.5, 0) | 0.118 | 1 | 1 |
| holes | (0.5, 0, 0) | 0.164 | 1 | 1 |
| electrons | (0.5, 0, 0) | 0.000 | 1 | 2 |
| electrons | (0, 0.5, 0) | 0.024 | 1 | 1 |
| electrons | (0.5, 0.5, 0) | 0.044 | 1 | 2 |
| electrons | (0.5, 0, 0.5) | 0.046 | 1 | 2 |
| electrons | (0, 0.5, 0) | 0.095 | 1 | 1 |
| electrons | (0.5, 0.5, 0.5) | 0.105 | 1 | 2 |
| electrons | (0, 0.5, 0.5) | 0.117 | 1 | 1 |
| electrons | (0, 0.5, 0.5) | 0.162 | 1 | 1 |
| electrons | (−0.367, 0.3, 0) | 0.239 | 2 | 2 |
| electrons | (0.35, −0.317, 0.5) | 0.277 | 2 | 1 |

The highest valence band is 0.21 eV wide among the calculated points, and the lowest conduction band 0.24 eV.

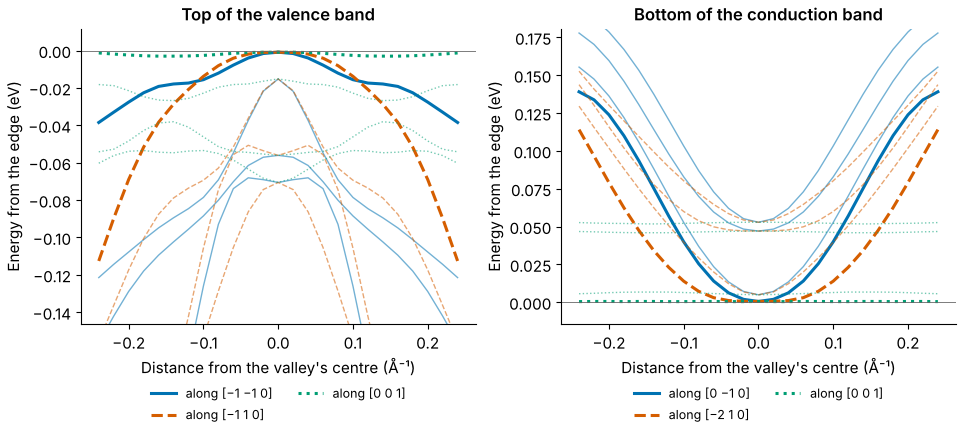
The interpolated bands of ZnFeNiI6 (F3) near each edge, in r²SCAN+U, along the three principal axes of that side's conductivity. Thick lines are the band at the edge, and thin ones any of the next three that come into view. The two panels have their own scales.

The band at the holes' edge, in eV from that edge, through k = (0, 0, 0):

| Distance (Å⁻¹) | Along [−1 −1 0] | Along [−1 1 0] | Along [0 0 1] |
| --- | --- | --- | --- |
| −0.24 | −0.0385 | −0.1126 | −0.0013 |
| −0.22 | −0.0330 | −0.0898 | −0.0019 |
| −0.20 | −0.0276 | −0.0690 | −0.0024 |
| −0.18 | −0.0226 | −0.0517 | −0.0028 |
| −0.16 | −0.0192 | −0.0384 | −0.0030 |
| −0.14 | −0.0179 | −0.0287 | −0.0030 |
| −0.12 | −0.0174 | −0.0208 | −0.0029 |
| −0.10 | −0.0156 | −0.0138 | −0.0026 |
| −0.08 | −0.0121 | −0.0081 | −0.0021 |
| −0.06 | −0.0078 | −0.0041 | −0.0015 |
| −0.04 | −0.0040 | −0.0019 | −0.0011 |
| −0.02 | −0.0016 | −0.0010 | −0.0009 |
| 0.00 | −0.0009 | −0.0009 | −0.0009 |
| 0.02 | −0.0016 | −0.0010 | −0.0009 |
| 0.04 | −0.0040 | −0.0019 | −0.0011 |
| 0.06 | −0.0078 | −0.0041 | −0.0015 |
| 0.08 | −0.0121 | −0.0081 | −0.0021 |
| 0.10 | −0.0156 | −0.0138 | −0.0026 |
| 0.12 | −0.0174 | −0.0208 | −0.0029 |
| 0.14 | −0.0179 | −0.0287 | −0.0030 |
| 0.16 | −0.0192 | −0.0384 | −0.0030 |
| 0.18 | −0.0226 | −0.0517 | −0.0028 |
| 0.20 | −0.0276 | −0.0690 | −0.0024 |
| 0.22 | −0.0330 | −0.0898 | −0.0019 |
| 0.24 | −0.0385 | −0.1126 | −0.0013 |

Its rise is its mean move away from the gap at ±0.04 Å⁻¹, and a parabola has m/mₑ = 3.81 eV Å² × k² over that rise. These masses are the fitted series' at this one point, and the next section's average over all the warm carriers. A rise that is smaller than the fit's miss of 3.6 meV gives only a rough one.

| Along | Rise (meV) | Mass (mₑ) |
| --- | --- | --- |
| [−1 −1 0] | 3.10 | 2.0 |
| [−1 1 0] | 1.00 | 6.1 |
| [0 0 1] | 0.20 | flat |

The band at the electrons' edge, in eV from that edge, through k = (0.5, 0, 0):

| Distance (Å⁻¹) | Along [0 −1 0] | Along [−2 1 0] | Along [0 0 1] |
| --- | --- | --- | --- |
| −0.24 | 0.1390 | 0.1140 | 0.0004 |
| −0.22 | 0.1337 | 0.0966 | 0.0005 |
| −0.20 | 0.1238 | 0.0790 | 0.0005 |
| −0.18 | 0.1100 | 0.0624 | 0.0004 |
| −0.16 | 0.0934 | 0.0474 | 0.0005 |
| −0.14 | 0.0752 | 0.0341 | 0.0005 |
| −0.12 | 0.0569 | 0.0230 | 0.0004 |
| −0.10 | 0.0399 | 0.0139 | 0.0004 |
| −0.08 | 0.0254 | 0.0072 | 0.0005 |
| −0.06 | 0.0140 | 0.0030 | 0.0005 |
| −0.04 | 0.0062 | 0.0011 | 0.0004 |
| −0.02 | 0.0019 | 0.0006 | 0.0004 |
| 0.00 | 0.0005 | 0.0005 | 0.0005 |
| 0.02 | 0.0019 | 0.0006 | 0.0004 |
| 0.04 | 0.0062 | 0.0011 | 0.0004 |
| 0.06 | 0.0140 | 0.0030 | 0.0005 |
| 0.08 | 0.0254 | 0.0072 | 0.0005 |
| 0.10 | 0.0399 | 0.0139 | 0.0004 |
| 0.12 | 0.0569 | 0.0230 | 0.0004 |
| 0.14 | 0.0752 | 0.0341 | 0.0005 |
| 0.16 | 0.0934 | 0.0474 | 0.0005 |
| 0.18 | 0.1100 | 0.0624 | 0.0004 |
| 0.20 | 0.1238 | 0.0790 | 0.0005 |
| 0.22 | 0.1337 | 0.0966 | 0.0005 |
| 0.24 | 0.1390 | 0.1140 | 0.0004 |

Its rises and masses are found in the same way. A rise that is smaller than the fit's miss gives only a rough mass.

| Along | Rise (meV) | Mass (mₑ) |
| --- | --- | --- |
| [0 −1 0] | 5.70 | 1.1 |
| [−2 1 0] | 0.60 | 10 |
| [0 0 1] | −0.10 | flat |

### Effective masses

The mass that counts for conduction averages over every valley and band that the carriers occupy. With one time τ between collisions, σ = ne²τ/m, so the calculated σ/τ and n give the tensor 1/m without any knowledge of τ.

For holes at 300 K, BoltzTraP2 returned these densities and conductivities, with σ/τ in 10¹⁶ S/(m s):

| Fermi level into the band (eV) | Holes per cm³ | xx | xy | xz | yy | yz | zz |
| --- | --- | --- | --- | --- | --- | --- | --- |
| −0.250 | 1.11×10¹⁶ | 0.0327 | 0.0048 | 0.0000 | 0.0244 | 0.0000 | 0.0003 |
| −0.230 | 2.40×10¹⁶ | 0.0710 | 0.0103 | 0.0001 | 0.0529 | 0.0000 | 0.0006 |
| −0.210 | 5.21×10¹⁶ | 0.1539 | 0.0223 | 0.0001 | 0.1146 | 0.0000 | 0.0013 |
| −0.190 | 1.13×10¹⁷ | 0.3335 | 0.0484 | 0.0002 | 0.2484 | 0.0001 | 0.0028 |
| −0.170 | 2.45×10¹⁷ | 0.7228 | 0.1048 | 0.0005 | 0.5383 | 0.0001 | 0.0060 |
| −0.150 | 5.30×10¹⁷ | 1.5656 | 0.2268 | 0.0011 | 1.1660 | 0.0003 | 0.0130 |
| −0.130 | 1.15×10¹⁸ | 3.3883 | 0.4902 | 0.0024 | 2.5234 | 0.0007 | 0.0281 |
| −0.110 | 2.48×10¹⁸ | 7.3194 | 1.0558 | 0.0052 | 5.4512 | 0.0015 | 0.0606 |
| −0.090 | 5.34×10¹⁸ | 15.7492 | 2.2581 | 0.0112 | 11.7297 | 0.0033 | 0.1305 |
| −0.070 | 1.14×10¹⁹ | 33.6077 | 4.7567 | 0.0239 | 25.0331 | 0.0073 | 0.2783 |
| −0.050 | 2.40×10¹⁹ | 70.5129 | 9.7163 | 0.0506 | 52.5458 | 0.0163 | 0.5835 |
| −0.030 | 4.93×10¹⁹ | 143.2210 | 18.7110 | 0.1044 | 106.9140 | 0.0371 | 1.1846 |
| −0.010 | 9.63×10¹⁹ | 275.1660 | 32.5699 | 0.2046 | 206.6250 | 0.0872 | 2.2787 |

Between those rows, the 1.0×10¹⁷ holes per cm³ of a net doping of 10¹⁷ have this σ/τ, in the same unit:

```
    0.2954     0.0428     0.0002
    0.0428     0.2200     0.0001
    0.0002     0.0001     0.0024
```

Dividing by ne²/mₑ = 0.2818, also in that unit, gives 1/m in 1/mₑ:

```
    1.048     0.152     0.001
    0.152     0.781     0.000
    0.001     0.000     0.009
```

Its principal masses are 0.90 along [1 1 0], 1.4 along [−1 1 0] and over 30 along [0 0 1]. The conductivity mass of grains side by side is their harmonic mean, 1.63 mₑ. The Fermi level lies 0.193 eV from the edge, inside the gap, where one parabolic band of free electrons would hold 1.43×10¹⁶ per cm³. The density-of-states mass is therefore (1.00×10¹⁷/1.43×10¹⁶)^(2/3) = 3.66 mₑ.

With four different tenths of the k-points left out of the fit, though never the two at the edges, the conductivity mass is 1.640, 1.667, 1.629 and 1.661. Its largest change, 0.034 mₑ, is taken as the error from the sampling.

For electrons at 300 K, BoltzTraP2 returned these densities and conductivities, with σ/τ in 10¹⁶ S/(m s):

| Fermi level into the band (eV) | Electrons per cm³ | xx | xy | xz | yy | yz | zz |
| --- | --- | --- | --- | --- | --- | --- | --- |
| −0.238 | 1.00×10¹⁶ | 0.0182 | 0.0046 | 0.0000 | 0.0214 | 0.0000 | 0.0000 |
| −0.218 | 2.18×10¹⁶ | 0.0395 | 0.0100 | 0.0000 | 0.0464 | 0.0000 | 0.0001 |
| −0.198 | 4.72×10¹⁶ | 0.0856 | 0.0218 | 0.0000 | 0.1006 | 0.0000 | 0.0002 |
| −0.178 | 1.02×10¹⁷ | 0.1854 | 0.0472 | 0.0000 | 0.2179 | 0.0000 | 0.0003 |
| −0.158 | 2.21×10¹⁷ | 0.4017 | 0.1022 | 0.0001 | 0.4722 | −0.0001 | 0.0007 |
| −0.138 | 4.80×10¹⁷ | 0.8700 | 0.2213 | 0.0001 | 1.0225 | −0.0002 | 0.0016 |
| −0.118 | 1.04×10¹⁸ | 1.8818 | 0.4785 | 0.0003 | 2.2112 | −0.0004 | 0.0035 |
| −0.098 | 2.24×10¹⁸ | 4.0607 | 1.0316 | 0.0006 | 4.7692 | −0.0008 | 0.0075 |
| −0.078 | 4.82×10¹⁸ | 8.7173 | 2.2106 | 0.0013 | 10.2281 | −0.0017 | 0.0160 |
| −0.058 | 1.03×10¹⁹ | 18.5155 | 4.6775 | 0.0029 | 21.6806 | −0.0034 | 0.0340 |
| −0.038 | 2.15×10¹⁹ | 38.5078 | 9.6561 | 0.0062 | 44.9132 | −0.0069 | 0.0705 |
| −0.018 | 4.35×10¹⁹ | 77.0954 | 19.0766 | 0.0133 | 89.2953 | −0.0131 | 0.1408 |
| +0.002 | 8.39×10¹⁹ | 145.3810 | 35.2331 | 0.0277 | 166.5650 | −0.0224 | 0.2657 |

Between those rows, the 1.0×10¹⁷ electrons per cm³ of a net doping of 10¹⁷ have this σ/τ, in the same unit:

```
    0.1814     0.0462     0.0000
    0.0462     0.2133     0.0000
    0.0000     0.0000     0.0003
```

Dividing by ne²/mₑ = 0.2818, also in that unit, gives 1/m in 1/mₑ:

```
    0.644     0.164     0.000
    0.164     0.757     0.000
    0.000     0.000     0.001
```

Its principal masses are 1.1 along [0 1 0], 1.9 along [2 −1 0] and over 30 along [0 0 1]. The conductivity mass of grains side by side is their harmonic mean, 2.14 mₑ. The Fermi level lies 0.178 eV from the edge, inside the gap, where one parabolic band of free electrons would hold 2.54×10¹⁶ per cm³. The density-of-states mass is therefore (1.00×10¹⁷/2.54×10¹⁶)^(2/3) = 2.49 mₑ.

With four different tenths of the k-points left out of the fit, though never the two at the edges, the conductivity mass is 2.139, 2.155, 2.139 and 2.145. Its largest change, 0.015 mₑ, is taken as the error from the sampling. BoltzTraP2's four fits and sums, for both carriers, took 40 s on 4 CPUs (AMD EPYC).

Hotter carriers reach further from the edge, where a band is no longer a parabola and other valleys begin:

| Carriers | T (K) | Lightest | Middle | Heaviest | Conductivity mass | Density-of-states mass |
| --- | --- | --- | --- | --- | --- | --- |
| holes | 300 | 0.895 | 1.40 | over 30 | 1.63 | 3.66 |
| holes | 600 | 1.49 | 1.75 | over 30 | 2.40 | 3.98 |
| holes | 900 | 2.20 | 2.29 | over 30 | 3.35 | 4.20 |
| electrons | 300 | 1.14 | 1.90 | over 30 | 2.14 | 2.49 |
| electrons | 600 | 1.93 | 3.00 | over 30 | 3.52 | 2.89 |
| electrons | 900 | 2.85 | 4.37 | over 30 | 5.16 | 3.00 |

### Polarons

A carrier in a polar crystal polarises the ions round it, and drags that cloud along. The coupling comes from the gap between the electronic permittivity ε∞ and the static one ε₀, which were calculated with the infrared response:

```
    4.975     0.041    -0.004
    0.041     4.923    -0.002
   -0.004    -0.002     3.888
```

```
    8.254     0.107    -0.002
    0.107     8.229    -0.004
   -0.002    -0.004     4.386
```

For long waves along x, y and z the longitudinal modes are the zeros of ε(ω), and each contributes a part of 1/ε∞ − 1/ε₀, here divided by three for the mean over the directions. The strongest are:

| Wave along | Energy (meV) | Frequency (THz) | Part of 1/ε∞ − 1/ε₀ |
| --- | --- | --- | --- |
| x | 23.1 | 5.59 | 0.0075 |
| y | 20.7 | 5.01 | 0.0067 |
| x | 20.0 | 4.83 | 0.0067 |
| x | 24.7 | 5.98 | 0.0049 |
| y | 22.8 | 5.51 | 0.0049 |
| y | 22.9 | 5.55 | 0.0044 |
| z | 26.4 | 6.39 | 0.0036 |
| y | 24.6 | 5.95 | 0.0029 |
| x | 18.6 | 4.51 | 0.0027 |
| x | 23.3 | 5.64 | 0.0026 |
| y | 18.3 | 4.41 | 0.0025 |
| z | 24.4 | 5.90 | 0.0021 |
| z | 24.4 | 5.89 | 0.0016 |
| z | 23.2 | 5.60 | 0.0013 |
| y | 20.8 | 5.04 | 0.0012 |
| y | 5.9 | 1.43 | 0.0011 |
| y | 22.2 | 5.37 | 0.0009 |
| y | 22.9 | 5.53 | 0.0005 |
| y | 12.6 | 3.04 | 0.0005 |
| z | 22.5 | 5.44 | 0.0004 |
| x | 8.8 | 2.12 | 0.0004 |
| x | 5.8 | 1.41 | 0.0004 |
| y | 15.7 | 3.80 | 0.0003 |

All of them add up to 0.0636. They are replaced by the one phonon that a slow carrier would absorb as often, which is 20.2 meV at 300 K.

For holes, with their conductivity mass at 300 K, Fröhlich's coupling is α = (1/ε∞ − 1/ε₀) √(m Ry/ħω) = 0.0636 × √(1.63 × 13.606/0.0202) = 2.11. Feynman's model ties the carrier by a spring to a second particle that stands for the cloud, and chooses its two frequencies v and w, in units of ω, to make the energy least. At 0 K they are 3.26 and 2.71, which binds the polaron by 43.9 meV. At 300 K the free energy is least for 9.60 and 7.83. The length √(ħ/mω) is 15.2 Å, so the radius is 15.2 × √(3v/(2(v² − w²))) = 10 Å. That spans many atoms, so the continuum applies. The mass rises by a factor of about (v/w)² = 1.50, and Hellwarth and Biaggio's formula gives a mobility of 8.1 cm²/(V s).

For electrons, with their conductivity mass at 300 K, Fröhlich's coupling is α = (1/ε∞ − 1/ε₀) √(m Ry/ħω) = 0.0636 × √(2.14 × 13.606/0.0202) = 2.41. Feynman's model ties the carrier by a spring to a second particle that stands for the cloud, and chooses its two frequencies v and w, in units of ω, to make the energy least. At 0 K they are 3.31 and 2.66, which binds the polaron by 50.4 meV. At 300 K the free energy is least for 9.78 and 7.72. The length √(ħ/mω) is 13.3 Å, so the radius is 13.3 × √(3v/(2(v² − w²))) = 8.5 Å. That is only a few atoms, so the continuum is marginal. The mass rises by a factor of about (v/w)² = 1.61, and Hellwarth and Biaggio's formula gives a mobility of 5.1 cm²/(V s).

| Carriers | T (K) | Phonon (meV) | α | v | w | Radius (Å) | Mobility (cm²/(V s)) |
| --- | --- | --- | --- | --- | --- | --- | --- |
| holes | 300 | 20.2 | 2.11 | 9.60 | 7.83 | 10 | 8.1 |
| holes | 600 | 20.2 | 2.11 | 18.17 | 15.73 | 8.7 | 5.6 |
| holes | 900 | 20.2 | 2.11 | 26.74 | 23.80 | 7.9 | 4.7 |
| electrons | 300 | 20.2 | 2.41 | 9.78 | 7.72 | 8.5 | 5.1 |
| electrons | 600 | 20.2 | 2.41 | 18.40 | 15.58 | 7.1 | 3.6 |
| electrons | 900 | 20.2 | 2.42 | 27.03 | 23.62 | 6.4 | 3.0 |

The model takes one round, parabolic band, with its mass at 300 K in every row, and one phonon, and leaves out the short-range pull of the lattice, which can trap a carrier even where the radius is large.

### The undoped crystal, and its dopants

A band holds carriers as N = 2(m kT/2πħ²)^(3/2) levels at its edge would, with m the density-of-states mass above. Heat then excites nᵢ = √(N_c N_v) exp(−E_g/2kT) of each kind. The gap is 1.788 eV, as these bands have it, and is kept at its value for atoms at rest.

| T (K) | N_c (per cm³) | N_v (per cm³) | E_g/2kT | nᵢ (per cm³) | Fermi level above the valence top (eV) |
| --- | --- | --- | --- | --- | --- |
| 300 | 9.88×10¹⁹ | 1.76×10²⁰ | 34.58 | 1.27×10⁵ | 0.901 |
| 600 | 3.48×10²⁰ | 5.63×10²⁰ | 17.29 | 1.37×10¹³ | 0.906 |
| 900 | 6.79×10²⁰ | 1.12×10²¹ | 11.53 | 8.62×10¹⁵ | 0.913 |

A singly charged acceptor that kept the band's shape would hold one of its holes as a hydrogen atom does. With the mean static permittivity of 6.957, it is bound by 13.606 eV × 1.63/6.957² = 459 meV, at a radius of 0.529 Å × 6.957/1.63 = 2.3 Å. That is under 5 Å, too small for this picture, so the real level depends on the dopant and is likely to be deep.

A singly charged donor that kept the band's shape would hold one of its electrons as a hydrogen atom does. With the mean static permittivity of 6.957, it is bound by 13.606 eV × 2.14/6.957² = 602 meV, at a radius of 0.529 Å × 6.957/2.14 = 1.7 Å. That is under 5 Å, too small for this picture, so the real level depends on the dopant and is likely to be deep.

Doping fills the band, which moves the absorption edge up once the Fermi level is inside it, and the free carriers reflect light below their plasma energy ħ√((σ/τ)/(ε_vac ε∞)), where ε_vac is the vacuum's permittivity. Carriers with a mass over 3 are left out. With a mean ε∞ of 4.59, at 300 K:

| Carriers | Per cm³ | Fermi level into the band (eV) | Mean σ/τ (10¹⁶ S/(m s)) | Plasma energy (eV) |
| --- | --- | --- | --- | --- |
| holes | 10¹⁸ | −0.134 | 1.73 | 0.0136 |
| holes | 10¹⁹ | −0.073 | 17.2 | 0.0428 |
| holes | 10²⁰ | −0.009 | 167 | 0.133 |
| holes | 10²¹ | +0.086 | 1260 | 0.366 |
| electrons | 10¹⁸ | −0.119 | 1.32 | 0.0118 |
| electrons | 10¹⁹ | −0.058 | 13.1 | 0.0373 |
| electrons | 10²⁰ | +0.008 | 123 | 0.114 |
| electrons | 10²¹ | +0.111 | 686 | 0.270 |

### The Hall effect

With one kind of carrier alone, a Hall measurement gives n/r in place of the carriers' density n. With one time between collisions, the factor r is 1 for a single parabolic band, and departs from it where bands are warped or where light and heavy carriers conduct together. The sums were taken on a mesh of 75×75×25. For each carrier, S is the sum of v²(−∂f/∂E) along an axis, in 1/mₑ, and A is that of the slopes times the band's curvature in the plane of two axes, in 1/mₑ². For a field along axis 3, r₃ = A₁₂/(S₁S₂), and likewise for the others. None is given where the carriers would have to move along an axis with a mass over 3, since they would hop. A time that changes with energy would raise r. The fit and these sums took 39 s on 16 CPUs (AMD EPYC).

For holes, axes 1, 2 and 3 lie along [−1 −1 0], [−1 1 0] and [0 0 1].

| T (K) | Per cm³ | S₁ | S₂ | S₃ | A₂₃ | A₁₃ | A₁₂ | r₃ |
| --- | --- | --- | --- | --- | --- | --- | --- | --- |
| 300 | 10¹⁷ | 1.117 | 0.7120 | 0.008686 | 0.008127 | 0.001151 | 0.04640 | 0.06 |
| 300 | 10¹⁹ | 1.111 | 0.7123 | 0.008654 | 0.008144 | 0.001128 | 0.04495 | 0.06 |
| 300 | 10²⁰ | 1.059 | 0.7142 | 0.008386 | 0.008209 | 9.880×10⁻⁴ | 0.03363 | 0.04 |
| 600 | 10¹⁷ | 0.6702 | 0.5715 | 0.006085 | 0.004582 | 7.011×10⁻⁴ | 0.02454 | 0.06 |
| 600 | 10¹⁹ | 0.6677 | 0.5708 | 0.006071 | 0.004562 | 6.987×10⁻⁴ | 0.02442 | 0.06 |
| 600 | 10²⁰ | 0.6462 | 0.5637 | 0.005945 | 0.004384 | 6.783×10⁻⁴ | 0.02349 | 0.06 |
| 900 | 10¹⁷ | 0.4485 | 0.4427 | 0.005859 | 0.002670 | 0.001002 | 0.02367 | 0.12 |
| 900 | 10¹⁹ | 0.4474 | 0.4421 | 0.005856 | 0.002660 | 0.001003 | 0.02365 | 0.12 |
| 900 | 10²⁰ | 0.4376 | 0.4370 | 0.005828 | 0.002572 | 0.001007 | 0.02353 | 0.12 |

For electrons, axes 1, 2 and 3 lie along [0 −1 0], [−2 1 0] and [0 0 1].

| T (K) | Per cm³ | S₁ | S₂ | S₃ | A₂₃ | A₁₃ | A₁₂ | r₃ |
| --- | --- | --- | --- | --- | --- | --- | --- | --- |
| 300 | 10¹⁷ | 0.8736 | 0.5270 | 0.001186 | 7.022×10⁻⁴ | 9.691×10⁻⁴ | 0.4735 | 1.03 |
| 300 | 10¹⁹ | 0.8663 | 0.5246 | 0.001176 | 6.908×10⁻⁴ | 9.493×10⁻⁴ | 0.4674 | 1.03 |
| 300 | 10²⁰ | 0.8050 | 0.4998 | 0.001115 | 6.093×10⁻⁴ | 8.188×10⁻⁴ | 0.4127 | 1.03 |
| 600 | 10¹⁷ | 0.5182 | 0.3341 | 7.738×10⁻⁴ | 2.451×10⁻⁴ | 3.441×10⁻⁴ | 0.1998 | 1.16 |
| 600 | 10¹⁹ | 0.5153 | 0.3326 | 7.705×10⁻⁴ | 2.414×10⁻⁴ | 3.391×10⁻⁴ | 0.1976 | 1.15 |
| 600 | 10²⁰ | 0.4905 | 0.3188 | 7.416×10⁻⁴ | 2.097×10⁻⁴ | 2.961×10⁻⁴ | 0.1787 | 1.14 |
| 900 | 10¹⁷ | 0.3503 | 0.2301 | 5.537×10⁻⁴ | 8.119×10⁻⁵ | 1.240×10⁻⁴ | 0.1018 | 1.27 |
| 900 | 10¹⁹ | 0.3489 | 0.2293 | 5.519×10⁻⁴ | 7.968×10⁻⁵ | 1.220×10⁻⁴ | 0.1009 | 1.26 |
| 900 | 10²⁰ | 0.3366 | 0.2218 | 5.363×10⁻⁴ | 6.645×10⁻⁵ | 1.042×10⁻⁴ | 0.09313 | 1.25 |

### Limits

A mass's error bar is its largest change when a tenth of the k-points is left out of the fit. That covers the sampling alone, and not the functional or the model. Along [0 0 1] the holes' mass is over 3, so their motion that way would be by hopping, and band transport's values along it aren't to be believed. Along [0 0 1] the electrons' mass is over 3, so their motion that way would be by hopping, and band transport's values along it aren't to be believed. Two of the holes' bands meet within 0.1 eV of the edge. The series rounds such a crossing, which can move the mass by more than its error bar. Two of the electrons' bands meet within 0.1 eV of the edge. The series rounds such a crossing, which can move the mass by more than its error bar. Any open shell's filling is the one in which the run settled, and wasn't compared with others. No Boltzmann mobility is given. Moments that heat has disordered would scatter the carriers and change their bands, which this calculation leaves out. Whether the crystal can be doped is a question for its defects.

## The melt of ZnFeNiI6

Classical molecular dynamics of the melt in a learned interatomic potential, with diffusion from mean squared displacements and viscosity from the Green–Kubo relation. A melt has no memory of a polymorph, so this holds for the composition. The box holds 216 atoms for 82 ps, so the melt cannot part into two liquids or lose a gas as a real one might, and diffusion in so small a box is somewhat too slow. The nuclei are classical, and the potential has no explicit electrons.

A box of 216 atoms was melted at 1553 K and drawn out into a cube. Copies were run at 1.05, 1.2 and 1.35 times 970 K, a working value that was set from the runs on polymorph F3 and is not a melting point. Each settled for 12 ps and was measured for 20 ps at zero pressure, and then ran for 50 ps at its mean volume with a weak thermostat. The time step was 3 fs.

A run is left out if it swelled to over 2.5 times the volume of the crystal at rest, as when something boils off, or if its volume drifted steadily by over 6% from the first three tenths of the measured stretch to the last three. So is any run hotter than one that swelled.

| T (K) | Volume over the crystal's | Drift (%) | Kept |
| --- | --- | --- | --- |
| 1020 | 1.50 ± 0.01 | -0.6 | yes |
| 1160 | 1.78 ± 0.02 | 2.3 | yes |
| 1310 | 1.79 ± 0.13 | 17.6 | no |

### Density and heat capacity

The enthalpy is measured from the crystal at rest, whose volume is 32.85 Å³ per atom. Errors are from five blocks, and are doubled, since a melt's blocks are correlated. The density is 1.66054 × 104.594/V, where 104.594 is the mean atomic mass.

| T set (K) | T found (K) | Enthalpy (meV/atom) | V (Å³/atom) | Density (g/cm³) |
| --- | --- | --- | --- | --- |
| 1020 | 1013 | 433.4 ± 6.3 | 49.27 ± 0.41 | 3.525 ± 0.029 |
| 1160 | 1180 | 509.8 ± 5.3 | 58.50 ± 0.71 | 2.969 ± 0.036 |

A melt that is still settling, or boiling, shows a drift. These are successive tenths of each measured stretch, as the enthalpy and V.

| Tenth | 1020 K | 1160 K |
| --- | --- | --- |
| 1 | 438.8, 49.00 | 503.3, 57.64 |
| 2 | 436.7, 49.09 | 515.3, 58.45 |
| 3 | 421.6, 50.32 | 498.2, 57.54 |
| 4 | 427.8, 49.71 | 512.3, 57.16 |
| 5 | 431.5, 49.27 | 508.7, 58.51 |
| 6 | 423.4, 48.54 | 502.4, 59.45 |
| 7 | 436.3, 49.38 | 503.3, 58.60 |
| 8 | 445.7, 49.47 | 514.3, 58.98 |
| 9 | 440.9, 49.15 | 518.6, 58.63 |
| 10 | 431.1, 48.82 | 521.2, 59.99 |

A straight line's slope is Σ (T − T̄) y / Σ (T − T̄)², with the temperatures found, and its error is from the points' errors or their scatter, whichever is larger. With y = ln V the expansion is 14.32/13944 = 1027 ± 88 × 10⁻⁶/K, and with y the enthalpy the heat capacity is 6378/13944 = 0.4574 meV/K per atom, or 5.31 ± 0.57 k.

### Structure

g(r) is the density of one element's atoms at a distance r from another's, over their mean density. It was gathered in steps of 0.05 Å, and is printed in steps of 0.1 Å from the first that isn't empty.

At 1020 K:

| r (Å) | Fe–Fe | Fe–Ni | Fe–Zn | Fe–I | Ni–Ni | Ni–Zn | Ni–I | Zn–Zn | Zn–I | I–I |
| --- | --- | --- | --- | --- | --- | --- | --- | --- | --- | --- |
| 2.15 | 0 | 0.05 | 0 | 0 | 0.10 | 0 | 0.01 | 0 | 0.01 | 0 |
| 2.25 | 0.04 | 0.23 | 0 | 0.06 | 0.59 | 0.04 | 0.21 | 0 | 0.18 | 0 |
| 2.35 | 0.04 | 0.69 | 0 | 0.86 | 1.72 | 0.06 | 1.90 | 0 | 1.52 | 0 |
| 2.45 | 0.04 | 1.11 | 0.02 | 3.75 | 2.01 | 0.10 | 5.75 | 0 | 5.17 | 0 |
| 2.55 | 0.14 | 0.96 | 0.04 | 7.07 | 3.07 | 0.12 | 8.23 | 0 | 7.43 | 0 |
| 2.65 | 0.20 | 1.04 | 0.12 | 7.61 | 2.38 | 0.15 | 7.29 | 0 | 6.56 | 0.03 |
| 2.75 | 0.49 | 1.02 | 0.29 | 5.65 | 2.46 | 0.29 | 4.36 | 0.03 | 4.55 | 0.02 |
| 2.85 | 0.37 | 1.11 | 0.61 | 3.19 | 1.65 | 0.38 | 2.42 | 0.09 | 2.57 | 0.01 |
| 2.95 | 0.43 | 0.95 | 0.51 | 1.96 | 1.81 | 0.57 | 1.28 | 0.16 | 1.33 | 0.01 |
| 3.05 | 0.82 | 1.21 | 0.98 | 0.99 | 2.09 | 0.60 | 0.74 | 0.62 | 0.75 | 0.01 |
| 3.15 | 0.77 | 1.20 | 1.15 | 0.58 | 1.47 | 0.72 | 0.47 | 0.63 | 0.42 | 0.01 |
| 3.25 | 0.68 | 1.32 | 1.48 | 0.37 | 2.35 | 0.99 | 0.36 | 0.77 | 0.37 | 0.05 |
| 3.35 | 0.87 | 1.10 | 1.69 | 0.28 | 2.13 | 1.07 | 0.31 | 0.70 | 0.28 | 0.12 |
| 3.45 | 0.72 | 1.08 | 1.45 | 0.24 | 2.06 | 0.97 | 0.30 | 0.78 | 0.30 | 0.29 |
| 3.55 | 0.57 | 1.11 | 1.86 | 0.22 | 1.95 | 1.08 | 0.26 | 0.97 | 0.25 | 0.56 |
| 3.65 | 0.70 | 1.11 | 1.56 | 0.20 | 2.36 | 1.15 | 0.28 | 0.99 | 0.26 | 0.95 |
| 3.75 | 0.68 | 1.07 | 1.50 | 0.25 | 1.40 | 1.21 | 0.34 | 1.07 | 0.26 | 1.42 |
| 3.85 | 0.83 | 1.16 | 1.49 | 0.29 | 1.40 | 1.11 | 0.36 | 1.09 | 0.32 | 1.82 |
| 3.95 | 0.46 | 1.27 | 1.60 | 0.29 | 1.29 | 1.14 | 0.41 | 1.22 | 0.37 | 2.20 |
| 4.05 | 0.55 | 0.93 | 1.42 | 0.39 | 1.13 | 1.19 | 0.46 | 1.10 | 0.37 | 2.33 |
| 4.15 | 0.62 | 1.01 | 1.51 | 0.38 | 1.31 | 1.07 | 0.48 | 1.48 | 0.48 | 2.36 |
| 4.25 | 0.75 | 0.98 | 1.41 | 0.44 | 1.15 | 1.05 | 0.55 | 1.26 | 0.51 | 2.35 |
| 4.35 | 0.75 | 0.83 | 1.49 | 0.53 | 1.19 | 0.95 | 0.61 | 1.05 | 0.58 | 2.26 |
| 4.45 | 0.60 | 0.99 | 1.30 | 0.56 | 0.83 | 0.85 | 0.66 | 1.03 | 0.66 | 2.05 |
| 4.55 | 0.58 | 0.83 | 1.17 | 0.64 | 0.87 | 0.80 | 0.71 | 0.95 | 0.71 | 1.81 |
| 4.65 | 0.47 | 0.91 | 1.04 | 0.70 | 0.79 | 0.70 | 0.75 | 0.76 | 0.77 | 1.61 |
| 4.75 | 0.49 | 0.74 | 0.97 | 0.71 | 0.84 | 0.74 | 0.83 | 0.76 | 0.82 | 1.42 |
| 4.85 | 0.33 | 0.64 | 0.69 | 0.85 | 0.57 | 0.52 | 0.87 | 0.70 | 0.84 | 1.23 |
| 4.95 | 0.37 | 0.55 | 0.76 | 0.90 | 0.59 | 0.46 | 0.95 | 0.51 | 0.96 | 1.02 |
| 5.05 | 0.46 | 0.59 | 0.62 | 0.93 | 0.65 | 0.55 | 1.00 | 0.50 | 0.99 | 0.90 |
| 5.15 | 0.33 | 0.51 | 0.54 | 0.97 | 0.52 | 0.48 | 1.04 | 0.61 | 1.00 | 0.78 |
| 5.25 | 0.35 | 0.59 | 0.54 | 1.00 | 0.50 | 0.52 | 1.03 | 0.61 | 1.02 | 0.73 |
| 5.35 | 0.42 | 0.54 | 0.53 | 1.09 | 0.65 | 0.43 | 1.09 | 0.43 | 1.05 | 0.65 |
| 5.45 | 0.55 | 0.56 | 0.47 | 1.08 | 0.53 | 0.52 | 1.16 | 0.47 | 1.08 | 0.63 |
| 5.55 | 0.43 | 0.55 | 0.62 | 1.08 | 0.71 | 0.47 | 1.14 | 0.54 | 1.12 | 0.64 |
| 5.65 | 0.41 | 0.57 | 0.54 | 1.10 | 0.53 | 0.55 | 1.14 | 0.56 | 1.12 | 0.63 |
| 5.75 | 0.50 | 0.70 | 0.59 | 1.16 | 0.69 | 0.52 | 1.15 | 0.67 | 1.15 | 0.59 |
| 5.85 | 0.66 | 0.70 | 0.62 | 1.19 | 0.76 | 0.68 | 1.16 | 0.63 | 1.19 | 0.63 |
| 5.95 | 0.75 | 0.80 | 0.72 | 1.14 | 0.77 | 0.62 | 1.16 | 0.77 | 1.16 | 0.60 |

At 1160 K:

| r (Å) | Fe–Fe | Fe–Ni | Fe–Zn | Fe–I | Ni–Ni | Ni–Zn | Ni–I | Zn–Zn | Zn–I | I–I |
| --- | --- | --- | --- | --- | --- | --- | --- | --- | --- | --- |
| 2.05 | 0 | 0.06 | 0 | 0 | 0.06 | 0 | 0 | 0 | 0 | 0 |
| 2.15 | 0 | 0.45 | 0 | 0 | 0.17 | 0 | 0.02 | 0 | 0.02 | 0 |
| 2.25 | 0.05 | 0.86 | 0 | 0.10 | 1.12 | 0.08 | 0.55 | 0 | 0.51 | 0 |
| 2.35 | 0.05 | 1.47 | 0.03 | 1.34 | 1.34 | 0.17 | 2.92 | 0 | 2.95 | 0 |
| 2.45 | 0.36 | 1.65 | 0.05 | 4.63 | 1.88 | 0.27 | 6.75 | 0 | 6.37 | 0 |
| 2.55 | 0.17 | 2.41 | 0.08 | 7.95 | 2.28 | 0.44 | 8.73 | 0.04 | 8.01 | 0.01 |
| 2.65 | 0.39 | 1.88 | 0.08 | 8.72 | 1.60 | 0.47 | 7.47 | 0.04 | 6.26 | 0.04 |
| 2.75 | 0.44 | 2.10 | 0.20 | 5.99 | 1.56 | 0.69 | 4.73 | 0.14 | 4.07 | 0.05 |
| 2.85 | 0.64 | 2.24 | 0.29 | 3.69 | 1.32 | 0.80 | 2.71 | 0.34 | 2.59 | 0.02 |
| 2.95 | 0.95 | 1.77 | 0.38 | 2.38 | 1.11 | 1.01 | 1.69 | 0.44 | 1.44 | 0.01 |
| 3.05 | 1.00 | 1.60 | 0.56 | 1.17 | 1.19 | 0.90 | 1.02 | 0.68 | 0.91 | 0.01 |
| 3.15 | 0.75 | 1.63 | 0.65 | 0.81 | 0.86 | 0.93 | 0.70 | 0.89 | 0.67 | 0.02 |
| 3.25 | 0.73 | 1.95 | 0.91 | 0.48 | 1.23 | 1.26 | 0.43 | 0.73 | 0.45 | 0.07 |
| 3.35 | 0.85 | 2.07 | 0.77 | 0.35 | 1.15 | 1.39 | 0.43 | 1.32 | 0.38 | 0.16 |
| 3.45 | 0.79 | 2.17 | 0.91 | 0.26 | 1.02 | 1.55 | 0.34 | 1.62 | 0.38 | 0.39 |
| 3.55 | 0.89 | 2.20 | 1.16 | 0.30 | 1.05 | 1.42 | 0.30 | 1.31 | 0.35 | 0.64 |
| 3.65 | 1.24 | 1.67 | 1.03 | 0.31 | 1.10 | 1.55 | 0.34 | 1.59 | 0.36 | 1.08 |
| 3.75 | 1.00 | 1.59 | 1.21 | 0.31 | 0.92 | 1.52 | 0.36 | 1.35 | 0.37 | 1.44 |
| 3.85 | 1.13 | 1.47 | 1.04 | 0.34 | 1.00 | 1.37 | 0.46 | 1.65 | 0.43 | 1.81 |
| 3.95 | 1.04 | 1.65 | 0.97 | 0.36 | 1.09 | 1.40 | 0.50 | 1.27 | 0.43 | 2.11 |
| 4.05 | 0.92 | 1.47 | 1.04 | 0.42 | 0.84 | 1.14 | 0.50 | 1.16 | 0.46 | 2.34 |
| 4.15 | 1.02 | 1.40 | 1.01 | 0.45 | 0.88 | 1.36 | 0.55 | 1.50 | 0.51 | 2.33 |
| 4.25 | 0.88 | 1.40 | 0.93 | 0.48 | 0.88 | 1.23 | 0.55 | 1.22 | 0.59 | 2.32 |
| 4.35 | 0.97 | 1.24 | 0.90 | 0.58 | 0.81 | 1.00 | 0.61 | 1.19 | 0.57 | 2.22 |
| 4.45 | 1.03 | 1.12 | 0.97 | 0.58 | 0.83 | 0.81 | 0.66 | 1.06 | 0.66 | 2.09 |
| 4.55 | 1.08 | 1.19 | 0.86 | 0.70 | 0.66 | 0.97 | 0.74 | 1.07 | 0.72 | 1.91 |
| 4.65 | 0.76 | 1.04 | 0.83 | 0.66 | 0.76 | 0.81 | 0.81 | 0.97 | 0.74 | 1.68 |
| 4.75 | 0.83 | 1.04 | 0.69 | 0.76 | 0.82 | 0.81 | 0.84 | 0.72 | 0.86 | 1.52 |
| 4.85 | 0.81 | 0.87 | 0.64 | 0.86 | 0.65 | 0.74 | 0.91 | 0.78 | 0.85 | 1.35 |
| 4.95 | 0.82 | 0.69 | 0.63 | 0.91 | 0.75 | 0.56 | 0.96 | 0.74 | 0.86 | 1.12 |
| 5.05 | 0.78 | 0.85 | 0.60 | 0.98 | 0.64 | 0.65 | 1.05 | 0.64 | 0.87 | 0.98 |
| 5.15 | 0.68 | 0.65 | 0.50 | 1.03 | 0.71 | 0.56 | 1.07 | 0.66 | 0.97 | 0.86 |
| 5.25 | 0.55 | 0.56 | 0.59 | 1.03 | 0.54 | 0.60 | 1.11 | 0.66 | 0.95 | 0.80 |
| 5.35 | 0.49 | 0.59 | 0.63 | 1.10 | 0.64 | 0.54 | 1.14 | 0.62 | 0.99 | 0.72 |
| 5.45 | 0.46 | 0.65 | 0.61 | 1.14 | 0.59 | 0.64 | 1.13 | 0.66 | 1.05 | 0.68 |
| 5.55 | 0.45 | 0.62 | 0.63 | 1.13 | 0.71 | 0.66 | 1.11 | 0.64 | 1.08 | 0.67 |
| 5.65 | 0.49 | 0.66 | 0.59 | 1.13 | 0.53 | 0.62 | 1.16 | 0.60 | 1.14 | 0.65 |
| 5.75 | 0.61 | 0.67 | 0.73 | 1.09 | 0.62 | 0.66 | 1.17 | 0.70 | 1.15 | 0.64 |
| 5.85 | 0.63 | 0.74 | 0.77 | 1.20 | 0.64 | 0.64 | 1.23 | 0.82 | 1.18 | 0.65 |
| 5.95 | 0.66 | 0.79 | 0.66 | 1.19 | 0.75 | 0.75 | 1.19 | 0.70 | 1.20 | 0.67 |

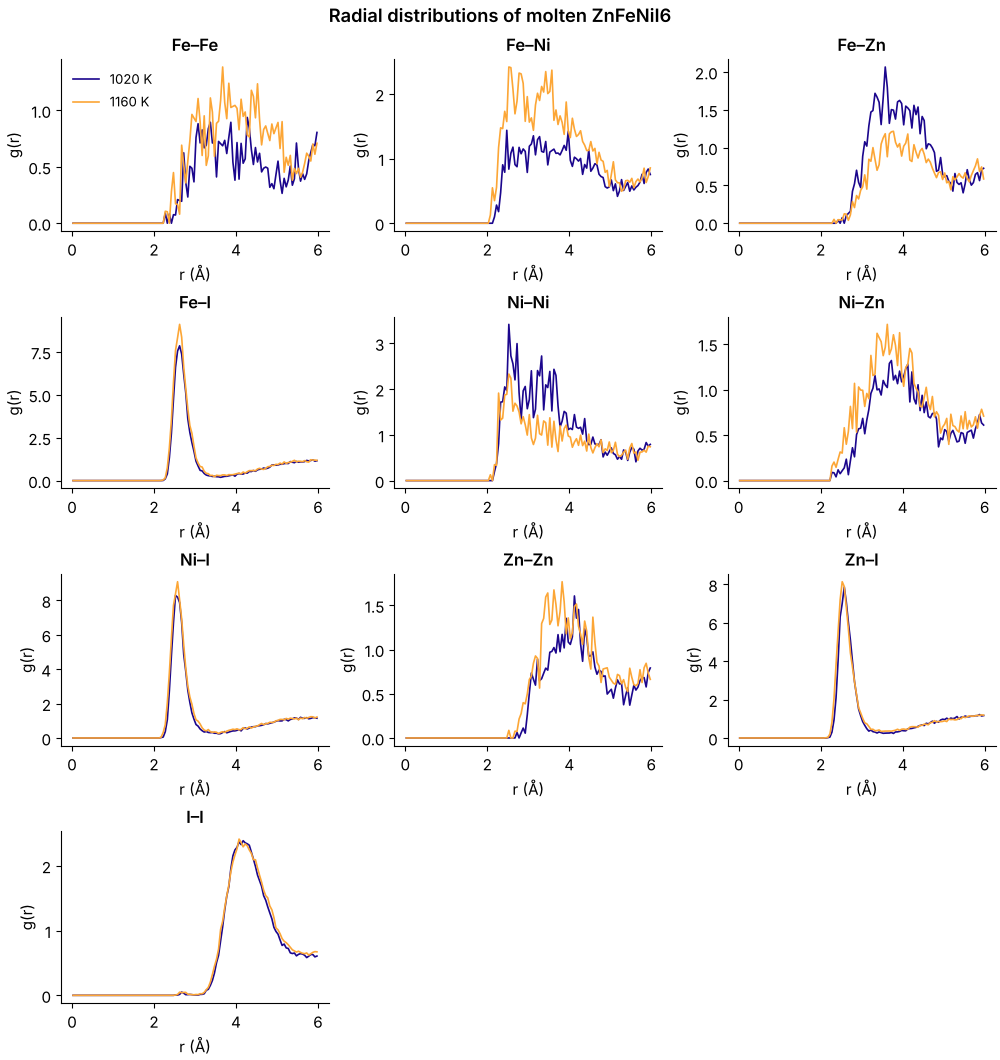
The radial distribution of each pair of elements in molten ZnFeNiI6, at 1020 and 1160 K.

The number of neighbours is the integral of 4πr²ρ g(r) out to the minimum after the first peak, on the finer steps. A peak under 0.8 doesn't count, and a pair is left out unless g(r), smoothed, then falls to under 1 and under 0.6 of the peak within the range gathered.

| T (K) | Pair | Peak (Å) | Height | Minimum (Å) | Of the second round the first | Of the first round the second |
| --- | --- | --- | --- | --- | --- | --- |
| 1020 | Fe–Fe | 3.38 | 0.9 | 5.20 | 0.65 | 0.65 |
| 1160 | Fe–Fe | 3.68 | 1.4 | 5.50 | 0.97 | 0.97 |
| 1020 | Fe–Ni | 3.12 | 1.4 | 5.20 | 1.10 | 1.10 |
| 1020 | Fe–Zn | 3.58 | 2.1 | 5.45 | 1.41 | 1.41 |
| 1160 | Fe–Zn | 3.78 | 1.2 | 5.20 | 0.77 | 0.77 |
| 1020 | Fe–I | 2.62 | 7.8 | 3.65 | 4.11 | 0.68 |
| 1160 | Fe–I | 2.62 | 9.1 | 3.50 | 3.95 | 0.66 |
| 1160 | Ni–Ni | 2.53 | 2.3 | 4.55 | 0.71 | 0.71 |
| 1020 | Ni–Zn | 3.73 | 1.3 | 5.35 | 0.99 | 0.99 |
| 1160 | Ni–Zn | 3.62 | 1.7 | 5.35 | 1.05 | 1.05 |
| 1020 | Ni–I | 2.53 | 8.3 | 3.60 | 4.08 | 0.68 |
| 1160 | Ni–I | 2.58 | 9.1 | 3.60 | 3.94 | 0.66 |
| 1020 | Zn–Zn | 4.12 | 1.6 | 5.45 | 1.05 | 1.05 |
| 1160 | Zn–Zn | 3.48 | 1.6 | 5.40 | 1.05 | 1.05 |
| 1020 | Zn–I | 2.58 | 7.9 | 3.60 | 3.85 | 0.64 |
| 1160 | Zn–I | 2.53 | 8.1 | 3.60 | 3.59 | 0.60 |
| 1020 | I–I | 4.17 | 2.4 | 5.75 | 10.54 | 10.54 |
| 1160 | I–I | 4.08 | 2.4 | 5.80 | 9.41 | 9.41 |

The same integral, out to about a covalent bond's length, shows bonds between elements that were given negative nominal charges, which those charges don't allow for. The crystal's are counted for as many atoms. All runs began from one melt, so any beyond the crystal's may have formed while that was made.

| T (K) | Pair | Within (Å) | Bonds in the box |
| --- | --- | --- | --- |
| crystal at rest | I–I | 3.15 | 0.0 |
| 1020 | I–I | 3.15 | 0.9 |
| 1160 | I–I | 3.15 | 1.2 |

### Diffusion

The mean squared displacement of Fe, in Å²:

| Time (ps) | 1020 K | 1160 K |
| --- | --- | --- |
| 0.1 | 0.23 | 0.28 |
| 0.2 | 0.49 | 0.62 |
| 0.3 | 0.79 | 1.01 |
| 0.4 | 1.01 | 1.33 |
| 0.7 | 1.60 | 2.28 |
| 1.2 | 2.57 | 4.07 |
| 1.9 | 3.76 | 6.58 |
| 3.1 | 5.39 | 10.89 |
| 5.0 | 7.45 | 17.27 |
| 7.5 | 10.03 | 25.36 |
| 10.0 | 12.53 | 32.69 |
| 12.5 | 15.12 | 41.43 |
| 15.0 | 17.35 | 49.31 |
| 17.5 | 19.91 | 58.60 |
| 20.0 | 21.75 | 67.68 |

The mean squared displacement of Ni, in Å²:

| Time (ps) | 1020 K | 1160 K |
| --- | --- | --- |
| 0.1 | 0.24 | 0.29 |
| 0.2 | 0.51 | 0.65 |
| 0.3 | 0.84 | 1.08 |
| 0.4 | 1.12 | 1.44 |
| 0.7 | 1.82 | 2.38 |
| 1.2 | 2.89 | 4.12 |
| 1.9 | 4.15 | 6.53 |
| 3.1 | 5.98 | 10.68 |
| 5.0 | 8.59 | 17.31 |
| 7.5 | 11.77 | 27.15 |
| 10.0 | 14.87 | 36.87 |
| 12.5 | 17.73 | 47.50 |
| 15.0 | 20.41 | 59.35 |
| 17.5 | 23.25 | 71.89 |
| 20.0 | 25.53 | 85.45 |

The mean squared displacement of Zn, in Å²:

| Time (ps) | 1020 K | 1160 K |
| --- | --- | --- |
| 0.1 | 0.22 | 0.28 |
| 0.2 | 0.53 | 0.71 |
| 0.3 | 0.85 | 1.15 |
| 0.4 | 1.09 | 1.50 |
| 0.7 | 1.67 | 2.55 |
| 1.2 | 2.68 | 4.62 |
| 1.9 | 3.85 | 7.50 |
| 3.1 | 5.74 | 12.46 |
| 5.0 | 8.48 | 20.05 |
| 7.5 | 11.87 | 29.52 |
| 10.0 | 14.84 | 39.28 |
| 12.5 | 18.33 | 47.36 |
| 15.0 | 21.71 | 55.04 |
| 17.5 | 24.12 | 62.30 |
| 20.0 | 26.91 | 69.00 |

The mean squared displacement of I, in Å²:

| Time (ps) | 1020 K | 1160 K |
| --- | --- | --- |
| 0.1 | 0.16 | 0.19 |
| 0.2 | 0.47 | 0.57 |
| 0.3 | 0.80 | 1.02 |
| 0.4 | 1.11 | 1.47 |
| 0.7 | 1.92 | 2.81 |
| 1.2 | 3.13 | 5.17 |
| 1.9 | 4.54 | 8.39 |
| 3.1 | 6.55 | 13.76 |
| 5.0 | 9.37 | 21.83 |
| 7.5 | 12.94 | 31.76 |
| 10.0 | 16.41 | 41.01 |
| 12.5 | 19.79 | 50.40 |
| 15.0 | 23.05 | 60.03 |
| 17.5 | 26.06 | 69.65 |
| 20.0 | 28.60 | 79.80 |

D is a sixth of the slope between a tenth and four tenths of the run, with an error from resampling the atoms. The table has it in 10⁻⁵ cm²/s, which is a tenth of an Å²/ps.

| Element | 1020 K | 1160 K |
| --- | --- | --- |
| Fe | 1.60 ± 0.25 | 5.56 ± 0.60 |
| Ni | 1.88 ± 0.22 | 7.51 ± 0.81 |
| Zn | 2.06 ± 0.30 | 5.42 ± 0.64 |
| I | 2.15 ± 0.12 | 6.38 ± 0.30 |

### Ionic conductivity

If the ions moved independently with their nominal charges, σ would be Σ N q² D / (V kT), which is 16.02 S/cm when q is in e, D in Å²/ps, V in Å³ and kT in eV. At 1020 K that is 16.02 × (24 × 2² × 0.1602 + 24 × 2² × 0.1884 + 24 × 2² × 0.2058 + 144 × 1² × 0.2151)/(10644 × 0.0879) = 1.44 S/cm. Ions that are bound in a complex move together and carry less. So the second value uses the growth of the squared total dipole, Σ q r, between 1 and 3 ps, in the place of 6 t Σ N q² D. Its error is from five blocks.

| T (K) | Independent (S/cm) | Dipole's growth over 6 t V (e²/Å ps) | Together (S/cm) |
| --- | --- | --- | --- |
| 1020 | 1.44 ± 0.08 | 2.00e-3 ± 2.61e-4 | 0.36 ± 0.05 |
| 1160 | 3.42 ± 0.16 | 2.45e-3 ± 6.34e-5 | 0.39 ± 0.01 |

### Viscosity

The viscosity is V/kT times the integral of a shear stress's correlation with itself. Five independent shear stresses were followed, each in two halves of the run, and the error is the standard error of those ten. The table has the integral in mPa s against its upper limit.

| Limit (ps) | 1020 K | 1160 K |
| --- | --- | --- |
| 0.2 | 0.54 ± 0.03 | 0.48 ± 0.03 |
| 0.4 | 0.59 ± 0.03 | 0.51 ± 0.04 |
| 0.6 | 0.65 ± 0.05 | 0.51 ± 0.05 |
| 0.8 | 0.70 ± 0.06 | 0.51 ± 0.05 |
| 1.0 | 0.70 ± 0.07 | 0.49 ± 0.06 |
| 1.2 | 0.68 ± 0.09 | 0.49 ± 0.07 |
| 1.4 | 0.68 ± 0.11 | 0.46 ± 0.08 |
| 1.6 | 0.67 ± 0.12 | 0.48 ± 0.08 |
| 1.8 | 0.66 ± 0.12 | 0.49 ± 0.08 |
| 2.0 | 0.67 ± 0.12 | 0.50 ± 0.09 |
| 2.2 | 0.72 ± 0.11 | 0.54 ± 0.09 |
| 2.4 | 0.75 ± 0.10 | 0.56 ± 0.09 |
| 2.6 | 0.77 ± 0.09 | 0.58 ± 0.10 |
| 2.8 | 0.79 ± 0.09 | 0.56 ± 0.12 |
| 3.0 | 0.79 ± 0.10 | 0.56 ± 0.14 |
| 3.2 | 0.77 ± 0.12 | 0.59 ± 0.16 |
| 3.4 | 0.73 ± 0.13 | 0.59 ± 0.16 |
| 3.6 | 0.73 ± 0.14 | 0.63 ± 0.14 |
| 3.8 | 0.74 ± 0.15 | 0.65 ± 0.14 |
| 4.0 | 0.73 ± 0.16 | 0.66 ± 0.11 |

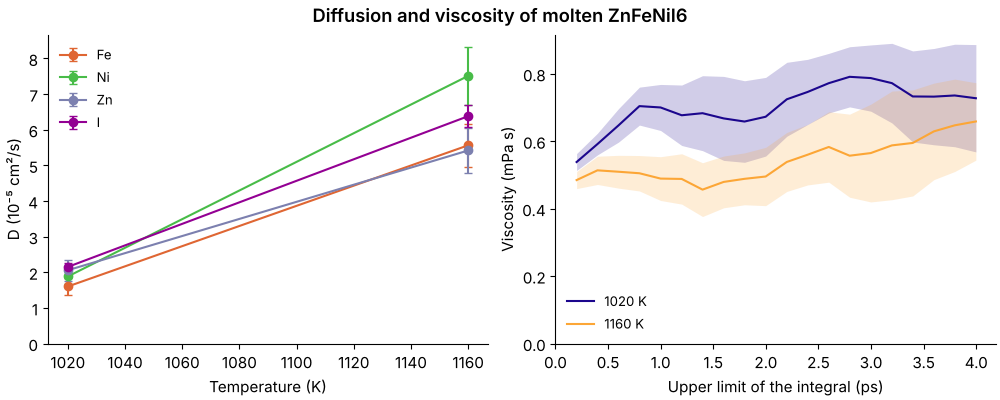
Each element's diffusion coefficient in molten ZnFeNiI6 against temperature (left), and the Green–Kubo integral of its shear stress with its standard error (right). Its noise grows with the limit, so a viscosity is read from the first stretch that rises by under 15%, if there is one, and leaves out any later drift.

Noise grows with the limit, so the value taken is the mean over the first stretch, from 0.6, 1, 1.4 or 2 ps to twice that, in which the integral rises by under 15%. Half that stretch's change is added to its error in quadrature. Failing such a stretch the last is used, and gives only a lower limit if the rise is larger than the error. At 1020 K it is 0.68 ± 0.07 mPa s, from 0.6 to 1.2 ps. At 1160 K it is 0.50 ± 0.06 mPa s, from 0.6 to 1.2 ps.

## Valence photoemission of ZnFeNiI6, polymorph F3

An X-ray ejects a valence electron from close to a nucleus, where its orbital is much as in the free atom. So the spectrum is the density of filled states, with each element's s, p, d and f parts weighted by that atomic shell's cross-section: I(E) = Σ (σ/s) × D(E), with s the share that is explained below. The weights fall at different rates as the photons harden, so two photon energies tell the orbitals apart.

The states are from r²SCAN+U, at a cutoff of 500 eV, on the structure that r²SCAN+rVV10 relaxed, and are repeated in LAK, a meta-GGA of another design, for an error bar. Their energies are Kohn–Sham levels, which put localised bands at too small a binding energy. Spin–orbit splitting, satellites, lifetimes and the angle of emission are left out. Spectra are broadened to 0.6 eV at half height.

A cross-section is for a whole electron, while D(E) counts only the part of each state that lies inside the atoms' spheres. So each cross-section is divided by the share of the free atom's orbital that lies inside the same sphere. That is rough where the share is small, as for a cation's empty outer shells.

Nothing bound by more than 34 eV is shown.

Orderings of polymorph F3: F3-15, P1, 36 atoms, standing for orderings with 76% of the polymorph's weight at 300 K; F3-7, Cm, 36 atoms, standing for orderings with 23% of the polymorph's weight at 300 K. Taken as metals: FeI2.

Spins in F3-15 are parallel (ferromagnetic), as relaxed, which need not be the lowest order; in F3-7 are parallel (ferromagnetic), as relaxed, which need not be the lowest order; in FeI2 are parallel (ferromagnetic), as relaxed, which need not be the lowest order; in NiI2 are parallel (ferromagnetic), as relaxed, which need not be the lowest order. U − J is 2.2 eV on Fe (set by HSE06's moment) and 2.3 eV on Ni (set by HSE06's moment), in r²SCAN and LAK alike. The orbitals' filling isn't controlled, so a shell that can be filled in several ways need not be in the lowest, or in the same one in every run. There is no Hubbard U in FeI2, since metals and phases without spin get none, so a comparison between a phase with it and one without mixes two methods, which ± leaves out.

For reference, FeI2, NiI2 and ZnI2 are relaxed in the same way and put through the same calculation, but for the U. They made up the lowest mixture of competing phases at 0 K in the learned potential of the structure search. DFT may favour another mixture, so a sample that split could hold other phases, with other spectra.

The cross-sections are calculated for free atoms in their ground configurations, in the Hartree–Fock–Slater model, without relativity. For each electron of a shell l they are σ = (4π²αω/3)[l R(l − 1)² + (l + 1) R(l + 1)²]/(2l + 1), with R the radial dipole integral to the continuum. Each orbital is given the cross-section of the element's outermost shell of that kind. Where the filled s or p shell beneath is in the valence too, states within 6 eV of that deep band's peak are given the deep shell's cross-section instead. A d or f part with no such shell in the valence is mostly the neighbours' tails, and gets no weight.

| Shell | Level in the free atom (eV) | Barns per electron at 1.5 keV | Barns per electron at 6 keV | Radius set for the sphere (Å) | Share inside it |
| --- | --- | --- | --- | --- | --- |
| Fe 4s | -7.4 | 330 | 16.4 | 1.32 | 0.387 |
| Fe 4p | -3.6 | 87.4 | 1.55 | 1.32 | 0.124 |
| Fe 3d | -13.1 | 379 | 1.48 | 1.32 | 0.974 |
| Ni 4s | -7.9 | 370 | 19.3 | 1.24 | 0.391 |
| Ni 4p | -3.7 | 98.6 | 1.93 | 1.24 | 0.119 |
| Ni 3d | -15.2 | 661 | 2.87 | 1.24 | 0.979 |
| Zn 4s | -8.4 | 408 | 22.3 | 1.22 | 0.432 |
| Zn 4p | -3.8 | 107 | 2.31 | 1.22 | 0.129 |
| Zn 3d | -17.1 | 1080 | 5.15 | 1.22 | 0.985 |
| I 5s | -19.5 | 979 | 67.7 | 1.39 | 0.841 |
| I 5p | -10.0 | 768 | 36.1 | 1.39 | 0.669 |

### ZnFeNiI6, polymorph F3, ordering F3-15

In r²SCAN+U, on a 4×4×2 mesh, the highest filled level is at 2.7414 eV. The settings and the last cycles are below, and then, as a sample of VASP's projections, those of the highest filled band of spin up at the first k-point. The atoms are 4 Fe, 4 Ni, 4 Zn, 24 I, in that order.

```
ENCUT = 500
ISMEAR = 0
SIGMA = 0.03
ISPIN = 2
LDAU = True
LDAUL = 2 2 -1 -1
LDAUU = 2.2 2.3 0.0 0.0
METAGGA = R2SCAN
LORBIT = 1
RWIGS = 1.32 1.24 1.22 1.39

       N       E                     dE             d eps       ncg     rms          rms(c)
DAV:  82    -0.747245097293E+03    0.95914E-04   -0.19548E-05 12030   0.482E-02    0.334E-01
DAV:  83    -0.747245129989E+03   -0.32696E-04   -0.12931E-05 10980   0.572E-02
   1 F= -.74724513E+03 E0= -.74724513E+03  d E =-.306610E-65  mag=    24.0002

band   188 # energy    2.73656500 # occ.  1.00000000
ion      s     py     pz     px    dxy    dyz    dz2    dxz  x2-y2  fy3x2   fxyz   fyz2    fz3   fxz2   fzx2    fx3    tot
    1  0.000  0.000  0.000  0.000  0.009  0.003  0.000  0.003  0.007  0.000  0.000  0.000  0.000  0.000  0.000  0.000  0.022
    2  0.000  0.000  0.000  0.000  0.011  0.002  0.000  0.004  0.006  0.000  0.000  0.000  0.000  0.000  0.000  0.000  0.023
    3  0.000  0.000  0.000  0.000  0.011  0.003  0.000  0.003  0.008  0.000  0.000  0.000  0.000  0.000  0.000  0.000  0.025
    4  0.000  0.000  0.000  0.000  0.013  0.002  0.000  0.005  0.007  0.000  0.000  0.000  0.000  0.000  0.000  0.000  0.027
    5  0.000  0.000  0.000  0.000  0.006  0.000  0.000  0.001  0.002  0.000  0.000  0.000  0.000  0.000  0.000  0.000  0.010
    6  0.000  0.000  0.000  0.000  0.006  0.001  0.000  0.002  0.003  0.000  0.000  0.000  0.000  0.000  0.000  0.000  0.012
    7  0.000  0.000  0.000  0.000  0.007  0.000  0.000  0.001  0.003  0.000  0.000  0.000  0.000  0.000  0.000  0.000  0.011
    8  0.000  0.000  0.000  0.000  0.006  0.001  0.000  0.001  0.003  0.000  0.000  0.000  0.000  0.000  0.000  0.000  0.011
    9  0.000  0.000  0.000  0.000  0.000  0.000  0.000  0.000  0.000  0.000  0.000  0.000  0.000  0.000  0.000  0.000  0.000
   10  0.000  0.000  0.000  0.000  0.000  0.000  0.000  0.000  0.000  0.000  0.000  0.000  0.000  0.000  0.000  0.000  0.000
   11  0.000  0.000  0.000  0.000  0.000  0.000  0.000  0.000  0.000  0.000  0.000  0.000  0.000  0.000  0.000  0.000  0.000
   12  0.000  0.000  0.000  0.000  0.000  0.000  0.000  0.000  0.000  0.000  0.000  0.000  0.000  0.000  0.000  0.000  0.000
   13  0.000  0.016  0.000  0.017  0.000  0.000  0.000  0.000  0.000  0.000  0.000  0.000  0.000  0.000  0.000  0.000  0.033
   14  0.000  0.014  0.000  0.026  0.000  0.000  0.000  0.000  0.000  0.000  0.000  0.000  0.000  0.000  0.000  0.000  0.040
   15  0.000  0.000  0.000  0.000  0.000  0.000  0.000  0.000  0.000  0.000  0.000  0.000  0.000  0.000  0.000  0.000  0.001
   16  0.000  0.015  0.000  0.019  0.000  0.000  0.000  0.000  0.000  0.000  0.000  0.000  0.000  0.000  0.000  0.000  0.034
   17  0.000  0.011  0.001  0.015  0.000  0.000  0.000  0.000  0.000  0.000  0.000  0.000  0.000  0.000  0.000  0.000  0.027
   18  0.000  0.010  0.001  0.029  0.000  0.000  0.000  0.000  0.000  0.000  0.000  0.000  0.000  0.000  0.000  0.000  0.040
   19  0.000  0.014  0.001  0.026  0.000  0.000  0.000  0.000  0.000  0.000  0.000  0.000  0.000  0.000  0.000  0.000  0.040
   20  0.000  0.001  0.000  0.000  0.000  0.000  0.000  0.000  0.000  0.000  0.000  0.000  0.000  0.000  0.000  0.000  0.001
   21  0.000  0.001  0.000  0.000  0.000  0.000  0.000  0.000  0.000  0.000  0.000  0.000  0.000  0.000  0.000  0.000  0.001
   22  0.000  0.001  0.000  0.000  0.000  0.000  0.000  0.000  0.000  0.000  0.000  0.000  0.000  0.000  0.000  0.000  0.001
   23  0.000  0.010  0.000  0.035  0.000  0.000  0.000  0.000  0.000  0.000  0.000  0.000  0.000  0.000  0.000  0.000  0.045
   24  0.000  0.012  0.000  0.023  0.000  0.000  0.000  0.000  0.000  0.000  0.000  0.000  0.000  0.000  0.000  0.000  0.035
   25  0.000  0.011  0.000  0.022  0.000  0.000  0.000  0.000  0.000  0.000  0.000  0.000  0.000  0.000  0.000  0.000  0.034
   26  0.000  0.017  0.001  0.020  0.000  0.000  0.000  0.000  0.000  0.000  0.000  0.000  0.000  0.000  0.000  0.000  0.038
   27  0.000  0.001  0.000  0.000  0.000  0.000  0.000  0.000  0.000  0.000  0.000  0.000  0.000  0.000  0.000  0.000  0.001
   28  0.000  0.012  0.000  0.035  0.000  0.000  0.000  0.000  0.000  0.000  0.000  0.000  0.000  0.000  0.000  0.000  0.047
   29  0.000  0.008  0.000  0.030  0.000  0.000  0.000  0.000  0.000  0.000  0.000  0.000  0.000  0.000  0.000  0.000  0.038
   30  0.000  0.012  0.000  0.014  0.000  0.000  0.000  0.000  0.000  0.000  0.000  0.000  0.000  0.000  0.000  0.000  0.027
   31  0.000  0.018  0.000  0.021  0.000  0.000  0.000  0.000  0.000  0.000  0.000  0.000  0.000  0.000  0.000  0.000  0.039
   32  0.000  0.000  0.000  0.000  0.000  0.000  0.000  0.000  0.000  0.000  0.000  0.000  0.000  0.000  0.000  0.000  0.001
   33  0.000  0.001  0.000  0.000  0.000  0.000  0.000  0.000  0.000  0.000  0.000  0.000  0.000  0.000  0.000  0.000  0.001
   34  0.000  0.001  0.000  0.000  0.000  0.000  0.000  0.000  0.000  0.000  0.000  0.000  0.000  0.000  0.000  0.000  0.001
   35  0.000  0.014  0.001  0.019  0.000  0.000  0.000  0.000  0.000  0.000  0.000  0.000  0.000  0.000  0.000  0.000  0.034
   36  0.000  0.015  0.001  0.016  0.000  0.000  0.000  0.000  0.000  0.000  0.000  0.000  0.000  0.000  0.000  0.000  0.032
tot    0.000  0.214  0.008  0.367  0.068  0.012  0.001  0.021  0.040  0.000  0.000  0.000  0.000  0.000  0.000  0.000  0.730
```

In LAK+U, on a 4×4×2 mesh, the highest filled level is at 3.0548 eV. The settings and the last cycles are below, and then, as a sample of VASP's projections, those of the highest filled band of spin up at the first k-point. The atoms are 4 Fe, 4 Ni, 4 Zn, 24 I, in that order.

```
ENCUT = 500
ISMEAR = 0
SIGMA = 0.03
ISPIN = 2
LDAU = True
LDAUL = 2 2 -1 -1
LDAUU = 2.2 2.3 0.0 0.0
METAGGA = LAK
LORBIT = 1
RWIGS = 1.32 1.24 1.22 1.39

       N       E                     dE             d eps       ncg     rms          rms(c)
DAV:  41     0.894127914351E+03    0.27048E-03   -0.19396E-04 20055   0.157E-01    0.143E-01
DAV:  42     0.894127933030E+03    0.18680E-04   -0.89933E-05 18435   0.972E-02
   1 F= 0.89412793E+03 E0= 0.89412793E+03  d E =-.437813E-26  mag=    23.9997

band   188 # energy    2.93086189 # occ.  1.00000000
ion      s     py     pz     px    dxy    dyz    dz2    dxz  x2-y2  fy3x2   fxyz   fyz2    fz3   fxz2   fzx2    fx3    tot
    1  0.000  0.000  0.000  0.000  0.021  0.002  0.000  0.014  0.001  0.000  0.000  0.000  0.000  0.000  0.000  0.000  0.038
    2  0.000  0.000  0.000  0.000  0.003  0.000  0.000  0.001  0.000  0.000  0.000  0.000  0.000  0.000  0.000  0.000  0.004
    3  0.000  0.000  0.000  0.000  0.025  0.001  0.000  0.020  0.000  0.000  0.000  0.000  0.000  0.000  0.000  0.000  0.046
    4  0.000  0.000  0.000  0.000  0.003  0.000  0.000  0.000  0.000  0.000  0.000  0.000  0.000  0.000  0.000  0.000  0.004
    5  0.000  0.000  0.000  0.000  0.002  0.000  0.000  0.001  0.000  0.000  0.000  0.000  0.000  0.000  0.000  0.000  0.004
    6  0.000  0.000  0.000  0.000  0.010  0.000  0.000  0.000  0.000  0.000  0.000  0.000  0.000  0.000  0.000  0.000  0.010
    7  0.000  0.000  0.000  0.000  0.003  0.000  0.000  0.002  0.000  0.000  0.000  0.000  0.000  0.000  0.000  0.000  0.004
    8  0.000  0.000  0.000  0.000  0.009  0.000  0.000  0.001  0.000  0.000  0.000  0.000  0.000  0.000  0.000  0.000  0.011
    9  0.000  0.000  0.000  0.000  0.000  0.001  0.000  0.000  0.000  0.000  0.000  0.000  0.000  0.000  0.000  0.000  0.002
   10  0.000  0.000  0.000  0.000  0.000  0.001  0.000  0.000  0.000  0.000  0.000  0.000  0.000  0.000  0.000  0.000  0.002
   11  0.000  0.000  0.000  0.000  0.000  0.001  0.000  0.000  0.000  0.000  0.000  0.000  0.000  0.000  0.000  0.000  0.002
   12  0.000  0.000  0.000  0.000  0.000  0.001  0.000  0.000  0.000  0.000  0.000  0.000  0.000  0.000  0.000  0.000  0.002
   13  0.000  0.003  0.000  0.019  0.000  0.000  0.000  0.000  0.000  0.000  0.000  0.000  0.000  0.000  0.000  0.000  0.023
   14  0.000  0.000  0.000  0.066  0.000  0.000  0.000  0.000  0.000  0.000  0.000  0.000  0.000  0.000  0.000  0.000  0.067
   15  0.000  0.005  0.000  0.006  0.000  0.000  0.000  0.000  0.000  0.000  0.000  0.000  0.000  0.000  0.000  0.000  0.011
   16  0.000  0.000  0.000  0.014  0.000  0.000  0.000  0.000  0.000  0.000  0.000  0.000  0.000  0.000  0.000  0.000  0.015
   17  0.000  0.001  0.000  0.008  0.000  0.000  0.000  0.000  0.000  0.000  0.000  0.000  0.000  0.000  0.000  0.000  0.009
   18  0.000  0.001  0.000  0.005  0.000  0.000  0.000  0.000  0.000  0.000  0.000  0.000  0.000  0.000  0.000  0.000  0.006
   19  0.000  0.000  0.000  0.094  0.000  0.000  0.000  0.000  0.000  0.000  0.000  0.000  0.000  0.000  0.000  0.000  0.094
   20  0.000  0.005  0.000  0.004  0.000  0.000  0.000  0.000  0.000  0.000  0.000  0.000  0.000  0.000  0.000  0.000  0.009
   21  0.000  0.012  0.000  0.006  0.000  0.000  0.000  0.000  0.000  0.000  0.000  0.000  0.000  0.000  0.000  0.000  0.018
   22  0.000  0.011  0.000  0.006  0.000  0.000  0.000  0.000  0.000  0.000  0.000  0.000  0.000  0.000  0.000  0.000  0.018
   23  0.000  0.000  0.000  0.007  0.000  0.000  0.000  0.000  0.000  0.000  0.000  0.000  0.000  0.000  0.000  0.000  0.007
   24  0.000  0.000  0.000  0.066  0.000  0.000  0.000  0.000  0.000  0.000  0.000  0.000  0.000  0.000  0.000  0.000  0.067
   25  0.000  0.000  0.000  0.094  0.000  0.000  0.000  0.000  0.000  0.000  0.000  0.000  0.000  0.000  0.000  0.000  0.095
   26  0.000  0.001  0.000  0.019  0.000  0.000  0.000  0.000  0.000  0.000  0.000  0.000  0.000  0.000  0.000  0.000  0.019
   27  0.000  0.006  0.000  0.004  0.000  0.000  0.000  0.000  0.000  0.000  0.000  0.000  0.000  0.000  0.000  0.000  0.010
   28  0.000  0.001  0.000  0.007  0.000  0.000  0.000  0.000  0.000  0.000  0.000  0.000  0.000  0.000  0.000  0.000  0.007
   29  0.000  0.000  0.000  0.005  0.000  0.000  0.000  0.000  0.000  0.000  0.000  0.000  0.000  0.000  0.000  0.000  0.005
   30  0.000  0.001  0.000  0.009  0.000  0.000  0.000  0.000  0.000  0.000  0.000  0.000  0.000  0.000  0.000  0.000  0.010
   31  0.000  0.002  0.000  0.019  0.000  0.000  0.000  0.000  0.000  0.000  0.000  0.000  0.000  0.000  0.000  0.000  0.022
   32  0.000  0.005  0.000  0.003  0.000  0.000  0.000  0.000  0.000  0.000  0.000  0.000  0.000  0.000  0.000  0.000  0.009
   33  0.000  0.011  0.000  0.006  0.000  0.000  0.000  0.000  0.000  0.000  0.000  0.000  0.000  0.000  0.000  0.000  0.017
   34  0.000  0.012  0.000  0.008  0.000  0.000  0.000  0.000  0.000  0.000  0.000  0.000  0.000  0.000  0.000  0.000  0.020
   35  0.000  0.001  0.000  0.012  0.000  0.000  0.000  0.000  0.000  0.000  0.000  0.000  0.000  0.000  0.000  0.000  0.013
   36  0.000  0.000  0.000  0.018  0.000  0.000  0.000  0.000  0.000  0.000  0.000  0.000  0.000  0.000  0.000  0.000  0.019
tot    0.000  0.081  0.002  0.506  0.077  0.007  0.000  0.041  0.004  0.000  0.000  0.000  0.000  0.000  0.000  0.000  0.719
```

The filled states of r²SCAN+U, per eV and atom, summed from VASP's projections with a Gaussian of standard deviation 0.15 eV, and the two spectra in barns per eV and atom, are below. Rows with next to no filled states are left out.

| Binding energy (eV) | Fe s | Fe p | Fe d | Ni s | Ni p | Ni d | Zn s | Zn p | Zn d | I s | I p | At 1.5 keV | At 6 keV |
| --- | --- | --- | --- | --- | --- | --- | --- | --- | --- | --- | --- | --- | --- |
| -0.4 | 0.000 | 0.000 | 0.000 | 0.000 | 0.000 | 0.000 | 0.000 | 0.000 | 0.000 | 0.000 | 0.001 | 23.6 | 0.874 |
| -0.2 | 0.000 | 0.000 | 0.015 | 0.000 | 0.000 | 0.001 | 0.000 | 0.000 | 0.000 | 0.000 | 0.022 | 97 | 3.61 |
| 0.0 | 0.000 | 0.000 | 0.121 | 0.000 | 0.001 | 0.006 | 0.000 | 0.000 | 0.001 | 0.000 | 0.137 | 255 | 9.74 |
| 0.2 | 0.000 | 0.001 | 0.231 | 0.001 | 0.001 | 0.016 | 0.000 | 0.000 | 0.004 | 0.001 | 0.341 | 464 | 18.5 |
| 0.4 | 0.000 | 0.002 | 0.127 | 0.001 | 0.002 | 0.027 | 0.000 | 0.001 | 0.006 | 0.002 | 0.531 | 638 | 26.8 |
| 0.6 | 0.000 | 0.003 | 0.051 | 0.000 | 0.003 | 0.032 | 0.000 | 0.002 | 0.008 | 0.002 | 0.627 | 729 | 31.6 |
| 0.8 | 0.000 | 0.004 | 0.037 | 0.000 | 0.004 | 0.032 | 0.001 | 0.003 | 0.009 | 0.003 | 0.610 | 743 | 32.6 |
| 1.0 | 0.000 | 0.005 | 0.035 | 0.000 | 0.004 | 0.033 | 0.001 | 0.005 | 0.010 | 0.003 | 0.554 | 739 | 32.3 |
| 1.2 | 0.001 | 0.006 | 0.039 | 0.001 | 0.005 | 0.042 | 0.001 | 0.009 | 0.013 | 0.004 | 0.577 | 775 | 33.4 |
| 1.4 | 0.001 | 0.007 | 0.045 | 0.001 | 0.005 | 0.064 | 0.001 | 0.014 | 0.018 | 0.004 | 0.658 | 850 | 36.1 |
| 1.6 | 0.001 | 0.008 | 0.047 | 0.001 | 0.007 | 0.085 | 0.001 | 0.018 | 0.021 | 0.005 | 0.719 | 906 | 38.1 |
| 1.8 | 0.001 | 0.011 | 0.047 | 0.001 | 0.009 | 0.092 | 0.001 | 0.015 | 0.017 | 0.005 | 0.692 | 897 | 37.3 |
| 2.0 | 0.002 | 0.012 | 0.049 | 0.001 | 0.011 | 0.098 | 0.002 | 0.012 | 0.013 | 0.005 | 0.613 | 829 | 33.7 |
| 2.2 | 0.002 | 0.011 | 0.063 | 0.001 | 0.010 | 0.131 | 0.002 | 0.012 | 0.010 | 0.005 | 0.499 | 742 | 28.6 |
| 2.4 | 0.002 | 0.008 | 0.074 | 0.001 | 0.008 | 0.186 | 0.002 | 0.012 | 0.009 | 0.005 | 0.374 | 680 | 23.9 |
| 2.6 | 0.004 | 0.006 | 0.117 | 0.002 | 0.006 | 0.286 | 0.002 | 0.014 | 0.009 | 0.005 | 0.335 | 661 | 20.9 |
| 2.8 | 0.004 | 0.006 | 0.121 | 0.003 | 0.005 | 0.343 | 0.003 | 0.014 | 0.008 | 0.006 | 0.323 | 634 | 18.8 |
| 3.0 | 0.004 | 0.004 | 0.070 | 0.003 | 0.005 | 0.285 | 0.002 | 0.011 | 0.005 | 0.005 | 0.261 | 562 | 16.3 |
| 3.2 | 0.007 | 0.004 | 0.054 | 0.004 | 0.005 | 0.242 | 0.001 | 0.005 | 0.002 | 0.006 | 0.190 | 502 | 14.2 |
| 3.4 | 0.011 | 0.005 | 0.051 | 0.005 | 0.006 | 0.314 | 0.001 | 0.001 | 0.001 | 0.008 | 0.196 | 508 | 14.2 |
| 3.6 | 0.011 | 0.007 | 0.045 | 0.007 | 0.007 | 0.342 | 0.002 | 0.000 | 0.001 | 0.012 | 0.246 | 544 | 15.6 |
| 3.8 | 0.011 | 0.006 | 0.056 | 0.010 | 0.006 | 0.324 | 0.008 | 0.000 | 0.001 | 0.016 | 0.247 | 555 | 16.6 |
| 4.0 | 0.013 | 0.003 | 0.099 | 0.015 | 0.002 | 0.236 | 0.019 | 0.001 | 0.003 | 0.018 | 0.221 | 541 | 17.1 |
| 4.2 | 0.014 | 0.001 | 0.210 | 0.019 | 0.001 | 0.130 | 0.032 | 0.001 | 0.006 | 0.019 | 0.229 | 532 | 17.4 |
| 4.4 | 0.014 | 0.001 | 0.342 | 0.021 | 0.001 | 0.078 | 0.037 | 0.001 | 0.008 | 0.017 | 0.238 | 519 | 16.9 |
| 4.6 | 0.009 | 0.001 | 0.382 | 0.014 | 0.001 | 0.047 | 0.036 | 0.001 | 0.007 | 0.012 | 0.189 | 483 | 14.6 |
| 4.8 | 0.007 | 0.001 | 0.405 | 0.008 | 0.001 | 0.069 | 0.027 | 0.001 | 0.006 | 0.007 | 0.143 | 444 | 11.5 |
| 5.0 | 0.005 | 0.000 | 0.259 | 0.006 | 0.000 | 0.264 | 0.014 | 0.000 | 0.003 | 0.004 | 0.107 | 407 | 8.41 |
| 5.2 | 0.002 | 0.000 | 0.072 | 0.003 | 0.000 | 0.431 | 0.004 | 0.000 | 0.001 | 0.002 | 0.063 | 321 | 5.28 |
| 5.4 | 0.000 | 0.000 | 0.011 | 0.001 | 0.000 | 0.158 | 0.000 | 0.000 | 0.000 | 0.000 | 0.017 | 179 | 2.49 |
| 5.6 | 0.000 | 0.000 | 0.001 | 0.000 | 0.000 | 0.011 | 0.000 | 0.000 | 0.000 | 0.000 | 0.001 | 65 | 0.794 |
| 6.0 | 0.000 | 0.000 | 0.000 | 0.000 | 0.000 | 0.000 | 0.000 | 0.000 | 0.012 | 0.000 | 0.000 | 212 | 1.21 |
| 6.2 | 0.000 | 0.000 | 0.000 | 0.000 | 0.000 | 0.000 | 0.000 | 0.000 | 0.311 | 0.002 | 0.003 | 730 | 4.19 |
| 6.4 | 0.000 | 0.000 | 0.000 | 0.000 | 0.000 | 0.000 | 0.001 | 0.000 | 1.654 | 0.009 | 0.020 | 1450 | 8.38 |
| 6.6 | 0.000 | 0.000 | 0.000 | 0.000 | 0.000 | 0.000 | 0.003 | 0.001 | 2.177 | 0.008 | 0.041 | 1660 | 9.75 |
| 6.8 | 0.000 | 0.000 | 0.000 | 0.000 | 0.000 | 0.000 | 0.001 | 0.001 | 0.893 | 0.002 | 0.024 | 1120 | 6.67 |
| 7.0 | 0.000 | 0.000 | 0.000 | 0.000 | 0.000 | 0.000 | 0.000 | 0.000 | 0.100 | 0.000 | 0.003 | 441 | 2.68 |
| 7.2 | 0.000 | 0.000 | 0.000 | 0.000 | 0.000 | 0.000 | 0.000 | 0.000 | 0.002 | 0.000 | 0.000 | 102 | 0.624 |
| 11.6 | 0.000 | 0.000 | 0.000 | 0.000 | 0.000 | 0.000 | 0.000 | 0.000 | 0.000 | 0.012 | 0.000 | 125 | 8.55 |
| 11.8 | 0.000 | 0.000 | 0.001 | 0.000 | 0.000 | 0.001 | 0.000 | 0.000 | 0.001 | 0.186 | 0.000 | 429 | 29.3 |
| 12.0 | 0.000 | 0.002 | 0.003 | 0.000 | 0.002 | 0.003 | 0.001 | 0.003 | 0.005 | 0.820 | 0.001 | 915 | 62.4 |
| 12.2 | 0.001 | 0.003 | 0.005 | 0.001 | 0.003 | 0.005 | 0.003 | 0.006 | 0.011 | 1.403 | 0.003 | 1260 | 85.7 |
| 12.4 | 0.002 | 0.003 | 0.003 | 0.001 | 0.003 | 0.003 | 0.006 | 0.004 | 0.007 | 1.111 | 0.003 | 1170 | 79.8 |
| 12.6 | 0.002 | 0.002 | 0.001 | 0.002 | 0.002 | 0.001 | 0.006 | 0.001 | 0.002 | 0.594 | 0.003 | 811 | 55.3 |
| 12.8 | 0.002 | 0.001 | 0.000 | 0.003 | 0.001 | 0.000 | 0.004 | 0.000 | 0.001 | 0.333 | 0.002 | 483 | 33 |
| 13.0 | 0.002 | 0.000 | 0.000 | 0.003 | 0.000 | 0.000 | 0.002 | 0.000 | 0.000 | 0.207 | 0.001 | 278 | 19 |
| 13.2 | 0.002 | 0.000 | 0.000 | 0.002 | 0.000 | 0.000 | 0.000 | 0.000 | 0.000 | 0.110 | 0.001 | 149 | 10.2 |
| 13.4 | 0.001 | 0.000 | 0.000 | 0.001 | 0.000 | 0.000 | 0.000 | 0.000 | 0.000 | 0.033 | 0.000 | 65.7 | 4.5 |
| 13.6 | 0.000 | 0.000 | 0.000 | 0.000 | 0.000 | 0.000 | 0.000 | 0.000 | 0.000 | 0.004 | 0.000 | 20.7 | 1.42 |

The peaks at 1.5 keV are below. A peak's place in LAK is the energy that has the same share of the electrons above it.

| Phase | Binding energy (eV) | In LAK (eV) | Height (b/eV per atom) | Made of |
| --- | --- | --- | --- | --- |
| F3-15 | 1.7 ± 0.1 | 1.8 | 910 | I p 86% |
| F3-15 | 3.8 ± 0.3 | 4.1 | 555 | I p 49%, Ni d 36% |
| F3-15 | 6.6 ± 0.1 | 6.7 | 1660 | Zn d 98% |
| F3-15 | 12.3 ± 0.1 | 12.4 | 1270 | I s 98% |

### ZnFeNiI6, polymorph F3, ordering F3-7

In r²SCAN+U, on a 4×4×2 mesh, the highest filled level is at 2.8015 eV. The settings and the last cycles are below, and then, as a sample of VASP's projections, those of the highest filled band of spin up at the first k-point. The atoms are 4 Fe, 4 Ni, 4 Zn, 24 I, in that order.

```
ENCUT = 500
ISMEAR = 0
SIGMA = 0.03
ISPIN = 2
LDAU = True
LDAUL = 2 2 -1 -1
LDAUU = 2.2 2.3 0.0 0.0
METAGGA = R2SCAN
LORBIT = 1
RWIGS = 1.32 1.24 1.22 1.39

       N       E                     dE             d eps       ncg     rms          rms(c)
DAV:  43    -0.747229291913E+03    0.61590E-04   -0.49203E-05 11250   0.878E-02    0.575E-02
DAV:  44    -0.747229296385E+03   -0.44721E-05   -0.11450E-05  9885   0.334E-02
   1 F= -.74722930E+03 E0= -.74722930E+03  d E =-.902178E-54  mag=    23.9995

band   188 # energy    2.80154410 # occ.  1.00000000
ion      s     py     pz     px    dxy    dyz    dz2    dxz  x2-y2  fy3x2   fxyz   fyz2    fz3   fxz2   fzx2    fx3    tot
    1  0.000  0.000  0.000  0.000  0.000  0.000  0.000  0.000  0.001  0.000  0.000  0.000  0.000  0.000  0.000  0.000  0.001
    2  0.000  0.000  0.000  0.000  0.000  0.000  0.000  0.018  0.034  0.000  0.000  0.000  0.000  0.000  0.000  0.000  0.052
    3  0.000  0.000  0.000  0.000  0.000  0.000  0.000  0.005  0.022  0.000  0.000  0.000  0.000  0.000  0.000  0.000  0.027
    4  0.000  0.000  0.000  0.000  0.000  0.000  0.000  0.018  0.034  0.000  0.000  0.000  0.000  0.000  0.000  0.000  0.052
    5  0.000  0.000  0.000  0.000  0.000  0.000  0.000  0.002  0.013  0.000  0.000  0.000  0.000  0.000  0.000  0.000  0.015
    6  0.000  0.000  0.000  0.000  0.000  0.000  0.000  0.000  0.001  0.000  0.000  0.000  0.000  0.000  0.000  0.000  0.001
    7  0.000  0.000  0.000  0.000  0.000  0.000  0.000  0.000  0.000  0.000  0.000  0.000  0.000  0.000  0.000  0.000  0.001
    8  0.000  0.000  0.000  0.000  0.000  0.000  0.000  0.000  0.001  0.000  0.000  0.000  0.000  0.000  0.000  0.000  0.001
    9  0.000  0.000  0.000  0.000  0.000  0.000  0.000  0.000  0.000  0.000  0.000  0.000  0.000  0.000  0.000  0.000  0.000
   10  0.000  0.000  0.000  0.000  0.000  0.000  0.000  0.000  0.000  0.000  0.000  0.000  0.000  0.000  0.000  0.000  0.000
   11  0.000  0.000  0.000  0.000  0.000  0.000  0.000  0.000  0.000  0.000  0.000  0.000  0.000  0.000  0.000  0.000  0.000
   12  0.000  0.000  0.000  0.000  0.000  0.000  0.000  0.000  0.000  0.000  0.000  0.000  0.000  0.000  0.000  0.000  0.000
   13  0.000  0.000  0.002  0.074  0.000  0.000  0.000  0.000  0.000  0.000  0.000  0.000  0.000  0.000  0.000  0.000  0.076
   14  0.000  0.000  0.005  0.056  0.000  0.000  0.000  0.000  0.000  0.000  0.000  0.000  0.000  0.000  0.000  0.000  0.061
   15  0.000  0.000  0.000  0.002  0.000  0.000  0.000  0.000  0.000  0.000  0.000  0.000  0.000  0.000  0.000  0.000  0.002
   16  0.000  0.000  0.000  0.004  0.000  0.000  0.000  0.000  0.000  0.000  0.000  0.000  0.000  0.000  0.000  0.000  0.004
   17  0.000  0.000  0.000  0.001  0.000  0.000  0.000  0.000  0.000  0.000  0.000  0.000  0.000  0.000  0.000  0.000  0.001
   18  0.000  0.000  0.000  0.001  0.000  0.000  0.000  0.000  0.000  0.000  0.000  0.000  0.000  0.000  0.000  0.000  0.001
   19  0.000  0.000  0.001  0.074  0.000  0.000  0.000  0.000  0.000  0.000  0.000  0.000  0.000  0.000  0.000  0.000  0.076
   20  0.000  0.000  0.000  0.000  0.000  0.000  0.000  0.000  0.000  0.000  0.000  0.000  0.000  0.000  0.000  0.000  0.000
   21  0.000  0.000  0.000  0.000  0.000  0.000  0.000  0.000  0.000  0.000  0.000  0.000  0.000  0.000  0.000  0.000  0.000
   22  0.000  0.000  0.000  0.001  0.000  0.000  0.000  0.000  0.000  0.000  0.000  0.000  0.000  0.000  0.000  0.000  0.001
   23  0.000  0.000  0.000  0.003  0.000  0.000  0.000  0.000  0.000  0.000  0.000  0.000  0.000  0.000  0.000  0.000  0.004
   24  0.000  0.000  0.004  0.056  0.000  0.000  0.000  0.000  0.000  0.000  0.000  0.000  0.000  0.000  0.000  0.000  0.060
   25  0.000  0.000  0.002  0.074  0.000  0.000  0.000  0.000  0.000  0.000  0.000  0.000  0.000  0.000  0.000  0.000  0.076
   26  0.000  0.000  0.001  0.065  0.000  0.000  0.000  0.000  0.000  0.000  0.000  0.000  0.000  0.000  0.000  0.000  0.066
   27  0.000  0.000  0.000  0.002  0.000  0.000  0.000  0.000  0.000  0.000  0.000  0.000  0.000  0.000  0.000  0.000  0.002
   28  0.000  0.000  0.000  0.004  0.000  0.000  0.000  0.000  0.000  0.000  0.000  0.000  0.000  0.000  0.000  0.000  0.004
   29  0.000  0.000  0.000  0.001  0.000  0.000  0.000  0.000  0.000  0.000  0.000  0.000  0.000  0.000  0.000  0.000  0.001
   30  0.000  0.000  0.000  0.001  0.000  0.000  0.000  0.000  0.000  0.000  0.000  0.000  0.000  0.000  0.000  0.000  0.001
   31  0.000  0.000  0.001  0.074  0.000  0.000  0.000  0.000  0.000  0.000  0.000  0.000  0.000  0.000  0.000  0.000  0.076
   32  0.000  0.000  0.000  0.000  0.000  0.000  0.000  0.000  0.000  0.000  0.000  0.000  0.000  0.000  0.000  0.000  0.000
   33  0.000  0.000  0.000  0.000  0.000  0.000  0.000  0.000  0.000  0.000  0.000  0.000  0.000  0.000  0.000  0.000  0.000
   34  0.000  0.000  0.000  0.001  0.000  0.000  0.000  0.000  0.000  0.000  0.000  0.000  0.000  0.000  0.000  0.000  0.001
   35  0.000  0.000  0.000  0.002  0.000  0.000  0.000  0.000  0.000  0.000  0.000  0.000  0.000  0.000  0.000  0.000  0.002
   36  0.000  0.000  0.001  0.065  0.000  0.000  0.000  0.000  0.000  0.000  0.000  0.000  0.000  0.000  0.000  0.000  0.066
tot    0.000  0.001  0.019  0.561  0.000  0.000  0.001  0.044  0.105  0.000  0.000  0.000  0.000  0.000  0.000  0.000  0.732
```

In LAK+U, on a 4×4×2 mesh, the highest filled level is at 3.0297 eV. The settings and the last cycles are below, and then, as a sample of VASP's projections, those of the highest filled band of spin up at the first k-point. The atoms are 4 Fe, 4 Ni, 4 Zn, 24 I, in that order.

```
ENCUT = 500
ISMEAR = 0
SIGMA = 0.03
ISPIN = 2
LDAU = True
LDAUL = 2 2 -1 -1
LDAUU = 2.2 2.3 0.0 0.0
METAGGA = LAK
LORBIT = 1
RWIGS = 1.32 1.24 1.22 1.39

       N       E                     dE             d eps       ncg     rms          rms(c)
DAV:  38     0.894121666030E+03   -0.80506E-04   -0.33478E-04 15735   0.125E-01    0.243E-02
DAV:  39     0.894121661013E+03   -0.50163E-05   -0.12292E-04 13575   0.219E-01
   1 F= 0.89412166E+03 E0= 0.89412166E+03  d E =-.342070E-44  mag=    24.0000

band   188 # energy    3.00066652 # occ.  1.00000000
ion      s     py     pz     px    dxy    dyz    dz2    dxz  x2-y2  fy3x2   fxyz   fyz2    fz3   fxz2   fzx2    fx3    tot
    1  0.000  0.000  0.000  0.000  0.000  0.000  0.000  0.000  0.001  0.000  0.000  0.000  0.000  0.000  0.000  0.000  0.001
    2  0.000  0.000  0.000  0.000  0.000  0.004  0.000  0.016  0.033  0.000  0.000  0.000  0.000  0.000  0.000  0.000  0.054
    3  0.000  0.000  0.000  0.000  0.000  0.000  0.000  0.001  0.017  0.000  0.000  0.000  0.000  0.000  0.000  0.000  0.018
    4  0.000  0.000  0.000  0.000  0.000  0.004  0.000  0.016  0.033  0.000  0.000  0.000  0.000  0.000  0.000  0.000  0.054
    5  0.000  0.000  0.000  0.000  0.000  0.000  0.000  0.009  0.014  0.000  0.000  0.000  0.000  0.000  0.000  0.000  0.023
    6  0.000  0.000  0.000  0.000  0.000  0.000  0.000  0.000  0.000  0.000  0.000  0.000  0.000  0.000  0.000  0.000  0.001
    7  0.000  0.000  0.000  0.000  0.000  0.000  0.000  0.000  0.000  0.000  0.000  0.000  0.000  0.000  0.000  0.000  0.000
    8  0.000  0.000  0.000  0.000  0.000  0.000  0.000  0.000  0.000  0.000  0.000  0.000  0.000  0.000  0.000  0.000  0.001
    9  0.000  0.000  0.000  0.000  0.000  0.000  0.000  0.000  0.000  0.000  0.000  0.000  0.000  0.000  0.000  0.000  0.000
   10  0.000  0.000  0.000  0.000  0.000  0.000  0.000  0.000  0.000  0.000  0.000  0.000  0.000  0.000  0.000  0.000  0.000
   11  0.000  0.000  0.000  0.000  0.000  0.000  0.000  0.000  0.000  0.000  0.000  0.000  0.000  0.000  0.000  0.000  0.000
   12  0.000  0.000  0.000  0.000  0.000  0.000  0.000  0.000  0.000  0.000  0.000  0.000  0.000  0.000  0.000  0.000  0.000
   13  0.000  0.001  0.002  0.069  0.000  0.000  0.000  0.000  0.000  0.000  0.000  0.000  0.000  0.000  0.000  0.000  0.072
   14  0.000  0.000  0.006  0.102  0.000  0.000  0.000  0.000  0.000  0.000  0.000  0.000  0.000  0.000  0.000  0.000  0.108
   15  0.000  0.000  0.000  0.003  0.000  0.000  0.000  0.000  0.000  0.000  0.000  0.000  0.000  0.000  0.000  0.000  0.003
   16  0.000  0.000  0.000  0.003  0.000  0.000  0.000  0.000  0.000  0.000  0.000  0.000  0.000  0.000  0.000  0.000  0.003
   17  0.000  0.000  0.000  0.001  0.000  0.000  0.000  0.000  0.000  0.000  0.000  0.000  0.000  0.000  0.000  0.000  0.001
   18  0.000  0.000  0.000  0.001  0.000  0.000  0.000  0.000  0.000  0.000  0.000  0.000  0.000  0.000  0.000  0.000  0.001
   19  0.000  0.001  0.001  0.069  0.000  0.000  0.000  0.000  0.000  0.000  0.000  0.000  0.000  0.000  0.000  0.000  0.072
   20  0.000  0.000  0.000  0.000  0.000  0.000  0.000  0.000  0.000  0.000  0.000  0.000  0.000  0.000  0.000  0.000  0.000
   21  0.000  0.000  0.000  0.000  0.000  0.000  0.000  0.000  0.000  0.000  0.000  0.000  0.000  0.000  0.000  0.000  0.000
   22  0.000  0.000  0.000  0.001  0.000  0.000  0.000  0.000  0.000  0.000  0.000  0.000  0.000  0.000  0.000  0.000  0.001
   23  0.000  0.000  0.000  0.001  0.000  0.000  0.000  0.000  0.000  0.000  0.000  0.000  0.000  0.000  0.000  0.000  0.001
   24  0.000  0.000  0.005  0.103  0.000  0.000  0.000  0.000  0.000  0.000  0.000  0.000  0.000  0.000  0.000  0.000  0.108
   25  0.000  0.001  0.002  0.069  0.000  0.000  0.000  0.000  0.000  0.000  0.000  0.000  0.000  0.000  0.000  0.000  0.072
   26  0.000  0.000  0.000  0.026  0.000  0.000  0.000  0.000  0.000  0.000  0.000  0.000  0.000  0.000  0.000  0.000  0.026
   27  0.000  0.000  0.000  0.001  0.000  0.000  0.000  0.000  0.000  0.000  0.000  0.000  0.000  0.000  0.000  0.000  0.001
   28  0.000  0.000  0.000  0.003  0.000  0.000  0.000  0.000  0.000  0.000  0.000  0.000  0.000  0.000  0.000  0.000  0.003
   29  0.000  0.000  0.000  0.000  0.000  0.000  0.000  0.000  0.000  0.000  0.000  0.000  0.000  0.000  0.000  0.000  0.000
   30  0.000  0.000  0.000  0.001  0.000  0.000  0.000  0.000  0.000  0.000  0.000  0.000  0.000  0.000  0.000  0.000  0.001
   31  0.000  0.001  0.001  0.069  0.000  0.000  0.000  0.000  0.000  0.000  0.000  0.000  0.000  0.000  0.000  0.000  0.072
   32  0.000  0.000  0.000  0.000  0.000  0.000  0.000  0.000  0.000  0.000  0.000  0.000  0.000  0.000  0.000  0.000  0.000
   33  0.000  0.000  0.000  0.000  0.000  0.000  0.000  0.000  0.000  0.000  0.000  0.000  0.000  0.000  0.000  0.000  0.000
   34  0.000  0.000  0.000  0.001  0.000  0.000  0.000  0.000  0.000  0.000  0.000  0.000  0.000  0.000  0.000  0.000  0.001
   35  0.000  0.000  0.000  0.003  0.000  0.000  0.000  0.000  0.000  0.000  0.000  0.000  0.000  0.000  0.000  0.000  0.003
   36  0.000  0.000  0.000  0.026  0.000  0.000  0.000  0.000  0.000  0.000  0.000  0.000  0.000  0.000  0.000  0.000  0.027
tot    0.000  0.005  0.018  0.553  0.001  0.007  0.000  0.044  0.099  0.000  0.000  0.000  0.000  0.000  0.000  0.000  0.728
```

The filled states of r²SCAN+U, per eV and atom, summed from VASP's projections with a Gaussian of standard deviation 0.15 eV, and the two spectra in barns per eV and atom, are below. Rows with next to no filled states are left out.

| Binding energy (eV) | Fe s | Fe p | Fe d | Ni s | Ni p | Ni d | Zn s | Zn p | Zn d | I s | I p | At 1.5 keV | At 6 keV |
| --- | --- | --- | --- | --- | --- | --- | --- | --- | --- | --- | --- | --- | --- |
| -0.4 | 0.000 | 0.000 | 0.000 | 0.000 | 0.000 | 0.000 | 0.000 | 0.000 | 0.000 | 0.000 | 0.000 | 15.3 | 0.572 |
| -0.2 | 0.000 | 0.000 | 0.007 | 0.000 | 0.000 | 0.000 | 0.000 | 0.000 | 0.000 | 0.000 | 0.012 | 69.9 | 2.61 |
| 0.0 | 0.000 | 0.000 | 0.079 | 0.000 | 0.000 | 0.004 | 0.000 | 0.000 | 0.001 | 0.000 | 0.095 | 204 | 7.73 |
| 0.2 | 0.000 | 0.001 | 0.209 | 0.001 | 0.001 | 0.013 | 0.000 | 0.000 | 0.003 | 0.000 | 0.280 | 404 | 16 |
| 0.4 | 0.000 | 0.002 | 0.168 | 0.001 | 0.002 | 0.025 | 0.000 | 0.001 | 0.005 | 0.001 | 0.483 | 596 | 24.7 |
| 0.6 | 0.000 | 0.003 | 0.069 | 0.000 | 0.003 | 0.031 | 0.000 | 0.002 | 0.008 | 0.002 | 0.610 | 712 | 30.6 |
| 0.8 | 0.000 | 0.004 | 0.039 | 0.000 | 0.004 | 0.033 | 0.001 | 0.003 | 0.009 | 0.003 | 0.623 | 745 | 32.6 |
| 1.0 | 0.000 | 0.004 | 0.033 | 0.000 | 0.004 | 0.033 | 0.001 | 0.005 | 0.010 | 0.003 | 0.569 | 740 | 32.4 |
| 1.2 | 0.001 | 0.005 | 0.035 | 0.001 | 0.004 | 0.039 | 0.001 | 0.008 | 0.013 | 0.004 | 0.560 | 762 | 33 |
| 1.4 | 0.001 | 0.006 | 0.044 | 0.001 | 0.005 | 0.058 | 0.001 | 0.013 | 0.016 | 0.004 | 0.636 | 830 | 35.4 |
| 1.6 | 0.001 | 0.008 | 0.049 | 0.001 | 0.006 | 0.080 | 0.001 | 0.017 | 0.020 | 0.005 | 0.712 | 897 | 37.8 |
| 1.8 | 0.001 | 0.010 | 0.050 | 0.001 | 0.008 | 0.093 | 0.001 | 0.016 | 0.018 | 0.005 | 0.705 | 904 | 37.7 |
| 2.0 | 0.001 | 0.012 | 0.048 | 0.001 | 0.011 | 0.094 | 0.002 | 0.013 | 0.014 | 0.005 | 0.630 | 846 | 34.7 |
| 2.2 | 0.002 | 0.011 | 0.052 | 0.001 | 0.010 | 0.120 | 0.002 | 0.012 | 0.011 | 0.005 | 0.526 | 762 | 29.9 |
| 2.4 | 0.002 | 0.009 | 0.067 | 0.002 | 0.008 | 0.170 | 0.002 | 0.012 | 0.010 | 0.005 | 0.412 | 695 | 25.1 |
| 2.6 | 0.003 | 0.007 | 0.098 | 0.003 | 0.006 | 0.261 | 0.002 | 0.013 | 0.009 | 0.005 | 0.338 | 669 | 21.7 |
| 2.8 | 0.004 | 0.006 | 0.135 | 0.004 | 0.005 | 0.348 | 0.003 | 0.015 | 0.009 | 0.006 | 0.333 | 650 | 19.5 |
| 3.0 | 0.003 | 0.005 | 0.090 | 0.003 | 0.005 | 0.301 | 0.002 | 0.012 | 0.006 | 0.005 | 0.282 | 583 | 16.9 |
| 3.2 | 0.005 | 0.004 | 0.042 | 0.004 | 0.004 | 0.242 | 0.001 | 0.007 | 0.003 | 0.005 | 0.199 | 508 | 14.5 |
| 3.4 | 0.009 | 0.005 | 0.046 | 0.006 | 0.005 | 0.289 | 0.001 | 0.002 | 0.001 | 0.008 | 0.186 | 498 | 14 |
| 3.6 | 0.012 | 0.008 | 0.050 | 0.006 | 0.007 | 0.332 | 0.001 | 0.000 | 0.000 | 0.011 | 0.242 | 539 | 15.4 |
| 3.8 | 0.013 | 0.007 | 0.051 | 0.007 | 0.007 | 0.348 | 0.006 | 0.000 | 0.001 | 0.014 | 0.256 | 563 | 16.6 |
| 4.0 | 0.014 | 0.003 | 0.083 | 0.011 | 0.004 | 0.270 | 0.016 | 0.001 | 0.002 | 0.017 | 0.226 | 548 | 17 |
| 4.2 | 0.016 | 0.001 | 0.180 | 0.017 | 0.001 | 0.146 | 0.029 | 0.001 | 0.005 | 0.019 | 0.227 | 526 | 17.3 |
| 4.4 | 0.014 | 0.001 | 0.273 | 0.020 | 0.001 | 0.078 | 0.036 | 0.001 | 0.008 | 0.017 | 0.229 | 508 | 16.9 |
| 4.6 | 0.009 | 0.001 | 0.353 | 0.017 | 0.001 | 0.047 | 0.037 | 0.001 | 0.008 | 0.013 | 0.201 | 486 | 15.2 |
| 4.8 | 0.006 | 0.001 | 0.433 | 0.012 | 0.001 | 0.062 | 0.030 | 0.001 | 0.006 | 0.009 | 0.160 | 463 | 12.5 |
| 5.0 | 0.005 | 0.001 | 0.345 | 0.007 | 0.000 | 0.206 | 0.018 | 0.001 | 0.004 | 0.005 | 0.119 | 433 | 9.43 |
| 5.2 | 0.003 | 0.000 | 0.124 | 0.004 | 0.000 | 0.422 | 0.006 | 0.000 | 0.001 | 0.003 | 0.076 | 357 | 6.17 |
| 5.4 | 0.001 | 0.000 | 0.020 | 0.001 | 0.000 | 0.230 | 0.001 | 0.000 | 0.000 | 0.001 | 0.027 | 217 | 3.14 |
| 5.6 | 0.000 | 0.000 | 0.001 | 0.000 | 0.000 | 0.027 | 0.000 | 0.000 | 0.000 | 0.000 | 0.003 | 86.4 | 1.1 |
| 5.8 | 0.000 | 0.000 | 0.000 | 0.000 | 0.000 | 0.001 | 0.000 | 0.000 | 0.000 | 0.000 | 0.000 | 38.8 | 0.346 |
| 6.0 | 0.000 | 0.000 | 0.000 | 0.000 | 0.000 | 0.000 | 0.000 | 0.000 | 0.004 | 0.000 | 0.000 | 140 | 0.81 |
| 6.2 | 0.000 | 0.000 | 0.000 | 0.000 | 0.000 | 0.000 | 0.000 | 0.000 | 0.152 | 0.001 | 0.001 | 554 | 3.17 |
| 6.4 | 0.000 | 0.000 | 0.000 | 0.000 | 0.000 | 0.000 | 0.001 | 0.000 | 1.228 | 0.007 | 0.013 | 1270 | 7.34 |
| 6.6 | 0.000 | 0.000 | 0.000 | 0.000 | 0.000 | 0.000 | 0.002 | 0.001 | 2.280 | 0.009 | 0.038 | 1690 | 9.87 |
| 6.8 | 0.000 | 0.000 | 0.000 | 0.000 | 0.000 | 0.000 | 0.002 | 0.001 | 1.270 | 0.003 | 0.032 | 1310 | 7.77 |
| 7.0 | 0.000 | 0.000 | 0.000 | 0.000 | 0.000 | 0.000 | 0.000 | 0.000 | 0.208 | 0.000 | 0.006 | 596 | 3.6 |
| 7.2 | 0.000 | 0.000 | 0.000 | 0.000 | 0.000 | 0.000 | 0.000 | 0.000 | 0.007 | 0.000 | 0.000 | 159 | 0.971 |
| 11.6 | 0.000 | 0.000 | 0.000 | 0.000 | 0.000 | 0.000 | 0.000 | 0.000 | 0.000 | 0.005 | 0.000 | 83 | 5.67 |
| 11.8 | 0.000 | 0.000 | 0.000 | 0.000 | 0.000 | 0.001 | 0.000 | 0.000 | 0.000 | 0.104 | 0.000 | 323 | 22.1 |
| 12.0 | 0.000 | 0.001 | 0.002 | 0.000 | 0.001 | 0.002 | 0.000 | 0.002 | 0.004 | 0.610 | 0.001 | 778 | 53.1 |
| 12.2 | 0.001 | 0.003 | 0.005 | 0.001 | 0.003 | 0.005 | 0.002 | 0.005 | 0.011 | 1.313 | 0.003 | 1200 | 81.7 |
| 12.4 | 0.001 | 0.003 | 0.004 | 0.001 | 0.003 | 0.003 | 0.005 | 0.005 | 0.009 | 1.250 | 0.003 | 1230 | 84 |
| 12.6 | 0.002 | 0.002 | 0.001 | 0.002 | 0.002 | 0.001 | 0.007 | 0.002 | 0.003 | 0.714 | 0.003 | 916 | 62.5 |
| 12.8 | 0.002 | 0.001 | 0.000 | 0.002 | 0.001 | 0.000 | 0.005 | 0.001 | 0.001 | 0.387 | 0.002 | 562 | 38.4 |
| 13.0 | 0.002 | 0.000 | 0.000 | 0.003 | 0.000 | 0.000 | 0.002 | 0.000 | 0.000 | 0.238 | 0.002 | 325 | 22.2 |
| 13.2 | 0.002 | 0.000 | 0.000 | 0.002 | 0.000 | 0.000 | 0.000 | 0.000 | 0.000 | 0.134 | 0.001 | 180 | 12.3 |
| 13.4 | 0.001 | 0.000 | 0.000 | 0.001 | 0.000 | 0.000 | 0.000 | 0.000 | 0.000 | 0.051 | 0.000 | 84.8 | 5.81 |
| 13.6 | 0.000 | 0.000 | 0.000 | 0.000 | 0.000 | 0.000 | 0.000 | 0.000 | 0.000 | 0.008 | 0.000 | 29.9 | 2.05 |

The peaks at 1.5 keV are below. A peak's place in LAK is the energy that has the same share of the electrons above it.

| Phase | Binding energy (eV) | In LAK (eV) | Height (b/eV per atom) | Made of |
| --- | --- | --- | --- | --- |
| F3-7 | 1.7 ± <0.1 | 1.7 | 909 | I p 86% |
| F3-7 | 3.8 ± 0.2 | 4.0 | 563 | I p 49%, Ni d 37% |
| F3-7 | 6.6 ± <0.1 | 6.6 | 1690 | Zn d 98% |
| F3-7 | 12.3 ± <0.1 | 12.3 | 1270 | I s 98% |

### FeI2, a competing phase

In r²SCAN, on a 11×11×6 mesh, the Fermi level is at 4.5548 eV. The settings and the last cycles are below, and then, as a sample of VASP's projections, those of the highest filled band of spin up at the first k-point. The atoms are 1 Fe, 2 I, in that order.

```
ENCUT = 500
ISMEAR = 0
SIGMA = 0.1
ISPIN = 2
METAGGA = R2SCAN
LORBIT = 1
RWIGS = 1.32 1.39

       N       E                     dE             d eps       ncg     rms          rms(c)
DAV:  17    -0.655361257412E+02   -0.74035E-05   -0.78303E-06  9000   0.845E-02    0.962E-03
DAV:  18    -0.655361265136E+02   -0.77239E-06   -0.24224E-06  6104   0.426E-02
   1 F= -.65536127E+02 E0= -.65529332E+02  d E =-.135896E-01  mag=     4.0000

band    17 # energy    3.67747615 # occ.  1.00000000
ion      s     py     pz     px    dxy    dyz    dz2    dxz  x2-y2  fy3x2   fxyz   fyz2    fz3   fxz2   fzx2    fx3    tot
    1 -0.000  0.000  0.000  0.000  0.067  0.036  0.000  0.033  0.073  0.000  0.000  0.000  0.000  0.000  0.000  0.000  0.208
    2  0.000  0.141  0.000  0.130  0.000  0.000  0.000  0.000  0.000  0.000  0.000  0.000  0.000  0.000  0.000  0.000  0.271
    3  0.000  0.141  0.000  0.130  0.000  0.000  0.000  0.000  0.000  0.000  0.000  0.000  0.000  0.000  0.000  0.000  0.271
tot   -0.000  0.282  0.000  0.259  0.067  0.036  0.000  0.033  0.073  0.000  0.000  0.000  0.000  0.000  0.000  0.000  0.750
```

In LAK, on a 11×11×6 mesh, the Fermi level is at 4.9897 eV. The settings and the last cycles are below, and then, as a sample of VASP's projections, those of the highest filled band of spin up at the first k-point. The atoms are 1 Fe, 2 I, in that order.

```
ENCUT = 500
ISMEAR = 0
SIGMA = 0.1
ISPIN = 2
METAGGA = LAK
LORBIT = 1
RWIGS = 1.32 1.39

       N       E                     dE             d eps       ncg     rms          rms(c)
DAV:  19     0.681645890136E+02   -0.54364E-05   -0.18169E-06  6608   0.355E-02    0.444E-03
DAV:  20     0.681645899518E+02    0.93814E-06   -0.11361E-06  5496   0.235E-02
   1 F= 0.68164590E+02 E0= 0.68171114E+02  d E =-.130490E-01  mag=     4.0000

band    17 # energy    3.84981979 # occ.  1.00000000
ion      s     py     pz     px    dxy    dyz    dz2    dxz  x2-y2  fy3x2   fxyz   fyz2    fz3   fxz2   fzx2    fx3    tot
    1  0.000  0.000  0.000  0.000  0.026  0.054  0.000  0.013  0.108  0.000  0.000  0.000  0.000  0.000  0.000  0.000  0.201
    2  0.000  0.218  0.000  0.053  0.000  0.000  0.000  0.000  0.000  0.000  0.000  0.000  0.000  0.000  0.000  0.000  0.272
    3  0.000  0.218  0.000  0.053  0.000  0.000  0.000  0.000  0.000  0.000  0.000  0.000  0.000  0.000  0.000  0.000  0.272
tot    0.000  0.436  0.000  0.107  0.026  0.054  0.000  0.013  0.108  0.000  0.000  0.000  0.000  0.000  0.000  0.000  0.744
```

The filled states of r²SCAN, per eV and atom, summed from VASP's projections with a Gaussian of standard deviation 0.15 eV, and the two spectra in barns per eV and atom, are below. Rows with next to no filled states are left out.

| Binding energy (eV) | Fe s | Fe p | Fe d | I s | I p | I d | At 1.5 keV | At 6 keV |
| --- | --- | --- | --- | --- | --- | --- | --- | --- |
| -0.4 | 0.000 | 0.000 | 0.006 | 0.000 | 0.000 | 0.000 | 20.6 | 0.227 |
| -0.2 | 0.000 | 0.000 | 0.079 | 0.000 | 0.005 | 0.001 | 67.5 | 0.721 |
| 0.0 | 0.001 | 0.001 | 0.328 | 0.001 | 0.019 | 0.003 | 137 | 1.42 |
| 0.2 | 0.004 | 0.001 | 0.559 | 0.002 | 0.024 | 0.007 | 174 | 1.8 |
| 0.4 | 0.003 | 0.000 | 0.325 | 0.001 | 0.012 | 0.005 | 147 | 1.96 |
| 0.6 | 0.000 | 0.000 | 0.055 | 0.000 | 0.021 | 0.001 | 129 | 3.52 |
| 0.8 | 0.000 | 0.000 | 0.043 | 0.000 | 0.110 | 0.000 | 209 | 8.27 |
| 1.0 | 0.000 | 0.001 | 0.123 | 0.001 | 0.301 | 0.001 | 366 | 15.2 |
| 1.2 | 0.001 | 0.002 | 0.188 | 0.002 | 0.442 | 0.002 | 487 | 20.3 |
| 1.4 | 0.001 | 0.004 | 0.155 | 0.002 | 0.387 | 0.002 | 517 | 21.7 |
| 1.6 | 0.001 | 0.008 | 0.134 | 0.003 | 0.388 | 0.003 | 504 | 21.4 |
| 1.8 | 0.001 | 0.011 | 0.113 | 0.003 | 0.379 | 0.003 | 487 | 20.9 |
| 2.0 | 0.001 | 0.012 | 0.084 | 0.003 | 0.345 | 0.002 | 492 | 21.3 |
| 2.2 | 0.001 | 0.015 | 0.087 | 0.003 | 0.396 | 0.002 | 572 | 24.8 |
| 2.4 | 0.002 | 0.019 | 0.141 | 0.005 | 0.560 | 0.003 | 735 | 31.7 |
| 2.6 | 0.003 | 0.027 | 0.227 | 0.007 | 0.771 | 0.005 | 890 | 38 |
| 2.8 | 0.004 | 0.032 | 0.255 | 0.006 | 0.759 | 0.005 | 923 | 38.9 |
| 3.0 | 0.004 | 0.031 | 0.250 | 0.005 | 0.612 | 0.005 | 842 | 34.6 |
| 3.2 | 0.005 | 0.029 | 0.276 | 0.005 | 0.503 | 0.004 | 746 | 29.1 |
| 3.4 | 0.008 | 0.024 | 0.378 | 0.005 | 0.405 | 0.004 | 704 | 24.6 |
| 3.6 | 0.015 | 0.022 | 0.790 | 0.005 | 0.352 | 0.005 | 706 | 21.3 |
| 3.8 | 0.014 | 0.019 | 0.980 | 0.006 | 0.300 | 0.005 | 665 | 18 |
| 4.0 | 0.011 | 0.011 | 0.646 | 0.006 | 0.195 | 0.004 | 564 | 15.1 |
| 4.2 | 0.010 | 0.012 | 0.432 | 0.008 | 0.197 | 0.003 | 525 | 15.5 |
| 4.4 | 0.014 | 0.019 | 0.453 | 0.013 | 0.309 | 0.004 | 618 | 19.7 |
| 4.6 | 0.023 | 0.023 | 0.715 | 0.019 | 0.430 | 0.006 | 769 | 24.9 |
| 4.8 | 0.035 | 0.018 | 0.895 | 0.019 | 0.465 | 0.008 | 844 | 27.7 |
| 5.0 | 0.048 | 0.014 | 0.644 | 0.017 | 0.450 | 0.007 | 777 | 26.8 |
| 5.2 | 0.054 | 0.009 | 0.303 | 0.014 | 0.364 | 0.004 | 610 | 22.8 |
| 5.4 | 0.054 | 0.003 | 0.131 | 0.009 | 0.256 | 0.003 | 424 | 17.1 |
| 5.6 | 0.039 | 0.001 | 0.058 | 0.005 | 0.159 | 0.002 | 264 | 11.2 |
| 5.8 | 0.021 | 0.000 | 0.026 | 0.002 | 0.079 | 0.001 | 141 | 6.16 |
| 6.0 | 0.006 | 0.000 | 0.007 | 0.000 | 0.022 | 0.000 | 59.7 | 2.63 |
| 6.2 | 0.001 | 0.000 | 0.001 | 0.000 | 0.002 | 0.000 | 17.9 | 0.79 |
| 12.6 | 0.000 | 0.000 | 0.000 | 0.008 | 0.000 | 0.000 | 107 | 7.37 |
| 12.8 | 0.000 | 0.001 | 0.002 | 0.155 | 0.000 | 0.000 | 380 | 26.1 |
| 13.0 | 0.001 | 0.005 | 0.008 | 0.735 | 0.001 | 0.000 | 837 | 57.5 |
| 13.2 | 0.003 | 0.010 | 0.014 | 1.310 | 0.003 | 0.000 | 1200 | 82.3 |
| 13.4 | 0.005 | 0.011 | 0.009 | 1.173 | 0.003 | 0.000 | 1170 | 80.5 |
| 13.6 | 0.006 | 0.006 | 0.003 | 0.648 | 0.003 | 0.000 | 852 | 58.4 |
| 13.8 | 0.008 | 0.003 | 0.001 | 0.366 | 0.002 | 0.000 | 529 | 36.2 |
| 14.0 | 0.008 | 0.001 | 0.000 | 0.253 | 0.002 | 0.000 | 322 | 22 |
| 14.2 | 0.005 | 0.000 | 0.000 | 0.145 | 0.001 | 0.000 | 185 | 12.6 |
| 14.4 | 0.002 | 0.000 | 0.000 | 0.044 | 0.000 | 0.000 | 84.7 | 5.8 |
| 14.6 | 0.000 | 0.000 | 0.000 | 0.005 | 0.000 | 0.000 | 27.3 | 1.87 |

The peaks at 1.5 keV are below. A peak's place in LAK is the energy that has the same share of the electrons above it.

| Phase | Binding energy (eV) | In LAK (eV) | Height (b/eV per atom) | Made of |
| --- | --- | --- | --- | --- |
| FeI2 | 2.7 ± 0.2 | 2.9 | 924 | I p 87% |
| FeI2 | 4.8 ± 0.3 | 5.1 | 844 | I p 59%, Fe d 33% |
| FeI2 | 13.3 ± 0.2 | 13.5 | 1240 | I s 99% |

### NiI2, a competing phase

In r²SCAN+U, on a 8×8×4 mesh, the highest filled level is at 3.8336 eV. The settings and the last cycles are below, and then, as a sample of VASP's projections, those of the highest filled band of spin up at the first k-point. The atoms are 1 Ni, 2 I, in that order.

```
ENCUT = 500
ISMEAR = 0
SIGMA = 0.03
ISPIN = 2
LDAU = True
LDAUL = 2 -1
LDAUU = 2.3 0.0
METAGGA = R2SCAN
LORBIT = 1
RWIGS = 1.24 1.39

       N       E                     dE             d eps       ncg     rms          rms(c)
DAV:  17    -0.619321060055E+02   -0.43310E-05   -0.18938E-05  5056   0.276E-01    0.679E-03
DAV:  18    -0.619321047752E+02    0.12303E-05   -0.19783E-06  2672   0.306E-02
   1 F= -.61932105E+02 E0= -.61932105E+02  d E =-.150397E-91  mag=     2.0000

band    17 # energy    3.70744215 # occ.  1.00000000
ion      s     py     pz     px    dxy    dyz    dz2    dxz  x2-y2  fy3x2   fxyz   fyz2    fz3   fxz2   fzx2    fx3    tot
    1 -0.000  0.000  0.000  0.000  0.077  0.007  0.000  0.022  0.024  0.000  0.000  0.000  0.000  0.000  0.000  0.000  0.130
    2  0.000  0.071  0.000  0.228  0.000  0.000  0.000  0.000  0.000  0.000  0.000  0.000  0.000  0.000  0.000  0.000  0.299
    3  0.000  0.071  0.000  0.228  0.000  0.000  0.000  0.000  0.000  0.000  0.000  0.000  0.000  0.000  0.000  0.000  0.299
tot   -0.000  0.141  0.000  0.455  0.077  0.007  0.000  0.022  0.024  0.000  0.000  0.000  0.000  0.000  0.000  0.000  0.727
```

In LAK+U, on a 8×8×4 mesh, the highest filled level is at 4.0572 eV. The settings and the last cycles are below, and then, as a sample of VASP's projections, those of the highest filled band of spin up at the first k-point. The atoms are 1 Ni, 2 I, in that order.

```
ENCUT = 500
ISMEAR = 0
SIGMA = 0.03
ISPIN = 2
LDAU = True
LDAUL = 2 -1
LDAUU = 2.3 0.0
METAGGA = LAK
LORBIT = 1
RWIGS = 1.24 1.39

       N       E                     dE             d eps       ncg     rms          rms(c)
DAV:  20     0.749291117545E+02   -0.12683E-04   -0.33794E-06  2800   0.626E-02    0.555E-03
DAV:  21     0.749291102995E+02   -0.14550E-05   -0.13405E-06  2368   0.106E-01
   1 F= 0.74929110E+02 E0= 0.74929110E+02  d E =-.113469E-70  mag=     2.0000

band    17 # energy    3.92276268 # occ.  1.00000000
ion      s     py     pz     px    dxy    dyz    dz2    dxz  x2-y2  fy3x2   fxyz   fyz2    fz3   fxz2   fzx2    fx3    tot
    1 -0.000  0.000  0.000  0.000  0.029  0.022  0.000  0.010  0.065  0.000  0.000  0.000  0.000  0.000  0.000  0.000  0.125
    2  0.000  0.206  0.000  0.092  0.000  0.000  0.000  0.000  0.000  0.000  0.000  0.000  0.000  0.000  0.000  0.000  0.298
    3  0.000  0.206  0.000  0.092  0.000  0.000  0.000  0.000  0.000  0.000  0.000  0.000  0.000  0.000  0.000  0.000  0.298
tot    0.000  0.411  0.000  0.184  0.029  0.022  0.000  0.010  0.065  0.000  0.000  0.000  0.000  0.000  0.000  0.000  0.721
```

The filled states of r²SCAN+U, per eV and atom, summed from VASP's projections with a Gaussian of standard deviation 0.15 eV, and the two spectra in barns per eV and atom, are below. Rows with next to no filled states are left out.

| Binding energy (eV) | Ni s | Ni p | Ni d | I s | I p | I d | At 1.5 keV | At 6 keV |
| --- | --- | --- | --- | --- | --- | --- | --- | --- |
| -0.4 | 0.000 | 0.000 | 0.000 | 0.000 | 0.001 | 0.000 | 18.5 | 0.803 |
| -0.2 | 0.000 | 0.000 | 0.003 | 0.000 | 0.022 | 0.000 | 75.4 | 3.28 |
| 0.0 | 0.000 | 0.000 | 0.019 | 0.000 | 0.124 | 0.000 | 206 | 8.98 |
| 0.2 | 0.000 | 0.003 | 0.043 | 0.000 | 0.312 | 0.001 | 409 | 17.8 |
| 0.4 | 0.000 | 0.007 | 0.078 | 0.001 | 0.545 | 0.002 | 616 | 26.7 |
| 0.6 | 0.001 | 0.011 | 0.102 | 0.003 | 0.647 | 0.003 | 730 | 31.5 |
| 0.8 | 0.001 | 0.015 | 0.101 | 0.003 | 0.585 | 0.003 | 722 | 30.8 |
| 1.0 | 0.001 | 0.013 | 0.089 | 0.003 | 0.444 | 0.003 | 688 | 28.7 |
| 1.2 | 0.002 | 0.015 | 0.143 | 0.004 | 0.499 | 0.003 | 737 | 29.8 |
| 1.4 | 0.002 | 0.019 | 0.242 | 0.005 | 0.640 | 0.004 | 831 | 32.6 |
| 1.6 | 0.002 | 0.019 | 0.258 | 0.005 | 0.581 | 0.004 | 887 | 34 |
| 1.8 | 0.002 | 0.028 | 0.277 | 0.006 | 0.621 | 0.005 | 914 | 34.2 |
| 2.0 | 0.002 | 0.032 | 0.316 | 0.006 | 0.608 | 0.005 | 922 | 32.9 |
| 2.2 | 0.004 | 0.030 | 0.416 | 0.005 | 0.510 | 0.004 | 912 | 29.3 |
| 2.4 | 0.009 | 0.024 | 0.564 | 0.006 | 0.381 | 0.004 | 928 | 25.1 |
| 2.6 | 0.015 | 0.021 | 0.936 | 0.006 | 0.332 | 0.005 | 969 | 21.8 |
| 2.8 | 0.011 | 0.018 | 0.998 | 0.006 | 0.274 | 0.004 | 946 | 18.8 |
| 3.0 | 0.010 | 0.012 | 0.754 | 0.005 | 0.202 | 0.004 | 876 | 16.4 |
| 3.2 | 0.019 | 0.012 | 0.828 | 0.007 | 0.219 | 0.005 | 866 | 15.7 |
| 3.4 | 0.024 | 0.010 | 0.983 | 0.009 | 0.203 | 0.005 | 906 | 15.8 |
| 3.6 | 0.014 | 0.012 | 0.982 | 0.008 | 0.189 | 0.005 | 940 | 17 |
| 3.8 | 0.013 | 0.020 | 0.970 | 0.012 | 0.292 | 0.006 | 932 | 19.5 |
| 4.0 | 0.018 | 0.023 | 0.613 | 0.018 | 0.353 | 0.005 | 830 | 21.1 |
| 4.2 | 0.032 | 0.014 | 0.319 | 0.020 | 0.297 | 0.004 | 668 | 20.3 |
| 4.4 | 0.048 | 0.005 | 0.208 | 0.021 | 0.247 | 0.004 | 542 | 18.5 |
| 4.6 | 0.055 | 0.002 | 0.173 | 0.017 | 0.224 | 0.004 | 501 | 16.9 |
| 4.8 | 0.049 | 0.001 | 0.269 | 0.014 | 0.206 | 0.003 | 571 | 15.8 |
| 5.0 | 0.035 | 0.002 | 0.689 | 0.011 | 0.195 | 0.004 | 716 | 14.7 |
| 5.2 | 0.021 | 0.002 | 1.206 | 0.005 | 0.185 | 0.006 | 742 | 12.2 |
| 5.4 | 0.008 | 0.001 | 0.591 | 0.001 | 0.082 | 0.003 | 509 | 7.39 |
| 5.6 | 0.001 | 0.000 | 0.059 | 0.000 | 0.009 | 0.000 | 208 | 2.88 |
| 5.8 | 0.000 | 0.000 | 0.001 | 0.000 | 0.000 | 0.000 | 48.6 | 0.667 |
| 11.6 | 0.000 | 0.000 | 0.000 | 0.004 | 0.000 | 0.000 | 70.8 | 4.85 |
| 11.8 | 0.000 | 0.000 | 0.001 | 0.093 | 0.000 | 0.000 | 268 | 18.4 |
| 12.0 | 0.001 | 0.003 | 0.006 | 0.515 | 0.001 | 0.000 | 638 | 43.6 |
| 12.2 | 0.002 | 0.007 | 0.012 | 1.011 | 0.002 | 0.000 | 1010 | 69.1 |
| 12.4 | 0.003 | 0.010 | 0.014 | 1.174 | 0.003 | 0.000 | 1120 | 76.9 |
| 12.6 | 0.005 | 0.008 | 0.006 | 0.796 | 0.003 | 0.000 | 924 | 63.2 |
| 12.8 | 0.006 | 0.004 | 0.001 | 0.438 | 0.003 | 0.000 | 623 | 42.6 |
| 13.0 | 0.007 | 0.002 | 0.000 | 0.292 | 0.003 | 0.000 | 408 | 27.9 |
| 13.2 | 0.008 | 0.001 | 0.000 | 0.235 | 0.002 | 0.000 | 287 | 19.6 |
| 13.4 | 0.007 | 0.001 | 0.000 | 0.168 | 0.002 | 0.000 | 195 | 13.3 |
| 13.6 | 0.003 | 0.000 | 0.000 | 0.075 | 0.001 | 0.000 | 108 | 7.38 |
| 13.8 | 0.001 | 0.000 | 0.000 | 0.015 | 0.000 | 0.000 | 42.9 | 2.93 |
| 14.0 | 0.000 | 0.000 | 0.000 | 0.001 | 0.000 | 0.000 | 11.3 | 0.773 |

The peaks at 1.5 keV are below. A peak's place in LAK is the energy that has the same share of the electrons above it.

| Phase | Binding energy (eV) | In LAK (eV) | Height (b/eV per atom) | Made of |
| --- | --- | --- | --- | --- |
| NiI2 | 2.6 ± 0.1 | 2.7 | 969 | Ni d 57%, I p 40% |
| NiI2 | 3.7 ± 0.2 | 3.9 | 945 | Ni d 65%, I p 31% |
| NiI2 | 5.1 ± 0.1 | 5.2 | 760 | Ni d 69%, I p 26% |
| NiI2 | 12.4 ± <0.1 | 12.4 | 1120 | I s 98% |

### ZnI2, a competing phase

In r²SCAN, on a 3×3×3 mesh, the highest filled level is at 1.5534 eV. The settings and the last cycles are below, and then, as a sample of VASP's projections, those of the highest filled band at the first k-point. The atoms are 16 Zn, 32 I, in that order.

```
ENCUT = 500
ISMEAR = 0
SIGMA = 0.03
METAGGA = R2SCAN
LORBIT = 1
RWIGS = 1.22 1.39

       N       E                     dE             d eps       ncg     rms          rms(c)
DAV:   5    -0.961868868017E+03   -0.58338E-04   -0.23964E-03  4785   0.347E-01    0.332E-01
DAV:   6    -0.961868897518E+03   -0.29501E-04   -0.11765E-04  2805   0.413E-02
   1 F= -.96186890E+03 E0= -.96186890E+03  d E =-.302070E-11

band   208 # energy    1.55338871 # occ.  2.00000000
ion      s     py     pz     px    dxy    dyz    dz2    dxz  x2-y2    tot
    1  0.000  0.000  0.000  0.000  0.002  0.000  0.000  0.000  0.000  0.003
    2  0.000  0.000  0.000  0.000  0.002  0.000  0.000  0.000  0.000  0.003
    3  0.000  0.000  0.000  0.000  0.002  0.000  0.000  0.000  0.000  0.003
    4  0.000  0.000  0.000  0.000  0.002  0.000  0.000  0.000  0.000  0.003
    5  0.000  0.000  0.000  0.000  0.002  0.000  0.000  0.000  0.000  0.003
    6  0.000  0.000  0.000  0.000  0.002  0.000  0.000  0.000  0.000  0.003
    7  0.000  0.000  0.000  0.000  0.002  0.000  0.000  0.000  0.000  0.003
    8  0.000  0.000  0.000  0.000  0.002  0.000  0.000  0.000  0.000  0.003
    9  0.000  0.000  0.000  0.000  0.002  0.000  0.000  0.000  0.000  0.003
   10  0.000  0.000  0.000  0.000  0.002  0.000  0.000  0.000  0.000  0.003
   11  0.000  0.000  0.000  0.000  0.002  0.000  0.000  0.000  0.000  0.003
   12  0.000  0.000  0.000  0.000  0.002  0.000  0.000  0.000  0.000  0.003
   13  0.000  0.000  0.000  0.000  0.002  0.000  0.000  0.000  0.000  0.003
   14  0.000  0.000  0.000  0.000  0.002  0.000  0.000  0.000  0.000  0.003
   15  0.000  0.000  0.000  0.000  0.002  0.000  0.000  0.000  0.000  0.003
   16  0.000  0.000  0.000  0.000  0.002  0.000  0.000  0.000  0.000  0.003
   17  0.000  0.000  0.020  0.001  0.000  0.000  0.000  0.000  0.000  0.020
   18  0.000  0.001  0.020  0.000  0.000  0.000  0.000  0.000  0.000  0.020
   19  0.000  0.001  0.020  0.000  0.000  0.000  0.000  0.000  0.000  0.020
   20  0.000  0.000  0.020  0.001  0.000  0.000  0.000  0.000  0.000  0.020
   21  0.000  0.000  0.020  0.001  0.000  0.000  0.000  0.000  0.000  0.020
   22  0.000  0.001  0.020  0.000  0.000  0.000  0.000  0.000  0.000  0.020
   23  0.000  0.001  0.020  0.000  0.000  0.000  0.000  0.000  0.000  0.020
   24  0.000  0.000  0.020  0.001  0.000  0.000  0.000  0.000  0.000  0.020
   25  0.000  0.000  0.020  0.001  0.000  0.000  0.000  0.000  0.000  0.020
   26  0.000  0.001  0.020  0.000  0.000  0.000  0.000  0.000  0.000  0.020
   27  0.000  0.001  0.020  0.000  0.000  0.000  0.000  0.000  0.000  0.020
   28  0.000  0.000  0.020  0.001  0.000  0.000  0.000  0.000  0.000  0.020
   29  0.000  0.000  0.020  0.001  0.000  0.000  0.000  0.000  0.000  0.020
   30  0.000  0.001  0.020  0.000  0.000  0.000  0.000  0.000  0.000  0.020
   31  0.000  0.001  0.020  0.000  0.000  0.000  0.000  0.000  0.000  0.020
   32  0.000  0.000  0.020  0.001  0.000  0.000  0.000  0.000  0.000  0.020
   33  0.000  0.002  0.021  0.000  0.000  0.000  0.000  0.000  0.000  0.023
   34  0.000  0.000  0.021  0.002  0.000  0.000  0.000  0.000  0.000  0.023
   35  0.000  0.000  0.021  0.002  0.000  0.000  0.000  0.000  0.000  0.023
   36  0.000  0.002  0.021  0.000  0.000  0.000  0.000  0.000  0.000  0.023
   37  0.000  0.002  0.021  0.000  0.000  0.000  0.000  0.000  0.000  0.023
   38  0.000  0.000  0.021  0.002  0.000  0.000  0.000  0.000  0.000  0.023
   39  0.000  0.000  0.021  0.002  0.000  0.000  0.000  0.000  0.000  0.023
   40  0.000  0.002  0.021  0.000  0.000  0.000  0.000  0.000  0.000  0.023
   41  0.000  0.000  0.015  0.000  0.000  0.000  0.000  0.000  0.000  0.015
   42  0.000  0.000  0.015  0.000  0.000  0.000  0.000  0.000  0.000  0.015
   43  0.000  0.000  0.015  0.000  0.000  0.000  0.000  0.000  0.000  0.015
   44  0.000  0.000  0.015  0.000  0.000  0.000  0.000  0.000  0.000  0.015
   45  0.000  0.000  0.015  0.000  0.000  0.000  0.000  0.000  0.000  0.015
   46  0.000  0.000  0.015  0.000  0.000  0.000  0.000  0.000  0.000  0.015
   47  0.000  0.000  0.015  0.000  0.000  0.000  0.000  0.000  0.000  0.015
   48  0.000  0.000  0.015  0.000  0.000  0.000  0.000  0.000  0.000  0.015
tot    0.001  0.013  0.604  0.013  0.039  0.001  0.000  0.001  0.001  0.672
```

In LAK, on a 3×3×3 mesh, the highest filled level is at 1.7491 eV. The settings and the last cycles are below, and then, as a sample of VASP's projections, those of the highest filled band at the first k-point. The atoms are 16 Zn, 32 I, in that order.

```
ENCUT = 500
ISMEAR = 0
SIGMA = 0.03
METAGGA = LAK
LORBIT = 1
RWIGS = 1.22 1.39

       N       E                     dE             d eps       ncg     rms          rms(c)
DAV:   6     0.127551488011E+04   -0.62834E-03   -0.19798E-03  4500   0.166E-01    0.599E-02
DAV:   7     0.127551488024E+04    0.12826E-06   -0.89904E-05  2850   0.623E-02
   1 F= 0.12755149E+04 E0= 0.12755149E+04  d E =-.114191E-16

band   208 # energy    1.74914764 # occ.  2.00000000
ion      s     py     pz     px    dxy    dyz    dz2    dxz  x2-y2    tot
    1  0.000  0.000  0.000  0.000  0.002  0.000  0.000  0.000  0.000  0.003
    2  0.000  0.000  0.000  0.000  0.002  0.000  0.000  0.000  0.000  0.003
    3  0.000  0.000  0.000  0.000  0.002  0.000  0.000  0.000  0.000  0.003
    4  0.000  0.000  0.000  0.000  0.002  0.000  0.000  0.000  0.000  0.003
    5  0.000  0.000  0.000  0.000  0.002  0.000  0.000  0.000  0.000  0.003
    6  0.000  0.000  0.000  0.000  0.002  0.000  0.000  0.000  0.000  0.003
    7  0.000  0.000  0.000  0.000  0.002  0.000  0.000  0.000  0.000  0.003
    8  0.000  0.000  0.000  0.000  0.002  0.000  0.000  0.000  0.000  0.003
    9  0.000  0.000  0.000  0.000  0.002  0.000  0.000  0.000  0.000  0.003
   10  0.000  0.000  0.000  0.000  0.002  0.000  0.000  0.000  0.000  0.003
   11  0.000  0.000  0.000  0.000  0.002  0.000  0.000  0.000  0.000  0.003
   12  0.000  0.000  0.000  0.000  0.002  0.000  0.000  0.000  0.000  0.003
   13  0.000  0.000  0.000  0.000  0.002  0.000  0.000  0.000  0.000  0.003
   14  0.000  0.000  0.000  0.000  0.002  0.000  0.000  0.000  0.000  0.003
   15  0.000  0.000  0.000  0.000  0.002  0.000  0.000  0.000  0.000  0.003
   16  0.000  0.000  0.000  0.000  0.002  0.000  0.000  0.000  0.000  0.003
   17  0.000  0.000  0.020  0.001  0.000  0.000  0.000  0.000  0.000  0.020
   18  0.000  0.001  0.020  0.000  0.000  0.000  0.000  0.000  0.000  0.020
   19  0.000  0.001  0.020  0.000  0.000  0.000  0.000  0.000  0.000  0.020
   20  0.000  0.000  0.020  0.001  0.000  0.000  0.000  0.000  0.000  0.020
   21  0.000  0.000  0.020  0.001  0.000  0.000  0.000  0.000  0.000  0.020
   22  0.000  0.001  0.020  0.000  0.000  0.000  0.000  0.000  0.000  0.020
   23  0.000  0.001  0.020  0.000  0.000  0.000  0.000  0.000  0.000  0.020
   24  0.000  0.000  0.020  0.001  0.000  0.000  0.000  0.000  0.000  0.020
   25  0.000  0.000  0.020  0.001  0.000  0.000  0.000  0.000  0.000  0.020
   26  0.000  0.001  0.020  0.000  0.000  0.000  0.000  0.000  0.000  0.020
   27  0.000  0.001  0.020  0.000  0.000  0.000  0.000  0.000  0.000  0.020
   28  0.000  0.000  0.020  0.001  0.000  0.000  0.000  0.000  0.000  0.020
   29  0.000  0.000  0.020  0.001  0.000  0.000  0.000  0.000  0.000  0.020
   30  0.000  0.001  0.020  0.000  0.000  0.000  0.000  0.000  0.000  0.020
   31  0.000  0.001  0.020  0.000  0.000  0.000  0.000  0.000  0.000  0.020
   32  0.000  0.000  0.020  0.001  0.000  0.000  0.000  0.000  0.000  0.020
   33  0.000  0.002  0.020  0.000  0.000  0.000  0.000  0.000  0.000  0.022
   34  0.000  0.000  0.020  0.002  0.000  0.000  0.000  0.000  0.000  0.022
   35  0.000  0.000  0.020  0.002  0.000  0.000  0.000  0.000  0.000  0.022
   36  0.000  0.002  0.020  0.000  0.000  0.000  0.000  0.000  0.000  0.022
   37  0.000  0.002  0.020  0.000  0.000  0.000  0.000  0.000  0.000  0.022
   38  0.000  0.000  0.020  0.002  0.000  0.000  0.000  0.000  0.000  0.022
   39  0.000  0.000  0.020  0.002  0.000  0.000  0.000  0.000  0.000  0.022
   40  0.000  0.002  0.020  0.000  0.000  0.000  0.000  0.000  0.000  0.022
   41  0.000  0.000  0.015  0.000  0.000  0.000  0.000  0.000  0.000  0.015
   42  0.000  0.000  0.015  0.000  0.000  0.000  0.000  0.000  0.000  0.015
   43  0.000  0.000  0.015  0.000  0.000  0.000  0.000  0.000  0.000  0.015
   44  0.000  0.000  0.015  0.000  0.000  0.000  0.000  0.000  0.000  0.015
   45  0.000  0.000  0.015  0.000  0.000  0.000  0.000  0.000  0.000  0.015
   46  0.000  0.000  0.015  0.000  0.000  0.000  0.000  0.000  0.000  0.015
   47  0.000  0.000  0.015  0.000  0.000  0.000  0.000  0.000  0.000  0.015
   48  0.000  0.000  0.015  0.000  0.000  0.000  0.000  0.000  0.000  0.015
tot    0.001  0.012  0.601  0.012  0.040  0.001  0.000  0.001  0.001  0.669
```

The filled states of r²SCAN, per eV and atom, summed from VASP's projections with a Gaussian of standard deviation 0.15 eV, and the two spectra in barns per eV and atom, are below. Rows with next to no filled states are left out.

| Binding energy (eV) | Zn s | Zn p | Zn d | I s | I p | I d | At 1.5 keV | At 6 keV |
| --- | --- | --- | --- | --- | --- | --- | --- | --- |
| -0.4 | 0.000 | 0.000 | 0.000 | 0.000 | 0.001 | 0.000 | 33.2 | 1.49 |
| -0.2 | 0.000 | 0.000 | 0.002 | 0.000 | 0.036 | 0.000 | 138 | 6.23 |
| 0.0 | 0.000 | 0.001 | 0.012 | 0.000 | 0.251 | 0.000 | 363 | 16.4 |
| 0.2 | 0.001 | 0.004 | 0.026 | 0.001 | 0.601 | 0.000 | 644 | 29.1 |
| 0.4 | 0.001 | 0.009 | 0.032 | 0.002 | 0.761 | 0.000 | 862 | 38.9 |
| 0.6 | 0.002 | 0.016 | 0.039 | 0.003 | 0.837 | 0.000 | 974 | 43.8 |
| 0.8 | 0.002 | 0.024 | 0.043 | 0.004 | 0.836 | 0.001 | 1000 | 44.7 |
| 1.0 | 0.003 | 0.031 | 0.043 | 0.005 | 0.779 | 0.001 | 976 | 43.4 |
| 1.2 | 0.003 | 0.038 | 0.043 | 0.005 | 0.745 | 0.001 | 924 | 40.8 |
| 1.4 | 0.004 | 0.042 | 0.043 | 0.005 | 0.688 | 0.001 | 838 | 36.8 |
| 1.6 | 0.004 | 0.038 | 0.034 | 0.004 | 0.519 | 0.001 | 739 | 32.3 |
| 1.8 | 0.006 | 0.044 | 0.032 | 0.006 | 0.503 | 0.001 | 683 | 29.8 |
| 2.0 | 0.006 | 0.047 | 0.032 | 0.007 | 0.524 | 0.001 | 664 | 29 |
| 2.2 | 0.006 | 0.042 | 0.030 | 0.006 | 0.473 | 0.001 | 644 | 28.1 |
| 2.4 | 0.007 | 0.045 | 0.033 | 0.005 | 0.494 | 0.001 | 602 | 26.2 |
| 2.6 | 0.007 | 0.041 | 0.029 | 0.004 | 0.436 | 0.000 | 481 | 20.9 |
| 2.8 | 0.003 | 0.017 | 0.012 | 0.002 | 0.177 | 0.000 | 281 | 12.2 |
| 3.0 | 0.000 | 0.002 | 0.001 | 0.000 | 0.020 | 0.000 | 119 | 5.24 |
| 3.2 | 0.004 | 0.000 | 0.000 | 0.002 | 0.012 | 0.000 | 76.3 | 3.65 |
| 3.4 | 0.028 | 0.001 | 0.003 | 0.012 | 0.072 | 0.000 | 124 | 6.11 |
| 3.6 | 0.047 | 0.002 | 0.005 | 0.019 | 0.119 | 0.001 | 192 | 9.41 |
| 3.8 | 0.056 | 0.002 | 0.009 | 0.015 | 0.126 | 0.001 | 258 | 12.5 |
| 4.0 | 0.098 | 0.003 | 0.019 | 0.020 | 0.194 | 0.003 | 324 | 15.5 |
| 4.2 | 0.106 | 0.004 | 0.021 | 0.017 | 0.198 | 0.004 | 359 | 17.1 |
| 4.4 | 0.123 | 0.004 | 0.021 | 0.013 | 0.221 | 0.004 | 329 | 15.6 |
| 4.6 | 0.069 | 0.003 | 0.011 | 0.006 | 0.123 | 0.002 | 219 | 10.4 |
| 4.8 | 0.010 | 0.000 | 0.002 | 0.001 | 0.017 | 0.000 | 93.9 | 4.45 |
| 5.0 | 0.000 | 0.000 | 0.000 | 0.000 | 0.001 | 0.000 | 23.9 | 1.13 |
| 5.6 | 0.000 | 0.000 | 0.005 | 0.000 | 0.000 | 0.000 | 291 | 1.63 |
| 5.8 | 0.000 | 0.000 | 0.253 | 0.002 | 0.002 | 0.000 | 1320 | 7.42 |
| 6.0 | 0.001 | 0.000 | 2.748 | 0.016 | 0.024 | 0.001 | 3380 | 19.2 |
| 6.2 | 0.006 | 0.000 | 6.737 | 0.028 | 0.095 | 0.003 | 5000 | 28.8 |
| 6.4 | 0.006 | 0.000 | 4.713 | 0.011 | 0.106 | 0.005 | 4310 | 25.2 |
| 6.6 | 0.001 | 0.000 | 0.974 | 0.001 | 0.028 | 0.001 | 2170 | 12.9 |
| 6.8 | 0.000 | 0.000 | 0.047 | 0.000 | 0.001 | 0.000 | 639 | 3.85 |
| 11.4 | 0.000 | 0.000 | 0.000 | 0.017 | 0.000 | 0.000 | 205 | 13.8 |
| 11.6 | 0.000 | 0.004 | 0.007 | 0.322 | 0.001 | 0.000 | 653 | 44.1 |
| 11.8 | 0.005 | 0.015 | 0.029 | 1.311 | 0.003 | 0.000 | 1230 | 83.1 |
| 12.0 | 0.015 | 0.016 | 0.029 | 1.568 | 0.004 | 0.000 | 1440 | 97.6 |
| 12.2 | 0.020 | 0.007 | 0.012 | 0.942 | 0.003 | 0.000 | 1130 | 76.8 |
| 12.4 | 0.016 | 0.002 | 0.003 | 0.446 | 0.002 | 0.000 | 652 | 44.3 |
| 12.6 | 0.007 | 0.000 | 0.000 | 0.158 | 0.001 | 0.000 | 289 | 19.7 |
| 12.8 | 0.001 | 0.000 | 0.000 | 0.022 | 0.000 | 0.000 | 95.3 | 6.51 |
| 13.0 | 0.000 | 0.000 | 0.000 | 0.001 | 0.000 | 0.000 | 21.3 | 1.46 |

The peaks at 1.5 keV are below. A peak's place in LAK is the energy that has the same share of the electrons above it.

| Phase | Binding energy (eV) | In LAK (eV) | Height (b/eV per atom) | Made of |
| --- | --- | --- | --- | --- |
| ZnI2 | 0.8 ± <0.1 | 0.8 | 1000 | I p 93% |
| ZnI2 | 4.2 ± <0.1 | 4.2 | 359 | I p 61%, Zn s 27% |
| ZnI2 | 6.2 ± <0.1 | 6.2 | 5000 | Zn d 98% |
| ZnI2 | 12.0 ± <0.1 | 12.0 | 1440 | I s 97% |

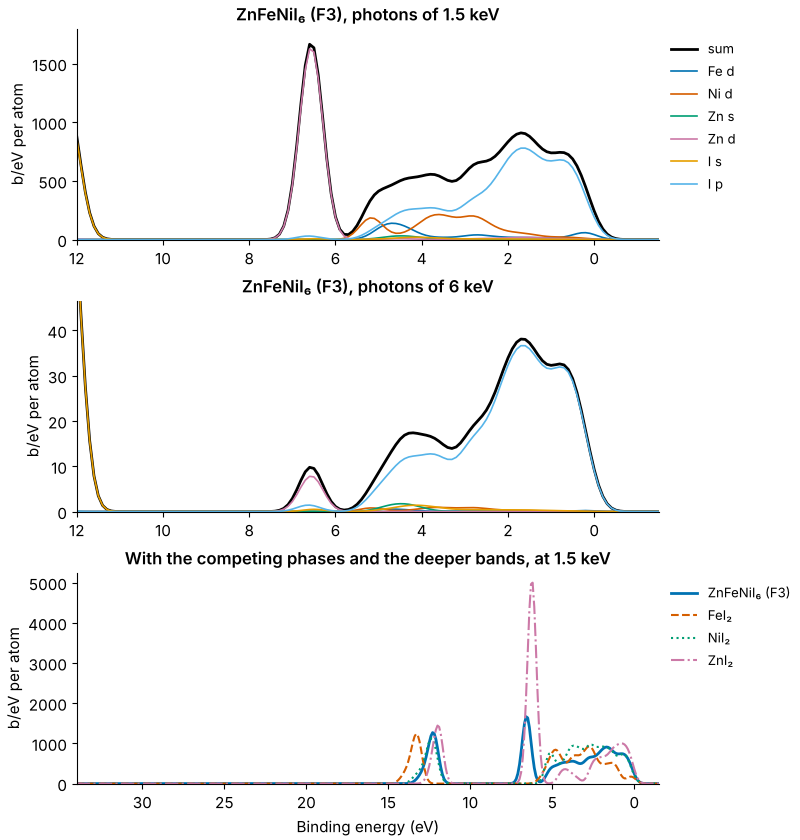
The valence photoemission of ZnFeNiI6 (F3) in r²SCAN+U (with no U in FeI2) without spin–orbit coupling, by orbital at two photon energies, and beside its competing phases. Each crystal's energies are counted from its own valence top, or Fermi level if it has no gap, and lines are drawn 0.6 eV wide. The first two panels are scaled to the upper band, so a deeper peak may run off them.

### Wall times

Each is the whole time from the start to the converged result. Like runs can differ several times over from one machine to another.

```
VASP, r²SCAN+U, valence states, ZnFeNiI6 (F3-15), 36 atoms, 500 eV, 4×4×2 k-points: 101.0 min on 60 virtual CPU cores (AMD EPYC)
VASP, LAK+U, valence states, ZnFeNiI6 (F3-15), 36 atoms, 500 eV, 4×4×2 k-points: 83.4 min on 60 virtual CPU cores (Intel(R) Xeon(R) Processor)
VASP, r²SCAN+U, valence states, ZnFeNiI6 (F3-7), 36 atoms, 500 eV, 4×4×2 k-points: 45.4 min on 60 virtual CPU cores (AMD EPYC)
VASP, LAK+U, valence states, ZnFeNiI6 (F3-7), 36 atoms, 500 eV, 4×4×2 k-points: 50.8 min on 60 virtual CPU cores (AMD EPYC)
VASP, r²SCAN, valence states, FeI2, 3 atoms, 500 eV, 11×11×6 k-points: 1.3 min on 16 virtual CPU cores (AMD EPYC)
VASP, LAK, valence states, FeI2, 3 atoms, 500 eV, 11×11×6 k-points: 1.6 min on 16 virtual CPU cores (AMD EPYC)
VASP, r²SCAN+U, valence states, NiI2, 3 atoms, 500 eV, 8×8×4 k-points: 0.88 min on 16 virtual CPU cores (AMD EPYC)
VASP, LAK+U, valence states, NiI2, 3 atoms, 500 eV, 8×8×4 k-points: 0.75 min on 16 virtual CPU cores (Intel(R) Xeon(R) Processor)
VASP, r²SCAN, valence states, ZnI2, 48 atoms, 500 eV, 3×3×3 k-points: 10.5 min on 60 virtual CPU cores (Intel(R) Xeon(R) Processor)
VASP, LAK, valence states, ZnI2, 48 atoms, 500 eV, 3×3×3 k-points: 13.4 min on 60 virtual CPU cores (AMD EPYC)
```

## Surface energies, cleavage and equilibrium shape of ZnFeNiI₆, polymorph F3

### Set-up

The slabs are cut from F3-15, the ordering of polymorph F3 that stands for the most weight at 300 K, 76%. All the spins start parallel. No other order or filling of the orbitals was tried in the slabs. U is 2.2 eV on Fe and 2.3 eV on Ni, as calculated for this crystal. The crystal's cell and atoms were relaxed without U, and are kept. Miller indices refer to the conventional P1 cell with a = 8.002, b = 8.003 and c = 21.516 Å, α = 87.4°, β = 87.4° and γ = 61.2°.

A face's energy γ is what it costs to make a unit of its area, found from a slab with two faces: γ = (E_slab − N e_crystal)/2A, where the slab has N atoms and A is the area of one side. It sets which faces a crystal shows, where it cleaves, and how much small particles or thin films pay for their surface.

The many faces and cuts are ranked first in PET-OMat, an open machine-learned potential trained on PBE and PBE+U, with the D3 dispersion correction added. The faces tried are the lattice's densest planes and those whose planes of atoms lie furthest apart. Each is cut between every two planes of atoms, through a plane whose atoms can be shared between the two sides, and along the path that breaks the weakest bonds, which needn't be flat. Every slab has the crystal's own composition. The lowest cuts are relaxed with their middle held, first in their own symmetry and then after a random shake of 0.1 Å.

### The ranking in PET-OMat

| Face | Spacing of lattice planes (Å) | Widest empty space between planes of atoms (Å) | Faces of its kind, with their opposites |
| --- | --- | --- | --- |
| (001) | 21.49 | 3.48 | 2 |
| (010) | 7.01 | 0.97 | 2 |
| (100) | 7.01 | 0.91 | 2 |
| (110) | 6.88 | 0.91 | 2 |
| (011) | 6.72 | 0.78 | 2 |
| (101) | 6.72 | 0.76 | 2 |
| (111) | 6.65 | 0.80 | 2 |
| (0 1 −1) | 6.61 | 0.67 | 2 |
| (1 0 −1) | 6.61 | 0.60 | 2 |
| (1 1 −1) | 6.45 | 1.40 | 2 |
| (1 −1 0) | 4.07 | 1.95 | 2 |
| (112) | 5.94 | 1.15 | 2 |
| (014) | 4.32 | 1.03 | 2 |

For the cuts that were relaxed the program returned the following, with energies in J/m². Each relaxation has at most 90 steps, and a shake is kept only if it gains over 0.02 J/m² and 4%. A result is rejected if an atom moves over 3 Å, atoms come too close, the slab swells by 2.4 Å or its surface energy falls below −0.03 J/m², which may also drop a real reconstruction. Broken bonds are counted for one surface cell, whose area is given. A bond's cutoff is put in the widest gap among that pair's distances in the crystal, between 1.15 and 1.4 times the shortest, which gives 3.56 Å for Fe–I, 3.50 Å for Ni–I and 3.31 Å for Zn–I.

| Face | Atoms | Area (Å²) | Like sides | Broken bonds | Largest move (Å) | As cut | Relaxed | Shaken |
| --- | --- | --- | --- | --- | --- | --- | --- | --- |
| (001) | 36 | 56.1 | no | none | 0.14 | 0.096 | 0.093 | 0.093 |
| (001) | 36 | 56.1 | no | none | 0.13 | 0.097 | 0.094 | 0.094 |
| (001) | 36 | 56.1 | no | none | 0.26 | 0.130 | 0.121 | 0.121 |
| (010) | 144 | 344.0 | no | 16 Ni–I, 6 Zn–I, 4 Fe–I | 2.42 | 0.567 | 0.245 | 0.246 |
| (010) | 144 | 344.0 | no | 16 Ni–I, 6 Zn–I, 4 Fe–I | 2.42 | 0.566 | 0.248 | 0.249 |
| (010) | 72 | 172.0 | no | 8 Ni–I, 3 Zn–I, 2 Fe–I | 2.42 | 0.566 | 0.248 | 0.251 |
| (1 1 −1) | 144 | 373.6 | no | 10 Fe–I, 10 Ni–I, 4 Zn–I | 2.32 | 0.524 | 0.250 | 0.253 |
| (100) | 144 | 344.0 | no | 10 Fe–I, 10 Ni–I, 6 Zn–I | 2.38 | 0.576 | 0.252 | 0.254 |
| (100) | 144 | 344.0 | no | 10 Fe–I, 10 Ni–I, 6 Zn–I | 2.37 | 0.575 | 0.253 | 0.258 |
| (112) | 144 | 406.1 | no | 10 Fe–I, 10 Ni–I, 4 Zn–I | 2.30 | 0.480 | 0.264 | 0.261 |
| (1 0 −1) | 72 | 182.4 | no | 3 Zn–I, 4 Fe–I, 4 Ni–I | 2.39 | 0.451 | 0.266 | 0.265 |
| (014) | 108 | 279.0 | no | 6 Ni–I, 6 Fe–I, 3 Zn–I | 2.20 | 0.435 | 0.266 | 0.266 |
| (101) | 72 | 179.5 | no | 3 Zn–I, 4 Fe–I, 4 Ni–I | 2.37 | 0.456 | 0.266 | 0.266 |
| (014) | 108 | 279.0 | no | 6 Ni–I, 6 Fe–I, 3 Zn–I | 2.28 | 0.435 | 0.268 | 0.268 |
| (1 1 −1) | 144 | 373.6 | no | 10 Fe–I, 10 Ni–I, 4 Zn–I | 2.31 | 0.545 | 0.269 | 0.266 |
| (0 1 −1) | 72 | 182.3 | no | 3 Zn–I, 4 Ni–I, 4 Fe–I | 2.37 | 0.456 | 0.275 | 0.275 |
| (100) | 72 | 172.0 | no | 4 Fe–I, 4 Ni–I, 3 Zn–I | 2.35 | 0.469 | 0.275 | 0.275 |
| (112) | 72 | 203.0 | no | 2 Zn–I, 5 Ni–I, 5 Fe–I | 2.34 | 0.494 | 0.276 | 0.276 |
| (011) | 72 | 179.5 | no | 3 Zn–I, 4 Fe–I, 4 Ni–I | 2.39 | 0.461 | 0.277 | 0.277 |
| (1 0 −1) | 72 | 182.4 | no | 4 Fe–I, 4 Ni–I, 3 Zn–I | 2.21 | 0.460 | 0.277 | 0.277 |
| (100) | 72 | 172.0 | no | 3 Zn–I, 4 Fe–I, 4 Ni–I | 2.31 | 0.473 | 0.282 | 0.282 |
| (010) | 72 | 172.0 | no | 4 Ni–I, 4 Fe–I, 3 Zn–I | 2.38 | 0.473 | 0.286 | 0.286 |
| (0 1 −1) | 72 | 182.3 | no | 3 Zn–I, 4 Fe–I, 4 Ni–I | 2.22 | 0.464 | 0.288 | 0.288 |
| (1 0 −1) | 72 | 182.4 | no | 3 Zn–I, 4 Fe–I, 4 Ni–I | 0.73 | 0.422 | 0.295 | 0.295 |
| (111) | 144 | 362.3 | no | 4 Zn–I, 8 Fe–I, 8 Ni–I | 0.75 | 0.408 | 0.296 | 0.296 |
| (111) | 72 | 181.2 | no | 2 Zn–I, 4 Fe–I, 4 Ni–I | 0.75 | 0.408 | 0.296 | 0.296 |
| (112) | 72 | 203.0 | no | 4 Fe–I, 4 Ni–I, 2 Zn–I | 1.43 | 0.409 | 0.301 | 0.301 |
| (101) | 72 | 179.5 | no | 4 Ni–I, 4 Fe–I, 3 Zn–I | 2.45 | 0.467 | 0.306 | 0.306 |
| (1 −1 0) | 108 | 296.0 | no | 8 Fe–I, 8 Ni–I, 4 Zn–I | 1.63 | 0.519 | 0.308 | 0.308 |
| (1 1 −1) | 72 | 186.8 | no | 4 Ni–I, 4 Fe–I, 2 Zn–I | 1.42 | 0.424 | 0.309 | 0.308 |
| (110) | 72 | 175.3 | no | 4 Fe–I, 4 Ni–I, 2 Zn–I | 1.41 | 0.437 | 0.310 | 0.310 |
| (110) | 72 | 175.3 | no | 4 Fe–I, 5 Ni–I, 2 Zn–I | 1.48 | 0.487 | 0.310 | 0.306 |
| (110) | 72 | 175.3 | no | 4 Fe–I, 4 Ni–I, 2 Zn–I | 1.40 | 0.436 | 0.310 | 0.310 |
| (1 0 −1) | 72 | 182.4 | no | 4 Fe–I, 4 Ni–I, 3 Zn–I | 0.87 | 0.453 | 0.316 | 0.316 |
| (1 0 −1) | 72 | 182.4 | no | 4 Fe–I, 4 Ni–I, 3 Zn–I | 0.90 | 0.454 | 0.319 | 0.319 |
| (1 1 −1) | 72 | 186.8 | no | 4 Fe–I, 4 Ni–I, 2 Zn–I | 1.36 | 0.436 | 0.319 | 0.319 |
| (111) | 72 | 181.2 | no | 4 Fe–I, 4 Ni–I, 2 Zn–I | 1.32 | 0.439 | 0.319 | 0.319 |
| (011) | 72 | 179.5 | no | 3 Zn–I, 4 Fe–I, 4 Ni–I | 1.93 | 0.471 | 0.322 | 0.322 |
| (100) | 72 | 172.0 | no | 3 Zn–I, 4 Ni–I, 4 Fe–I | 1.97 | 0.482 | 0.323 | 0.323 |
| (111) | 72 | 181.2 | no | 4 Fe–I, 4 Ni–I, 2 Zn–I | 1.38 | 0.438 | 0.325 | 0.325 |
| (0 1 −1) | 72 | 182.3 | no | 4 Ni–I, 4 Fe–I, 3 Zn–I | 0.88 | 0.458 | 0.327 | 0.327 |
| (112) | 72 | 203.0 | no | 4 Fe–I, 4 Ni–I, 2 Zn–I | 1.34 | 0.423 | 0.332 | 0.332 |
| (0 1 −1) | 72 | 182.3 | no | 3 Zn–I, 4 Fe–I, 4 Ni–I | 0.86 | 0.460 | 0.332 | 0.332 |
| (110) | 72 | 175.3 | no | 4 Fe–I, 4 Ni–I, 2 Zn–I | 1.36 | 0.454 | 0.336 | 0.336 |
| (1 −1 0) | 108 | 296.0 | no | 4 Zn–I, 8 Fe–I, 8 Ni–I | 2.12 | 0.523 | 0.343 | 0.343 |
| (0 1 −1) | 72 | 182.3 | no | 3 Zn–I, 4 Ni–I, 4 Fe–I | 2.66 | 0.465 | 0.343 | 0.343 |
| (1 1 −1) | 72 | 186.8 | no | 4 Fe–I, 4 Ni–I, 2 Zn–I | 1.43 | 0.443 | 0.352 | 0.352 |
| (101) | 144 | 359.0 | no | 8 Fe–I, 9 Ni–I, 6 Zn–I | 2.27 | 0.531 | 0.355 | rejected |
| (001) | 36 | 56.1 | no | 1 Ni–I, 2 Fe–I | 1.36 | 0.519 | 0.357 | 0.357 |
| (1 −1 0) | 108 | 296.0 | no | 8 Ni–I, 8 Fe–I, 4 Zn–I | 1.05 | 0.473 | 0.362 | 0.362 |
| (011) | 144 | 358.9 | no | 7 Ni–I, 10 Fe–I, 6 Zn–I | 2.64 | 0.543 | 0.374 | 0.374 |
| (101) | 72 | 179.5 | no | 4 Ni–I, 4 Fe–I, 3 Zn–I | 1.49 | 0.508 | 0.385 | 0.385 |
| (011) | 72 | 179.5 | no | 4 Fe–I, 4 Ni–I, 3 Zn–I | 1.50 | 0.513 | 0.395 | 0.397 |

A face's best cut is its lowest, though a tie within 5% goes to one with like sides, and then to the one with fewest atoms. The whole ranking took 5.4 core-hours.

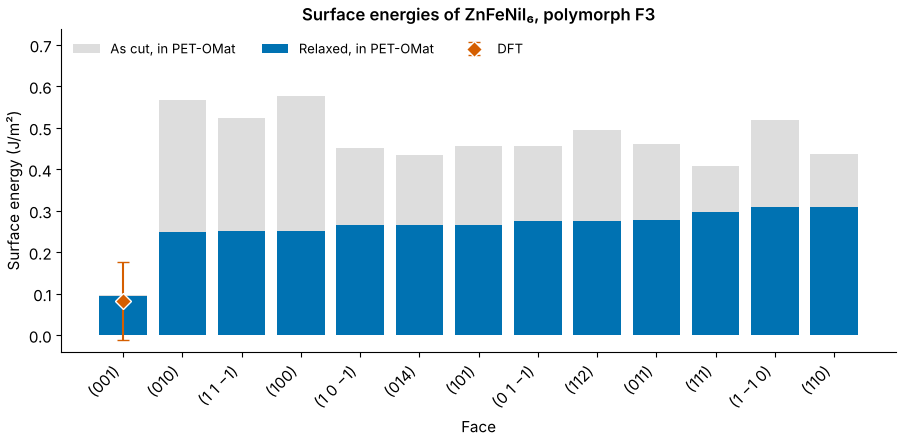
The energy of each face's best cut, before and after relaxing in PET-OMat, and in DFT for the faces that were run there, with their numerical errors where those are larger than the markers.

### The equilibrium shape

By Wulff's construction, the shape of least surface energy for its volume has each face at a distance from the centre in proportion to its γ. A face whose plane lies outside the others' doesn't appear. Where a slab's sides differ, both get their mean energy.

| Face | γ (J/m²) | Share of the area |
| --- | --- | --- |
| (001) | 0.093 | 56% |
| (010) | 0.248 | 15% |
| (1 1 −1) | 0.250 | 11% |
| (100) | 0.252 | 13% |
| (1 0 −1) | 0.266 | under 1% |
| (014) | 0.266 | none |
| (101) | 0.266 | 1% |
| (0 1 −1) | 0.275 | none |
| (112) | 0.276 | 3% |
| (011) | 0.277 | none |
| (111) | 0.296 | none |
| (1 −1 0) | 0.308 | none |
| (110) | 0.310 | none |

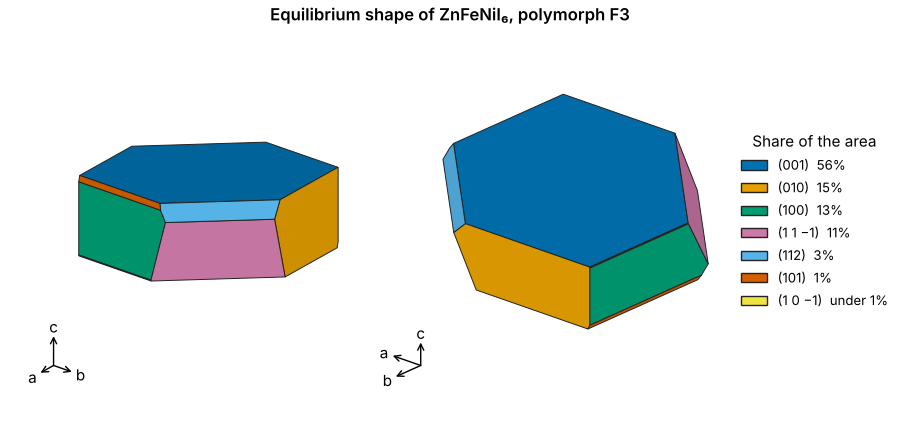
The equilibrium shape by Wulff's construction from PET-OMat's surface energies, seen from two directions. Faces that symmetry makes equal share a colour with their opposites, and the arrows are the cell's edges.

The mean over the area is Σ share × γ = 0.164 J/m², and the faces' spread about it is 48% of that. With the distances in units of γ, the shape has an area of 0.7667 and a volume of 0.04181, so its shape factor A/V^(2/3) is 6.37, against (36π)^(1/3) = 4.84 for a sphere. The crystal has 33.49 Å³ an atom, so a particle whose volume is that of a cube of side L has a surface energy per atom of 10.21 meV/Å² × 6.37 × 33.49 Å³/L, which is 44 meV for 5 nm, 11 meV for 20 nm and 2 meV for 100 nm.

### Slabs in DFT

The face (001) is calculated in r²SCAN+rVV10+U, in VASP with a 600 eV cutoff. Each run starts from PET-OMat's slab. After each DFT point, the next geometry is the least of PET-OMat's energy with its slope corrected to DFT's forces, within 0.2 Å.

#### The (001) face

The slab has 36 atoms in 1 repeat of the crystal, and as cut is 18.1 Å thick between its outermost atoms, with 14.3 Å of vacuum. Its surface cell is 8.002 by 8.003 Å at 61.2°, with an area of 56.11 Å², and its k-mesh is 3×3×1. The cut breaks no bond of the crystal's first shells. Its two sides differ, so a dipole correction is applied, and the energy is the mean of the two. The 12 atoms nearest the middle are held.

The crystal itself is calculated first, in a cell with the same surface vectors and a 3×3×1 mesh, so that errors of the mesh cancel. VASP printed:

```
  FREE ENERGIE OF THE ION-ELECTRON SYSTEM (eV)
  ---------------------------------------------------
  free  energy   TOTEN  =      -736.23378685 eV

  energy  without entropy=     -736.23378685  energy(sigma->0) =     -736.23378685

 POSITION                                       TOTAL-FORCE (eV/Angst)
 -----------------------------------------------------------------------------------
      4.39659      0.22347      3.33051        -0.019973      0.000568      0.006032
      5.30148      5.49939     18.15089        -0.000170     -0.002702     -0.006084
      0.39089      0.22906      3.32273         0.015908     -0.003107     -0.001231
      9.30618      5.50403     18.15652         0.004374     -0.005527      0.000588
      7.37820      1.99565     18.14928        -0.004368     -0.001964     -0.001130
      6.32273      3.72966      3.32407        -0.002407      0.012743      0.000898
      3.37544      1.99382     18.15671        -0.002545      0.000349     -0.000161
      2.32502      3.73183      3.33165        -0.008447     -0.001926      0.001816
     10.16314      5.99106      9.64408        -0.003540     -0.002606     -0.000520
      7.19338      4.24464     11.82305         0.003901     -0.005725      0.015805
      4.23460      2.48850      9.64982        -0.002356     -0.005189     -0.005897
      1.26432      0.73944     11.81826         0.003315     -0.006389      0.018149
      4.33844      2.60376      4.85666        -0.002057      0.005925      0.201935
      6.36249      1.43788      1.73864        -0.018796      0.002407     -0.164241
      4.48427      0.27349      8.27457        -0.002475     -0.002128      0.027134
      5.36510      3.12481     19.68267        -0.012484     -0.013442      0.197205
      5.37430      0.86197     16.61090         0.010773      0.017557     -0.228083
      7.34254      4.29132     16.58834        -0.015653     -0.014094     -0.170447
      2.36033      1.44068      1.75935         0.000747     -0.006872     -0.193638
      7.43388      2.01884     13.18322        -0.001754     -0.000254     -0.025606
      9.42773      5.56346     12.09504         0.006578      0.004723      0.013545
      6.46405      3.81172      9.37254         0.006737      0.005499     -0.013873
      7.27460      6.70933     19.74764        -0.001105     -0.026685      0.176602
      6.27544      6.02287      4.92464         0.018824     -0.004529      0.161311
     10.29195      6.02680      4.89289         0.000908      0.004963      0.198609
      4.31549      4.86084      1.79044         0.008334     -0.006898     -0.224276
      2.39759      3.76484      8.28707        -0.002020     -0.000725      0.026521
     11.27143      6.71328     19.72914         0.019063      0.018268      0.153909
      3.32507      4.28635     16.55364        -0.001513      0.027646     -0.181197
      1.39025      0.86381     16.62495         0.009960      0.016601     -0.203099
      8.31455      4.86011      1.79461         0.000478     -0.008135     -0.198611
      5.37458      5.53724     13.19637        -0.002704     -0.001318     -0.028623
      3.49750      2.05836     12.09850         0.007631      0.003988      0.013314
      0.53632      0.29834      9.36863         0.007673      0.006136     -0.013953
      9.36965      3.12315     19.68548        -0.012167     -0.014230      0.228326
      8.32123      2.59939      4.87295        -0.008671      0.007072      0.218970
 -----------------------------------------------------------------------------------
    total drift:                                0.023292     -0.011176      0.021411
```

Its 36 atoms have −736.2338 eV, or −20.45094 eV each, and its largest force is 0.229 eV/Å. Those leftover forces are taken off the slab's, and the work that they do is added back to its energy, so that only the face moves the atoms.

The slab's point 1:

```
       N       E                     dE             d eps       ncg     rms          rms(c)
DAV:   1    -0.168520685550E+04   -0.16852E+04   -0.79337E+02  8490   0.630E+02    0.174E+02
DAV:   2    -0.354945861269E+04   -0.18643E+04   -0.29649E+04  8670   0.590E+02    0.151E+03
DAV:   3    -0.440120007755E+04   -0.85174E+03   -0.99976E+03  8730   0.568E+02    0.361E+02
DAV:   4    -0.241345120224E+03    0.41599E+04   -0.60249E+03  8220   0.672E+02    0.268E+02
DAV:   5    -0.526009667412E+03   -0.28466E+03   -0.38776E+03  8820   0.323E+02    0.263E+02
DAV:   6    -0.695956239513E+03   -0.16995E+03   -0.15488E+03  8535   0.198E+02    0.165E+02
DAV:   7    -0.739093624909E+03   -0.43137E+02   -0.62837E+02  8115   0.247E+02    0.775E+01
DAV:   8    -0.752737554525E+03   -0.13644E+02   -0.30285E+02  8310   0.193E+02    0.576E+01
DAV:   9    -0.742185919179E+03    0.10552E+02   -0.97798E+01  8700   0.143E+02    0.408E+01
DAV:  10    -0.738152408448E+03    0.40335E+01   -0.36593E+01  8700   0.652E+01    0.395E+01
DAV:  11    -0.740552975389E+03   -0.24006E+01   -0.12407E+01  8295   0.594E+01    0.326E+01
DAV:  12    -0.736016621080E+03    0.45364E+01   -0.10051E+01  7950   0.479E+01    0.258E+01
DAV:  13    -0.735767066512E+03    0.24955E+00   -0.66262E+00  8415   0.456E+01    0.214E+01
DAV:  14    -0.734739770804E+03    0.10273E+01   -0.77206E+00  8430   0.313E+01    0.189E+01
DAV:  15    -0.734921485866E+03   -0.18172E+00   -0.14918E+00  8190   0.253E+01    0.181E+01
DAV:  16    -0.734808921428E+03    0.11256E+00   -0.32000E-01  8805   0.855E+00    0.187E+01
DAV:  17    -0.734942027493E+03   -0.13311E+00   -0.83254E-01  7920   0.247E+01    0.168E+01
DAV:  18    -0.734320505508E+03    0.62152E+00   -0.60611E+00  8160   0.634E+01    0.114E+01
DAV:  19    -0.734754288805E+03   -0.43378E+00   -0.18275E+00  8820   0.167E+01    0.106E+01
DAV:  20    -0.734851830097E+03   -0.97541E-01   -0.20843E-01  8970   0.478E+00    0.102E+01
DAV:  21    -0.735027575301E+03   -0.17575E+00   -0.16925E-01  7545   0.120E+01    0.912E+00
DAV:  22    -0.735587517677E+03   -0.55994E+00   -0.12384E+00  8505   0.257E+01    0.662E+00
DAV:  23    -0.735645087102E+03   -0.57569E-01   -0.77200E-01  8760   0.245E+01    0.627E+00
DAV:  24    -0.735677371446E+03   -0.32284E-01   -0.24939E-01  8820   0.496E+00    0.592E+00
DAV:  25    -0.735728727298E+03   -0.51356E-01   -0.10445E-01  8655   0.656E+00    0.572E+00
DAV:  26    -0.735702653875E+03    0.26073E-01   -0.14383E-01  8145   0.114E+01    0.519E+00
DAV:  27    -0.735708113047E+03   -0.54592E-02   -0.11810E-01  9000   0.611E+00    0.480E+00
DAV:  28    -0.735703044571E+03    0.50685E-02   -0.94269E-02  8460   0.949E+00    0.455E+00
DAV:  29    -0.735710230091E+03   -0.71855E-02   -0.12084E-01  8640   0.109E+01    0.425E+00
DAV:  30    -0.735718950035E+03   -0.87199E-02   -0.84601E-02  8910   0.505E+00    0.415E+00
DAV:  31    -0.735721787953E+03   -0.28379E-02   -0.15566E-02  8850   0.216E+00    0.409E+00
DAV:  32    -0.735720587150E+03    0.12008E-02   -0.14033E-02  8130   0.359E+00    0.394E+00
DAV:  33    -0.735716897222E+03    0.36899E-02   -0.39206E-02  8700   0.571E+00    0.380E+00
DAV:  34    -0.735713351580E+03    0.35456E-02   -0.19799E-02  8940   0.177E+00    0.373E+00
DAV:  35    -0.735711847895E+03    0.15037E-02   -0.47594E-03  8910   0.543E-01    0.370E+00
DAV:  36    -0.735711641167E+03    0.20673E-03   -0.77732E-04  8910   0.242E-01    0.371E+00
DAV:  37    -0.735711749174E+03   -0.10801E-03   -0.12147E-04  6465   0.122E-01    0.371E+00
DAV:  38    -0.735711939216E+03   -0.19004E-03   -0.26526E-05  4560   0.983E-02    0.371E+00
DAV:  39    -0.735713588046E+03   -0.16488E-02   -0.33433E-04  8565   0.580E-01    0.370E+00
DAV:  40    -0.735713273818E+03    0.31423E-03   -0.24572E-03  8685   0.128E+00    0.370E+00
DAV:  41    -0.735704541370E+03    0.87324E-02   -0.51058E-03  8715   0.262E+00    0.372E+00
DAV:  42    -0.735687107122E+03    0.17434E-01   -0.65384E-03  9000   0.271E+00    0.354E+00
DAV:  43    -0.735682274589E+03    0.48325E-02   -0.11808E-02  8970   0.127E+00    0.346E+00
DAV:  44    -0.735681779971E+03    0.49462E-03   -0.35897E-03  8715   0.294E-01    0.343E+00
DAV:  45    -0.735681831581E+03   -0.51610E-04   -0.39793E-04  7830   0.113E-01    0.343E+00
DAV:  46    -0.735681934092E+03   -0.10251E-03   -0.40445E-05  4890   0.641E-02    0.343E+00
DAV:  47    -0.735666918299E+03    0.15016E-01   -0.93822E-01  8760   0.422E+01    0.377E+00
DAV:  48    -0.735830708582E+03   -0.16379E+00   -0.12169E+00  8250   0.328E+00    0.399E+00
DAV:  49    -0.735834804558E+03   -0.40960E-02   -0.10798E-01  8985   0.232E+00    0.410E+00
DAV:  50    -0.735836469425E+03   -0.16649E-02   -0.15951E-02  8610   0.967E-01    0.408E+00
DAV:  51    -0.735845532836E+03   -0.90634E-02   -0.53684E-02  7500   0.109E+01    0.432E+00
DAV:  52    -0.735745093383E+03    0.10044E+00   -0.25996E-01  8850   0.172E+01    0.451E+00
DAV:  53    -0.735723075749E+03    0.22018E-01   -0.16615E-01  8940   0.481E+00    0.478E+00
DAV:  54    -0.735736055176E+03   -0.12979E-01   -0.35385E-02  8940   0.180E+00    0.504E+00
DAV:  55    -0.735731555237E+03    0.44999E-02   -0.14283E-02  8820   0.183E+00    0.557E+00
DAV:  56    -0.735733969654E+03   -0.24144E-02   -0.15689E-02  8910   0.190E+00    0.628E+00
DAV:  57    -0.735720654135E+03    0.13316E-01   -0.15467E-02  8490   0.319E+00    0.677E+00
DAV:  58    -0.735709988738E+03    0.10665E-01   -0.14502E-02  9000   0.228E+00    0.701E+00
DAV:  59    -0.735696241145E+03    0.13748E-01   -0.23918E-02  8655   0.382E+00    0.798E+00
DAV:  60    -0.735708069056E+03   -0.11828E-01   -0.15351E-02  8700   0.158E+00    0.759E+00
DAV:  61    -0.735702695318E+03    0.53737E-02   -0.37579E-03  8730   0.104E+00    0.745E+00
DAV:  62    -0.735689616956E+03    0.13078E-01   -0.46567E-02  8445   0.492E+00    0.598E+00
DAV:  63    -0.735692928188E+03   -0.33112E-02   -0.46583E-02  8985   0.193E+00    0.550E+00
DAV:  64    -0.735704954285E+03   -0.12026E-01   -0.15994E-02  8775   0.212E+00    0.499E+00
DAV:  65    -0.735715063490E+03   -0.10109E-01   -0.15269E-02  8595   0.191E+00    0.481E+00
DAV:  66    -0.735722177741E+03   -0.71143E-02   -0.11291E-02  8715   0.196E+00    0.467E+00
DAV:  67    -0.735729836504E+03   -0.76588E-02   -0.16453E-02  8205   0.403E+00    0.515E+00
DAV:  68    -0.735731586094E+03   -0.17496E-02   -0.99792E-03  8505   0.499E-01    0.525E+00
DAV:  69    -0.735732815024E+03   -0.12289E-02   -0.10793E-03  8475   0.279E-01    0.527E+00
DAV:  70    -0.735730726411E+03    0.20886E-02   -0.41702E-04  8250   0.436E-01    0.520E+00
DAV:  71    -0.735722894227E+03    0.78322E-02   -0.67229E-04  8385   0.114E+00    0.510E+00
DAV:  72    -0.735701184848E+03    0.21709E-01   -0.62763E-03  8100   0.469E+00    0.481E+00
DAV:  73    -0.735677263032E+03    0.23922E-01   -0.17428E-02  9000   0.438E+00    0.445E+00
DAV:  74    -0.735663141112E+03    0.14122E-01   -0.26116E-02  8940   0.272E+00    0.409E+00
DAV:  75    -0.735657952507E+03    0.51886E-02   -0.18698E-02  8910   0.204E+00    0.388E+00
DAV:  76    -0.735651340870E+03    0.66116E-02   -0.87932E-03  8535   0.209E+00    0.352E+00
DAV:  77    -0.735646185818E+03    0.51551E-02   -0.15308E-02  8835   0.325E+00    0.326E+00
DAV:  78    -0.735646338577E+03   -0.15276E-03   -0.21657E-02  9000   0.148E+00    0.305E+00
DAV:  79    -0.735647037746E+03   -0.69917E-03   -0.77449E-03  8550   0.565E-01    0.290E+00
DAV:  80    -0.735647403122E+03   -0.36538E-03   -0.15335E-03  8865   0.250E-01    0.288E+00
DAV:  81    -0.735647643488E+03   -0.24037E-03   -0.19324E-04  7380   0.134E-01    0.289E+00
DAV:  82    -0.735646838150E+03    0.80534E-03   -0.31753E-04  6915   0.400E-01    0.282E+00
DAV:  83    -0.735647843928E+03   -0.10058E-02   -0.33888E-04  8145   0.392E-01    0.293E+00
DAV:  84    -0.735649004997E+03   -0.11611E-02   -0.10390E-03  8820   0.607E-01    0.308E+00
DAV:  85    -0.735649431058E+03   -0.42606E-03   -0.97304E-04  8610   0.341E-01    0.318E+00
DAV:  86    -0.735649732923E+03   -0.30186E-03   -0.22762E-04  7575   0.189E-01    0.324E+00
DAV:  87    -0.735644396843E+03    0.53361E-02   -0.60989E-03  8730   0.362E+00    0.290E+00
DAV:  88    -0.735646830673E+03   -0.24338E-02   -0.81380E-03  8685   0.485E-01    0.296E+00
DAV:  89    -0.735647338425E+03   -0.50775E-03   -0.82117E-04  8865   0.226E-01    0.300E+00
DAV:  90    -0.735648503438E+03   -0.11650E-02   -0.38121E-04  8415   0.315E-01    0.309E+00
DAV:  91    -0.735649412759E+03   -0.90932E-03   -0.37462E-04  8265   0.313E-01    0.319E+00
DAV:  92    -0.735652302291E+03   -0.28895E-02   -0.36027E-03  8640   0.163E+00    0.351E+00
DAV:  93    -0.735652926228E+03   -0.62394E-03   -0.48951E-03  8490   0.349E-01    0.362E+00
DAV:  94    -0.735653087755E+03   -0.16153E-03   -0.78255E-04  8490   0.429E-01    0.366E+00
DAV:  95    -0.735652220484E+03    0.86727E-03   -0.31401E-04  8190   0.341E-01    0.360E+00
DAV:  96    -0.735651351539E+03    0.86894E-03   -0.23870E-04  7575   0.303E-01    0.353E+00
DAV:  97    -0.735649257817E+03    0.20937E-02   -0.31177E-03  8145   0.114E+00    0.324E+00
DAV:  98    -0.735648432903E+03    0.82491E-03   -0.36626E-03  8895   0.739E-01    0.302E+00
DAV:  99    -0.735648210135E+03    0.22277E-03   -0.89176E-04  8400   0.572E-01    0.290E+00
DAV: 100    -0.735647170895E+03    0.10392E-02   -0.20731E-03  8460   0.799E-01    0.271E+00
DAV: 101    -0.735645905818E+03    0.12651E-02   -0.30835E-03  8940   0.104E+00    0.240E+00
DAV: 102    -0.735645336774E+03    0.56904E-03   -0.15128E-03  8460   0.835E-01    0.227E+00
DAV: 103    -0.735643856396E+03    0.14804E-02   -0.28896E-03  8850   0.738E-01    0.201E+00
DAV: 104    -0.735643054245E+03    0.80215E-03   -0.21538E-03  8505   0.670E-01    0.183E+00
DAV: 105    -0.735642694009E+03    0.36024E-03   -0.11271E-03  8520   0.401E-01    0.173E+00
DAV: 106    -0.735642283388E+03    0.41062E-03   -0.89944E-04  8910   0.384E-01    0.163E+00
DAV: 107    -0.735641612377E+03    0.67101E-03   -0.11561E-03  8445   0.607E-01    0.149E+00
DAV: 108    -0.735641064951E+03    0.54743E-03   -0.14538E-03  8655   0.575E-01    0.136E+00
DAV: 109    -0.735640810533E+03    0.25442E-03   -0.13284E-03  8625   0.510E-01    0.122E+00
DAV: 110    -0.735640331790E+03    0.47874E-03   -0.26386E-03  8550   0.849E-01    0.102E+00
DAV: 111    -0.735640213708E+03    0.11808E-03   -0.28149E-03  8640   0.708E-01    0.863E-01
DAV: 112    -0.735638262635E+03    0.19511E-02   -0.13709E-02  8415   0.235E+00    0.439E-01
DAV: 113    -0.735639791696E+03   -0.15291E-02   -0.74335E-03  8490   0.373E-01    0.348E-01
DAV: 114    -0.735640005610E+03   -0.21391E-03   -0.83319E-04  8535   0.185E-01    0.328E-01
DAV: 115    -0.735640099522E+03   -0.93912E-04   -0.18553E-04  5685   0.110E-01    0.304E-01
DAV: 116    -0.735640257078E+03   -0.15756E-03   -0.22572E-04  6465   0.267E-01    0.260E-01
DAV: 117    -0.735640457847E+03   -0.20077E-03   -0.48513E-04  8250   0.355E-01    0.174E-01
DAV: 118    -0.735640590084E+03   -0.13224E-03   -0.38658E-04  7650   0.268E-01    0.102E-01
DAV: 119    -0.735640647307E+03   -0.57223E-04   -0.32829E-04  7005   0.155E-01    0.718E-02
DAV: 120    -0.735640755403E+03   -0.10810E-03   -0.19821E-04  6120   0.181E-01    0.596E-02
DAV: 121    -0.735640896446E+03   -0.14104E-03   -0.32014E-04  7725   0.224E-01    0.702E-02
DAV: 122    -0.735640887355E+03    0.90907E-05   -0.13978E-04  5850   0.924E-02    0.577E-02
DAV: 123    -0.735640932023E+03   -0.44668E-04   -0.42168E-05  4590   0.120E-01    0.519E-02
DAV: 124    -0.735640989070E+03   -0.57046E-04   -0.50533E-05  4920   0.938E-02    0.467E-02
DAV: 125    -0.735641161315E+03   -0.17225E-03   -0.30165E-04  6390   0.353E-01    0.333E-02
DAV: 126    -0.735641231310E+03   -0.69995E-04   -0.39048E-04  7815   0.180E-01    0.353E-02
DAV: 127    -0.735641266207E+03   -0.34897E-04   -0.73019E-05  4905   0.128E-01    0.372E-02
DAV: 128    -0.735641342400E+03   -0.76193E-04   -0.21925E-04  6315   0.234E-01    0.448E-02
DAV: 129    -0.735641412709E+03   -0.70310E-04   -0.29654E-04  7170   0.235E-01    0.509E-02
DAV: 130    -0.735641498816E+03   -0.86107E-04   -0.38480E-04  7590   0.270E-01    0.675E-02
DAV: 131    -0.735641540605E+03   -0.41789E-04   -0.23810E-04  6075   0.135E-01    0.752E-02
DAV: 132    -0.735641586961E+03   -0.46356E-04   -0.12821E-04  5190   0.171E-01    0.738E-02
DAV: 133    -0.735641664592E+03   -0.77631E-04   -0.62405E-04  7065   0.386E-01    0.856E-02
DAV: 134    -0.735641718044E+03   -0.53452E-04   -0.39163E-04  6885   0.122E-01    0.874E-02
DAV: 135    -0.735641733300E+03   -0.15256E-04   -0.10180E-04  4995   0.138E-01    0.859E-02
DAV: 136    -0.735641755657E+03   -0.22357E-04   -0.13197E-04  5430   0.145E-01    0.840E-02
DAV: 137    -0.735641781731E+03   -0.26074E-04   -0.16580E-04  6675   0.761E-02    0.760E-02
DAV: 138    -0.735641802668E+03   -0.20937E-04   -0.59154E-05  4515   0.130E-01    0.723E-02
DAV: 139    -0.735641832863E+03   -0.30195E-04   -0.85018E-05  5220   0.122E-01    0.646E-02
DAV: 140    -0.735641846261E+03   -0.13398E-04   -0.95040E-05  6060   0.622E-02    0.602E-02
DAV: 141    -0.735641859781E+03   -0.13519E-04   -0.39470E-05  4425   0.574E-02    0.565E-02
DAV: 142    -0.735641875021E+03   -0.15240E-04   -0.25112E-05  3990   0.761E-02    0.499E-02
DAV: 143    -0.735641895900E+03   -0.20879E-04   -0.62498E-05  4680   0.991E-02    0.463E-02
DAV: 144    -0.735641913509E+03   -0.17609E-04   -0.74573E-05  4815   0.121E-01    0.432E-02
DAV: 145    -0.735641918787E+03   -0.52779E-05   -0.94667E-05  5715   0.559E-02
   1 F= -.73564192E+03 E0= -.73564192E+03  d E =-.341332E-13  mag=    24.0002

  FREE ENERGIE OF THE ION-ELECTRON SYSTEM (eV)
  ---------------------------------------------------
  free  energy   TOTEN  =      -735.64191879 eV

  energy  without entropy=     -735.64191879  energy(sigma->0) =     -735.64191879

 dipolmoment           0.000000      0.000000      0.005832 electrons x Angstroem

 POSITION                                       TOTAL-FORCE (eV/Angst)
 -----------------------------------------------------------------------------------
      5.32687      5.49894      8.85271        -0.057067      0.026945     -0.022015
      9.30071      5.50708      8.86508         0.045408      0.001901     -0.032836
      1.36947      0.80943     15.39537         0.012551     -0.006982      0.002205
      5.37517      0.80385     15.40315        -0.016904      0.000572      0.013856
      7.38807      1.99819      8.85464        -0.012121     -0.008108     -0.013287
      3.38413      2.00547      8.85512        -0.004689     -0.005579     -0.012765
      7.30131      4.31003     15.39670        -0.003540      0.008065      0.000883
      3.30360      4.31220     15.40429        -0.002709     -0.001549      0.001199
     11.13431      6.56707     21.61481        -0.010814     -0.008519      0.009436
      5.20646      3.06476     21.63014        -0.009819     -0.007804     -0.001845
      2.22406      1.30852     23.84102        -0.003122      0.003840      0.044895
      8.15496      4.81632     23.84501        -0.002155      0.006717      0.043092
      3.34228      4.30146      7.27203         0.032304     -0.003310     -0.202218
      7.35037      4.29230      7.27322         0.011681     -0.006247     -0.225045
      5.38907      0.87082      7.33451         0.002166      0.012058     -0.262600
      1.39793      0.86924      7.32223        -0.008331      0.001952     -0.230122
      5.37547      3.13193     10.38227         0.006410     -0.015999      0.195566
      9.37578      3.12899     10.37749         0.005911     -0.012228      0.213068
     11.28179      6.71643     10.42767        -0.005123     -0.006954      0.181931
      7.27880      6.71676     10.44539        -0.019839      0.011372      0.156564
      7.34108      2.01825     13.81127        -0.026045      0.010504     -0.110113
      3.33891      2.02105     13.83199        -0.001882     -0.000427     -0.151537
      5.29407      5.44121     13.86308         0.004069     -0.010996     -0.172571
      9.29313      5.44048     13.86725        -0.002593     -0.012295     -0.140443
      5.31703      3.18413     16.92930         0.012742      0.015753      0.151495
      9.29981      3.17976     16.94558        -0.018597      0.004249      0.196969
     11.27053      6.60718     16.96552         0.016611      0.009623      0.169681
      7.25403      6.60324     16.99728         0.016947     -0.019778      0.142004
      5.45486      0.85223     20.25810         0.000933     -0.003964      0.038132
      3.36390      4.33521     20.27640         0.002234      0.003015      0.033520
      1.51027      0.87425     21.38539         0.005817      0.006087     -0.003906
      7.43712      4.38793     21.39020         0.005603      0.003750     -0.007406
     10.39491      6.14343     24.05881         0.005517     -0.000305      0.014111
      4.46494      2.63305     24.06950         0.002516      0.001505      0.010249
      8.42569      2.61019     25.24319         0.011457      0.003550     -0.014251
      6.35905      6.12050     25.24933         0.004472     -0.000417     -0.015894
 -----------------------------------------------------------------------------------
    total drift:                               -0.003744      0.000562      0.023390

 magnetization (x)

# of ion       s       p       d       f       tot
--------------------------------------------------
    1        0.018   0.014   3.494   0.000   3.527
    2        0.018   0.014   3.493   0.000   3.525
    3        0.018   0.014   3.492   0.000   3.525
    4        0.018   0.014   3.495   0.000   3.527
    5        0.004  -0.000   1.562  -0.000   1.566
    6        0.004  -0.000   1.563  -0.000   1.566
    7        0.004  -0.000   1.562  -0.000   1.566
    8        0.004  -0.000   1.563  -0.000   1.567
    9        0.000   0.000   0.000   0.000   0.001
   10        0.000   0.000   0.000   0.000   0.001
   11        0.000   0.000   0.000   0.000   0.000
   12        0.000   0.000   0.000   0.000   0.000
   13        0.009   0.109   0.001   0.000   0.119
   14        0.009   0.108   0.001   0.000   0.118
   15        0.010   0.121   0.000   0.000   0.131
   16        0.010   0.121   0.000   0.000   0.131
   17        0.010   0.122   0.000   0.000   0.132
   18        0.010   0.121   0.000   0.000   0.131
   19        0.010   0.110   0.001   0.000   0.120
   20        0.010   0.110   0.001   0.000   0.121
   21        0.010   0.109   0.001   0.000   0.120
   22        0.010   0.108   0.001   0.000   0.119
   23        0.010   0.123   0.000   0.000   0.133
   24        0.010   0.120   0.000   0.000   0.130
   25        0.009   0.121   0.000   0.000   0.131
   26        0.009   0.120   0.000   0.000   0.129
   27        0.009   0.108   0.001   0.000   0.118
   28        0.009   0.106   0.001   0.000   0.116
   29        0.001   0.003   0.000   0.000   0.004
   30        0.000   0.002   0.000   0.000   0.003
   31        0.000   0.000   0.000   0.000   0.000
   32        0.000   0.000   0.000   0.000   0.000
   33        0.000   0.000   0.000   0.000   0.000
   34        0.000   0.000   0.000   0.000   0.000
   35       -0.000   0.000   0.000   0.000   0.000
   36       -0.000   0.000   0.000   0.000   0.000
--------------------------------------------------
tot          0.243   1.899  20.236  -0.000  22.378
```

The whole job in r²SCAN+rVV10+U, with the crystal's run, took 301 minutes on a machine with 60 CPU cores. For each point the relaxation's driver returned the following. Its force is the largest on a free atom, after the crystal's are taken off.

| Point | Energy (eV) | Work added back (eV) | Largest force (eV/Å) | Surface energy (J/m²) | Expected further fall (J/m²) | Electronic cycles |
| --- | --- | --- | --- | --- | --- | --- |
| 1 | −735.6419 | −0.0170 | 0.070 | 0.0821 | 0.0036 | 145 |

At the lowest point, γ = (E_slab + W − N e_crystal)/2A = (−735.6419 + (−0.0170) − 36 × (−20.45094))/(2 × 56.11) = 0.00512 eV/Å², or 0.082 J/m². PET-OMat gave 0.093. The largest force on a held atom is 0.20 eV/Å. No step was taken in DFT, so this is its energy at PET-OMat's geometry, and a step is expected to gain 0.0036 J/m².

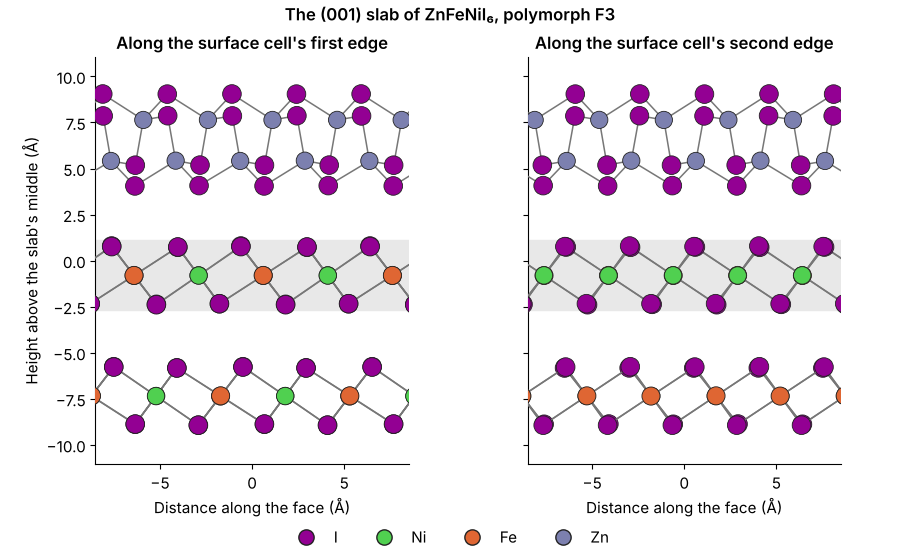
The (001) slab as PET-OMat relaxed it, seen edge on from two directions, with vacuum above and below. The grey band spans the atoms that were held where the crystal has them.

To test the thickness, the same cut is relaxed in PET-OMat with more repeats and a deeper skin of free atoms, in the cut's own symmetry. It returned:

| Atoms | Thickness (Å) | Energy (eV) | Crystal's energy per atom (eV) | γ (J/m²) |
| --- | --- | --- | --- | --- |
| 36 | 18.13 | −115.8284 | −3.235654 | 0.0935 |
| 72 | 39.62 | −232.3658 | −3.235654 | 0.0858 |
| 108 | 61.10 | −349.0261 | −3.235654 | 0.0606 |

The last repeat changes γ about as much as the one before, or more, so this test hasn't settled. The freed atoms may be relaxing as they would in the crystal, and not because of the face.

To test the mesh, the first point is run again on 4×4×1, with the crystal on 4×4×2. The crystal's energy and then the slab's:

```
  FREE ENERGIE OF THE ION-ELECTRON SYSTEM (eV)
  ---------------------------------------------------
  free  energy   TOTEN  =      -736.26946446 eV

  energy  without entropy=     -736.26946446  energy(sigma->0) =     -736.26946446

  FREE ENERGIE OF THE ION-ELECTRON SYSTEM (eV)
  ---------------------------------------------------
  free  energy   TOTEN  =      -735.06657257 eV

  energy  without entropy=     -735.06071827  energy(sigma->0) =     -735.06364542
```

With −0.0156 eV of work added back, they give 0.1699 J/m² against 0.0821, a change of +0.0878.

Once relaxed it has I outermost. The atom that moved most is I 15, by 0.14 Å. The atoms are numbered in the order of VASP's output. In the table x and y lie in the face and z is the height above the slab's middle, all in Å. The move is from the atom's place in the crystal, and a positive outward move is away from the middle. Neighbours are counted out to the bonds' cutoffs.

| Atom | x | y | z | Move | Outward | Neighbours in the crystal, as cut and relaxed |
| --- | --- | --- | --- | --- | --- | --- |
| Fe 1 | 5.327 | 5.499 | −7.352 | 0.118 | −0.115 | 6, 6, 6 |
| Fe 2 | 9.301 | 5.507 | −7.339 | 0.122 | −0.122 | 6, 6, 6 |
| Fe 3 | 1.369 | 0.809 | −0.809 | held |  | 6, 6, 6 |
| Fe 4 | 5.375 | 0.804 | −0.801 | held |  | 6, 6, 6 |
| Ni 5 | 7.388 | 1.998 | −7.350 | 0.119 | −0.119 | 6, 6, 6 |
| Ni 6 | 3.384 | 2.005 | −7.349 | 0.113 | −0.112 | 6, 6, 6 |
| Ni 7 | 7.301 | 4.310 | −0.808 | held |  | 6, 6, 6 |
| Ni 8 | 3.304 | 4.312 | −0.800 | held |  | 6, 6, 6 |
| Zn 9 | 11.134 | 6.567 | 5.410 | 0.102 | −0.102 | 4, 4, 4 |
| Zn 10 | 5.206 | 3.065 | 5.426 | 0.093 | −0.092 | 4, 4, 4 |
| Zn 11 | 2.224 | 1.309 | 7.637 | 0.054 | −0.050 | 4, 4, 4 |
| Zn 12 | 8.155 | 4.816 | 7.641 | 0.054 | −0.051 | 4, 4, 4 |
| I 13 | 3.342 | 4.301 | −8.932 | 0.134 | −0.132 | 3, 3, 3 |
| I 14 | 7.350 | 4.292 | −8.931 | 0.099 | −0.099 | 3, 3, 3 |
| I 15 | 5.389 | 0.871 | −8.870 | 0.138 | −0.137 | 3, 3, 3 |
| I 16 | 1.398 | 0.869 | −8.882 | 0.111 | −0.111 | 3, 3, 3 |
| I 17 | 5.375 | 3.132 | −5.822 | 0.114 | −0.113 | 3, 3, 3 |
| I 18 | 9.376 | 3.129 | −5.827 | 0.106 | −0.106 | 3, 3, 3 |
| I 19 | 11.282 | 6.716 | −5.777 | 0.113 | −0.112 | 3, 3, 3 |
| I 20 | 7.279 | 6.717 | −5.759 | 0.112 | −0.111 | 3, 3, 3 |
| I 21 | 7.341 | 2.018 | −2.393 | held |  | 3, 3, 3 |
| I 22 | 3.339 | 2.021 | −2.373 | held |  | 3, 3, 3 |
| I 23 | 5.294 | 5.441 | −2.341 | held |  | 3, 3, 3 |
| I 24 | 9.293 | 5.440 | −2.337 | held |  | 3, 3, 3 |
| I 25 | 5.317 | 3.184 | 0.725 | held |  | 3, 3, 3 |
| I 26 | 9.300 | 3.180 | 0.741 | held |  | 3, 3, 3 |
| I 27 | 11.271 | 6.607 | 0.761 | held |  | 3, 3, 3 |
| I 28 | 7.254 | 6.603 | 0.793 | held |  | 3, 3, 3 |
| I 29 | 5.455 | 0.852 | 4.054 | 0.089 | −0.089 | 2, 2, 2 |
| I 30 | 3.364 | 4.335 | 4.072 | 0.085 | −0.083 | 2, 2, 2 |
| I 31 | 1.510 | 0.874 | 5.181 | 0.056 | −0.056 | 2, 2, 2 |
| I 32 | 7.437 | 4.388 | 5.186 | 0.055 | −0.055 | 2, 2, 2 |
| I 33 | 10.395 | 6.143 | 7.854 | 0.109 | −0.109 | 2, 2, 2 |
| I 34 | 4.465 | 2.633 | 7.865 | 0.102 | −0.102 | 2, 2, 2 |
| I 35 | 8.426 | 2.610 | 9.039 | 0.021 | −0.013 | 2, 2, 2 |
| I 36 | 6.359 | 6.120 | 9.045 | 0.021 | −0.020 | 2, 2, 2 |

These are the cut slab's bonds that have an atom within 2 Å of the outermost ones, with the same pairs of atoms after relaxing.

| Bond | Count | Mean and range as cut (Å) | Relaxed (Å) |
| --- | --- | --- | --- |
| Fe–I | 12 | 2.826 (2.79 to 2.85) | 2.823 (2.80 to 2.86) |
| Ni–I | 12 | 2.771 (2.75 to 2.80) | 2.768 (2.75 to 2.80) |
| Zn–I | 10 | 2.607 (2.59 to 2.62) | 2.609 (2.59 to 2.63) |

The surface stress f is the face's pull on the crystal along it. VASP printed these stresses for the slab's lowest point and then for the crystal, where a negative one is tension. x and y are those of the coordinates above, in which the surface cell's edges are (8.002, 0.000) and (3.858, 7.012) Å.

```
  Direction    XX          YY          ZZ          XY          YZ          ZX
  in kB       1.13876     1.14714     3.70910     0.14795     0.06649     0.12198

  Direction    XX          YY          ZZ          XY          YZ          ZX
  in kB       1.56361     0.65593     2.86232     0.73032    -0.03765     0.01895
```

With the slab's cell of 1818.4 Å³, and the 1205.6 Å³ that its atoms fill in the crystal, f = −0.01 (σ_slab V_slab − σ_crystal V_crystal)/2A in N/m. So f_xx = −0.01 × (1.139 × 1818.4 − (1.564) × 1205.6)/(2 × 56.11) = −0.02 N/m, and likewise f_yy = −0.12 and f_xy = 0.05. Its principal values are −0.14 and 0.01 N/m. A positive value means that the face would shrink, and each is the mean of the slab's two sides.

At the starting geometry the slab's stress and the crystal's on the finer mesh were:

```
  Direction    XX          YY          ZZ          XY          YZ          ZX
  in kB       0.78735     0.71082     3.40039     0.71232     0.15608     0.23928

  Direction    XX          YY          ZZ          XY          YZ          ZX
  in kB       1.29895     0.78191     2.84208     0.11393     0.05348    -0.07090
```

There f_xx, f_yy and f_xy are −0.02, −0.12 and 0.05 N/m on the usual mesh, and 0.01, −0.03 and −0.10 on the finer. The largest change of a principal value is 0.09 N/m.

The error bar of this face's principal stresses, in N/m, is 0.088 for the mesh. It leaves out the thickness and the held atoms.

By Tersoff and Hamann's rule, an STM's current follows the density of the states between the Fermi level and the bias, at the tip. The tip is set to follow the density that those states have on average 2.5 Å above the outermost atom, or 8 times their largest near 5 Å if that is more. From VASP's partial densities the program returned:

| States | Window on the slab's zero (eV) | Levels in it | Density followed (e/Å³) | Lowest and highest tip (Å) | Corrugation (Å) |
| --- | --- | --- | --- | --- | --- |
| filled | −0.74 to −0.23 | 85 | 7.93e−06 | 1.44 and 2.89 | 1.45 |

The tip is kept between −2.0 and 5 Å. An image that rests on few levels depends on the k-mesh. A crystal with a gap would have to be doped, or be a thin film on a conductor, to be imaged.

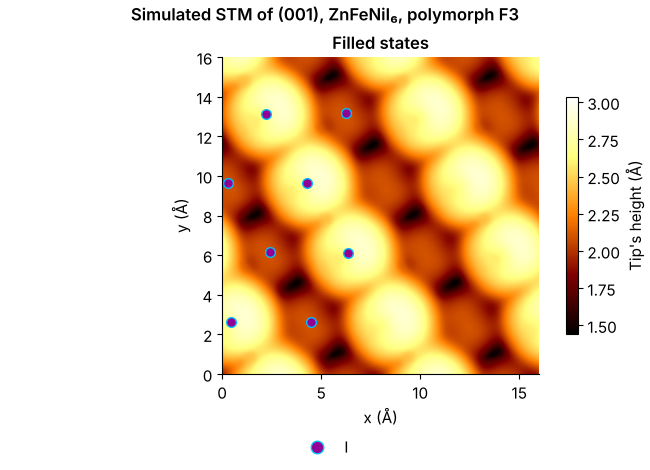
The (001) slab's upper side in a simulated constant-current STM, from its filled states within 0.5 eV of the gap. Heights are from the outermost atom, and the atoms within 1.2 Å of that are marked in the left half.

### What the slabs give

| Face | DFT (J/m²) | PET-OMat (J/m²) | Ratio | 2γ in DFT (meV/Å²) |
| --- | --- | --- | --- | --- |
| (001) | 0.082 | 0.093 | 0.88 | 10.2 |

The errors of (001) in J/m² are 0.004 for further relaxation, 0.033 for the thickness and 0.088 for the mesh, which combine as √(0.004² + 0.033² + 0.088²) = 0.094. The error bars cover further relaxation, the thickness and the mesh. They don't cover any difference between the slab's and the crystal's filling of the orbitals or the functional's own error.

The least work that parts the crystal along (001) is that of making two faces, 2γ = 0.164 J/m². A real crack takes more. Since that cut breaks no bond of the first shells, it is also the energy of peeling thick flakes apart there.

### Result

The one face calculated in r²SCAN+rVV10+U, (001), has 0.08 ± 0.09 J/m², with I outermost. Its cut breaks no bond of the crystal's first shells. Making two such faces takes 2γ = 0.16 J/m², or 10 meV/Å². PET-OMat gives 0.09 for it. The error bars cover further relaxation, the thickness and the mesh. They don't cover any difference between the slab's and the crystal's filling of the orbitals or the functional's own error. In PET-OMat the 13 faces run from 0.09 to 0.31 J/m².

By PET-OMat's energies the equilibrium crystal has the most area on (001) (56% of its area), (010) (15%) and (100) (13%), with a mean of 0.16 J/m².

### Limits

The faces are clean, in vacuum and at 0 K, and have the crystal's own composition. A rearrangement that one shake missed, a reconstruction in a larger cell, another termination or adsorbed molecules could lower them. (001) has one DFT point, at PET-OMat's geometry. The two sides of (001) differ, so its energy is their mean. F3-7, which stands for 23% of the weight at 300 K, has no slab in DFT. In PET-OMat an atom moves over 2 Å on (010), (1 1 −1), (100), (1 0 −1), (014), (101), (0 1 −1), (112) and (011), which may be a reaction. DFT didn't check that, and the ranking depends on it. PET-OMat's test of the thickness didn't settle on (001), so that part of its error bar is unsure.

Further known sources of error: forms, sites, paths or phases that the search missed.

## Band edges against the vacuum of ZnFeNiI₆, polymorph F3

### Set-up

The slabs are cut from F3-15, the ordering of polymorph F3 that stands for the most weight at 300 K, 76%. All the spins start parallel. No other order or filling of the orbitals was tried in the slabs. U is 2.2 eV on Fe and 2.3 eV on Ni, as calculated for this crystal. The crystal's cell and atoms were relaxed without U, and are kept. The slabs are those of the surface energies, with the same indices.

A crystal's levels have no zero of their own, so a slab ties them to the vacuum. A thin slab's own levels are moved by its faces and by confinement, so the crystal's edges are carried into it instead, by the potential at the cores of the atoms in its middle. The ionisation energy runs from the valence top to the vacuum, and the electron affinity from the conduction bottom. Both depend on the face, through its dipole.

### The crystal

In r²SCAN+rVV10+U on a 4×4×1 mesh, VASP printed the potential at each atom's core, and the levels at the k-points of the two edges:

```
 average (electrostatic) potential at core
       1 -93.0855       2 -93.0974       3 -93.0631       4 -93.0767       5 -90.9867
       6 -90.9672       7 -90.9755       8 -90.9712       9 -70.6934      10 -70.6938
      11 -70.6914      12 -70.6940      13 -97.2835      14 -97.2994      15 -97.2152
      16 -97.2990      17 -97.2855      18 -97.3155      19 -97.3129      20 -97.2140
      21 -97.2643      22 -97.2678      23 -97.2893      24 -97.2840      25 -97.3142
      26 -97.2744      27 -97.2112      28 -97.3249      29 -97.2843      30 -97.2959
      31 -97.2864      32 -97.2165      33 -97.2649      34 -97.2700      35 -97.2887
      36 -97.2682

 spin component 1
 k-point     1 :       0.0000    0.0000    0.0000
  band No.  band energies     occupation 
    186       2.6714      1.00000
    187       2.7130      1.00000
    188       2.7307      1.00000
    189       5.9009      0.00000
    190       5.9332      0.00000
    191       5.9416      0.00000

 spin component 2
 k-point     3 :       0.5000    0.0000    0.0000
  band No.  band energies     occupation 
    162       2.6319      1.00000
    163       2.6377      1.00000
    164       2.6465      1.00000
    165       4.5112      0.00000
    166       4.5207      0.00000
    167       4.5610      0.00000
```

The highest filled level is 2.731 eV and the lowest empty one 4.511, on the crystal's own zero. The gap on this mesh is 1.780 eV.

### The (001) face

The slab has 36 atoms in 1 repeat of the crystal, and as cut is 18.1 Å thick. No thicker one was run in DFT.

This is VASP's electrostatic energy of an electron, averaged over planes, on the slab's own zero. Each pair is a height above the slab's middle in Å and the energy in eV.

```
−15.70 5.859; −15.20 5.859; −14.70 5.859; −14.20 5.859; −13.70 5.859; −13.20 5.859; −12.70 5.858; −12.20 5.856; −11.70 5.846; −11.20 5.801; −10.70 5.591; −10.20 4.641; −9.70 −0.086; −9.20 −10.241; −8.70 −12.022; −8.20 −4.826; −7.70 −3.625; −7.20 −4.754; −6.70 −2.761; −6.20 −9.614; −5.70 −12.422; −5.20 −4.606; −4.70 3.643; −4.20 5.153; −3.70 4.715; −3.20 0.726; −2.70 −9.572; −2.20 −12.335; −1.70 −5.491; −1.20 −3.323; −0.70 −4.838; −0.20 −2.528; 0.30 −8.763; 0.80 −12.611; 1.30 −5.709; 1.80 3.317; 2.30 5.170; 2.80 5.099; 3.30 2.481; 3.80 −2.889; 4.30 −5.197; 4.80 −7.152; 5.30 −7.793; 5.80 −2.922; 6.30 2.834; 6.80 2.619; 7.30 −3.548; 7.80 −7.800; 8.30 −6.386; 8.80 −4.702; 9.30 −2.880; 9.80 2.377; 10.30 5.177; 10.80 5.727; 11.30 5.848; 11.80 5.873; 12.30 5.878; 12.80 5.878; 13.30 5.879; 13.80 5.878; 14.30 5.878; 14.80 5.878; 15.30 5.878; 15.80 5.878
```

The vacuum level, read 1.5 Å from the cell's edge, is 5.859 eV below the slab and 5.878 above it. It changes by 0.000 eV over the next 0.7 Å inward.

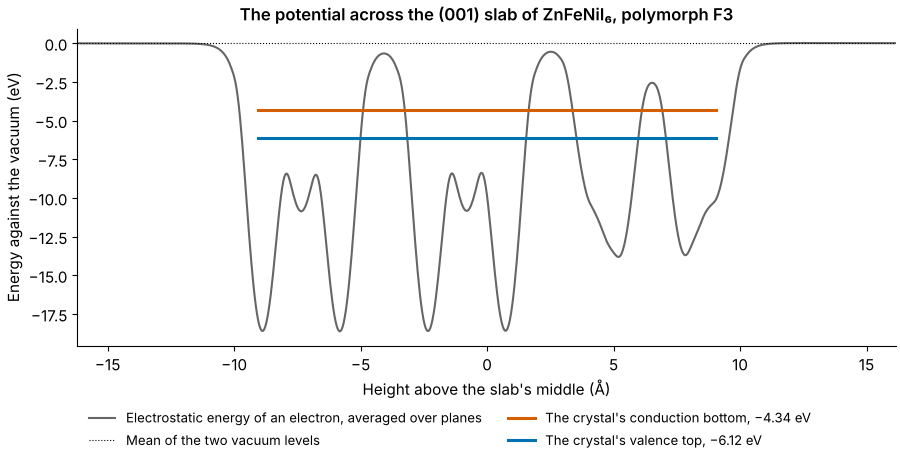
The potential across the (001) slab in r²SCAN+rVV10+U, with the crystal's band edges placed on it.

VASP printed the potential at each atom's core, and the levels at the k-points of the slab's highest filled one and its lowest empty one:

```
 average (electrostatic) potential at core
       1 -96.0722       2 -96.0643       3 -96.0449       4 -96.0644       5 -93.9600
       6 -93.9658       7 -93.9326       8 -93.9562       9 -73.6566      10 -73.6563
      11 -73.6636      12 -73.6599      13-100.2599      14-100.2881      15-100.2616
      16-100.2573      17-100.2825      18-100.2870      19-100.2861      20-100.3092
      21-100.2651      22-100.3081      23-100.2523      24-100.2646      25-100.2571
      26-100.2450      27-100.3047      28-100.2496      29-100.1826      30-100.1781
      31-100.2489      32-100.2460      33-100.1918      34-100.1984      35-100.1604
      36-100.1589

 spin component 1
 k-point     1 :       0.0000    0.0000    0.0000
  band No.  band energies     occupation 
    186      -0.2965      1.00000
    187      -0.2695      1.00000
    188      -0.2441      1.00000
    189       2.9503      0.00000
    190       3.0042      0.00000
    191       3.0338      0.00000

 spin component 2
 k-point     2 :       0.3333    0.0000    0.0000
  band No.  band energies     occupation 
    162      -0.4235      1.00000
    163      -0.3513      1.00000
    164      -0.3320      1.00000
    165       1.5811      0.00000
    166       1.6039      0.00000
    167       1.6259      0.00000
```

The potential at each atom's core, in eV, is compared with that at the same site of the crystal. The atoms marked as inner give the shift between the two zeros, and the others show how far the face's influence reaches.

| Atom | Height (Å) | In the slab | In the crystal | Shift | Inner |
| --- | --- | --- | --- | --- | --- |
| I 13 | −8.93 | −100.260 | −97.284 | −2.976 |  |
| I 14 | −8.93 | −100.288 | −97.316 | −2.973 |  |
| I 16 | −8.88 | −100.257 | −97.296 | −2.961 |  |
| I 15 | −8.87 | −100.262 | −97.285 | −2.976 |  |
| Fe 1 | −7.35 | −96.072 | −93.097 | −2.975 |  |
| Ni 5 | −7.35 | −93.960 | −90.987 | −2.973 |  |
| Ni 6 | −7.35 | −93.966 | −90.975 | −2.990 |  |
| Fe 2 | −7.34 | −96.064 | −93.077 | −2.988 |  |
| I 18 | −5.83 | −100.287 | −97.289 | −2.998 |  |
| I 17 | −5.82 | −100.282 | −97.299 | −2.983 |  |
| I 19 | −5.78 | −100.286 | −97.325 | −2.961 |  |
| I 20 | −5.76 | −100.309 | −97.289 | −3.020 |  |
| I 21 | −2.39 | −100.265 | −97.299 | −2.966 | yes |
| I 22 | −2.37 | −100.308 | −97.313 | −2.995 | yes |
| I 23 | −2.34 | −100.252 | −97.274 | −2.978 | yes |
| I 24 | −2.34 | −100.265 | −97.286 | −2.978 | yes |
| Fe 3 | −0.81 | −96.045 | −93.063 | −2.982 | yes |
| Ni 7 | −0.81 | −93.933 | −90.967 | −2.965 | yes |
| Fe 4 | −0.80 | −96.064 | −93.085 | −2.979 | yes |
| Ni 8 | −0.80 | −93.956 | −90.971 | −2.985 | yes |
| I 25 | 0.72 | −100.257 | −97.284 | −2.974 | yes |
| I 26 | 0.74 | −100.245 | −97.268 | −2.977 | yes |
| I 27 | 0.76 | −100.305 | −97.314 | −2.990 | yes |
| I 28 | 0.79 | −100.250 | −97.284 | −2.966 | yes |
| I 29 | 4.05 | −100.183 | −97.215 | −2.967 |  |
| I 30 | 4.07 | −100.178 | −97.211 | −2.967 |  |
| I 31 | 5.18 | −100.249 | −97.270 | −2.979 |  |
| I 32 | 5.19 | −100.246 | −97.268 | −2.978 |  |
| Zn 9 | 5.41 | −73.657 | −70.693 | −2.963 |  |
| Zn 10 | 5.43 | −73.656 | −70.691 | −2.965 |  |
| Zn 11 | 7.64 | −73.664 | −70.694 | −2.970 |  |
| Zn 12 | 7.64 | −73.660 | −70.694 | −2.966 |  |
| I 33 | 7.85 | −100.192 | −97.264 | −2.927 |  |
| I 34 | 7.86 | −100.198 | −97.265 | −2.934 |  |
| I 35 | 9.04 | −100.160 | −97.214 | −2.946 |  |
| I 36 | 9.04 | −100.159 | −97.216 | −2.942 |  |

The 12 inner atoms' mean shift is −2.978 eV, with a scatter of 0.009 about a slope that, if it went on, would drop 0.01 eV from the middle to a side.

So the crystal's valence top lies at 2.731 + (−2.978) = −0.247 eV on the slab's zero. The ionisation energy is 5.869 − (−0.247) = 6.115 eV, as the mean of 6.11 below and 6.12 above. The electron affinity is that less the gap, 6.115 − 1.780 = 4.335 eV.

To test the mesh, the slab's starting geometry is run on 3×3×1 and on 4×4×1. The cores' potentials and the planar averages, on each in turn:

```
 average (electrostatic) potential at core
       1 -96.0722       2 -96.0643       3 -96.0449       4 -96.0644       5 -93.9600
       6 -93.9658       7 -93.9326       8 -93.9562       9 -73.6566      10 -73.6563
      11 -73.6636      12 -73.6599      13-100.2599      14-100.2881      15-100.2616
      16-100.2573      17-100.2825      18-100.2870      19-100.2861      20-100.3092
      21-100.2651      22-100.3081      23-100.2523      24-100.2646      25-100.2571
      26-100.2450      27-100.3047      28-100.2496      29-100.1826      30-100.1781
      31-100.2489      32-100.2460      33-100.1918      34-100.1984      35-100.1604
      36-100.1589

−14.70 5.859; −13.20 5.859; −11.70 5.846; −10.20 4.641; −8.70 −12.022; −7.20 −4.754; −5.70 −12.422; −4.20 5.153; −2.70 −9.572; −1.20 −3.323; 0.30 −8.763; 1.80 3.317; 3.30 2.481; 4.80 −7.152; 6.30 2.834; 7.80 −7.800; 9.30 −2.880; 10.80 5.727; 12.30 5.878; 13.80 5.878; 15.30 5.878

 average (electrostatic) potential at core
       1 -96.2681       2 -96.0043       3 -96.0419       4 -96.0740       5 -93.9482
       6 -93.9162       7 -93.9651       8 -93.9319       9 -73.6615      10 -73.6605
      11 -73.6684      12 -73.6653      13-100.2150      14-100.3014      15-100.2552
      16-100.2975      17-100.3210      18-100.2800      19-100.2984      20-100.2628
      21-100.2926      22-100.2648      23-100.2504      24-100.2829      25-100.2763
      26-100.2439      27-100.2617      28-100.2775      29-100.1889      30-100.1841
      31-100.2580      32-100.2553      33-100.1969      34-100.2029      35-100.1709
      36-100.1686

−14.70 5.858; −13.20 5.858; −11.70 5.846; −10.20 4.642; −8.70 −12.013; −7.20 −4.752; −5.70 −12.416; −4.20 5.155; −2.70 −9.574; −1.20 −3.316; 0.30 −8.767; 1.80 3.315; 3.30 2.477; 4.80 −7.157; 6.30 2.828; 7.80 −7.805; 9.30 −2.886; 10.80 5.723; 12.30 5.875; 13.80 5.877; 15.30 5.877
```

The vacuum level less the inner cores' mean is 5.869 − (−98.512) = 104.381 eV on the first, and 5.867 − (−98.514) = 104.381 on the second.

For both energies the error in eV is 0.009 for the inner cores' scatter, 0.008 for the field inside and 0.000 for the mesh, which combine as √(0.009² + 0.008² + 0.000²) = 0.012. The slab's highest filled level lies 0.00 eV above the crystal's valence top. Within the atoms' spheres it is 79% I p, 15% Fe d and 6% Ni d, with 24% on the 39% of the atoms that lie within 2.5 Å of the outermost. The slab's lowest empty level lies 0.05 eV above the crystal's conduction bottom. Within the atoms' spheres it is 80% Ni d, 9% Fe d and 8% I p, with 62% on the 39% of the atoms that lie within 2.5 Å of the outermost.

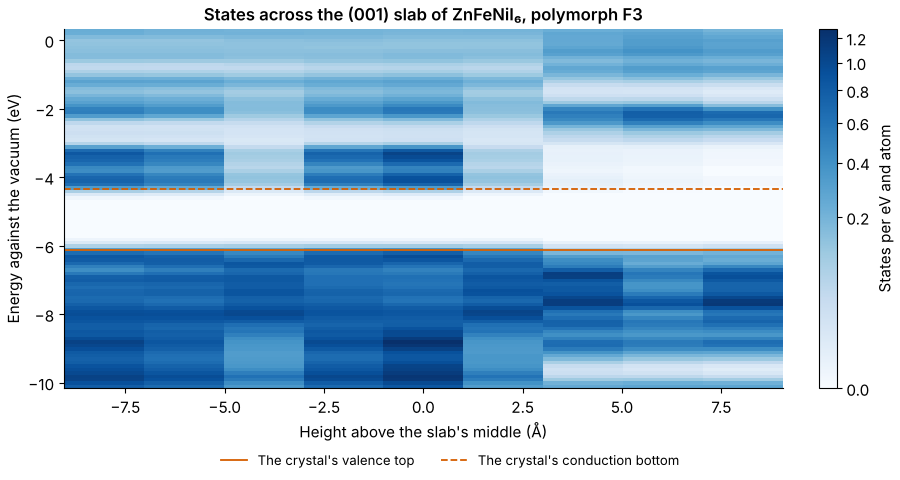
The density of states in slices across the (001) slab in r²SCAN+rVV10+U, counting only what lies within the atoms' spheres, with each atom shared between its two nearest slices. It comes from a 3×3×1 mesh with each level broadened by a Gaussian of 0.1 eV, so edges are blurred and a wide band can show false dips. The colour scale is stretched at its low end, so that faint states show.

These are the states per eV and atom near the edges, by slices of height in Å. Energies are in eV from the crystal's valence top.

| Energy | −9.0 to −7.0 | −7.0 to −5.0 | −5.0 to −3.0 | −3.0 to −1.0 | −1.0 to 1.0 | 1.0 to 3.0 | 3.0 to 5.0 | 5.0 to 7.0 | 7.0 to 9.0 |
| --- | --- | --- | --- | --- | --- | --- | --- | --- | --- |
| −2.40 | 0.854 | 0.784 | 0.590 | 0.856 | 0.993 | 0.601 | 0.470 | 0.397 | 0.423 |
| −2.20 | 0.790 | 0.730 | 0.641 | 0.735 | 0.781 | 0.625 | 0.739 | 0.551 | 0.625 |
| −2.00 | 0.904 | 0.900 | 0.918 | 0.818 | 0.804 | 0.928 | 0.647 | 0.468 | 0.679 |
| −1.80 | 0.933 | 0.920 | 1.000 | 0.896 | 0.866 | 1.049 | 0.625 | 0.416 | 0.624 |
| −1.60 | 0.764 | 0.688 | 0.817 | 0.785 | 0.696 | 0.806 | 1.116 | 0.927 | 1.181 |
| −1.40 | 0.668 | 0.651 | 0.763 | 0.684 | 0.611 | 0.743 | 1.021 | 0.714 | 1.003 |
| −1.20 | 0.710 | 0.746 | 0.875 | 0.738 | 0.690 | 0.918 | 0.829 | 0.416 | 0.740 |
| −1.00 | 0.700 | 0.723 | 0.804 | 0.636 | 0.587 | 0.808 | 0.781 | 0.372 | 0.727 |
| −0.80 | 0.763 | 0.803 | 0.830 | 0.635 | 0.631 | 0.868 | 1.101 | 0.550 | 0.933 |
| −0.60 | 0.418 | 0.523 | 0.670 | 0.564 | 0.500 | 0.696 | 0.798 | 0.482 | 0.686 |
| −0.40 | 0.683 | 0.780 | 0.864 | 0.814 | 0.720 | 0.798 | 0.455 | 0.240 | 0.273 |
| −0.20 | 0.846 | 0.767 | 0.558 | 0.825 | 0.951 | 0.581 | 0.324 | 0.290 | 0.259 |
| 0.00 | 0.308 | 0.297 | 0.272 | 0.350 | 0.380 | 0.273 | 0.075 | 0.071 | 0.098 |
| 0.20 | 0.010 | 0.011 | 0.014 | 0.013 | 0.012 | 0.013 | 0.002 | 0.002 | 0.003 |
| 0.40 | 0.000 | 0.000 | 0.000 | 0.000 | 0.000 | 0.000 | 0.000 | 0.000 | 0.000 |
| 0.60 | 0.000 | 0.000 | 0.000 | 0.000 | 0.000 | 0.000 | 0.000 | 0.000 | 0.000 |
| 0.80 | 0.000 | 0.000 | 0.000 | 0.000 | 0.000 | 0.000 | 0.000 | 0.000 | 0.000 |
| 1.00 | 0.000 | 0.000 | 0.000 | 0.000 | 0.000 | 0.000 | 0.000 | 0.000 | 0.000 |
| 1.20 | 0.000 | 0.000 | 0.000 | 0.000 | 0.000 | 0.000 | 0.000 | 0.000 | 0.000 |
| 1.40 | 0.000 | 0.000 | 0.000 | 0.000 | 0.000 | 0.000 | 0.000 | 0.000 | 0.000 |
| 1.60 | 0.010 | 0.008 | 0.001 | 0.005 | 0.008 | 0.001 | 0.000 | 0.000 | 0.000 |
| 1.80 | 0.335 | 0.251 | 0.045 | 0.235 | 0.332 | 0.042 | 0.001 | 0.000 | 0.000 |
| 2.00 | 0.742 | 0.563 | 0.128 | 0.658 | 0.922 | 0.129 | 0.004 | 0.001 | 0.000 |
| 2.20 | 0.601 | 0.463 | 0.128 | 0.538 | 0.741 | 0.130 | 0.002 | 0.000 | 0.000 |
| 2.40 | 0.451 | 0.338 | 0.058 | 0.342 | 0.485 | 0.056 | 0.001 | 0.000 | 0.000 |
| 2.60 | 0.710 | 0.530 | 0.086 | 0.611 | 0.872 | 0.084 | 0.002 | 0.001 | 0.000 |
| 2.80 | 0.845 | 0.631 | 0.103 | 0.737 | 1.051 | 0.098 | 0.003 | 0.002 | 0.000 |
| 3.00 | 0.293 | 0.221 | 0.042 | 0.262 | 0.371 | 0.039 | 0.003 | 0.003 | 0.002 |
| 3.20 | 0.018 | 0.016 | 0.011 | 0.021 | 0.026 | 0.013 | 0.038 | 0.049 | 0.036 |
| 3.40 | 0.028 | 0.026 | 0.017 | 0.021 | 0.024 | 0.016 | 0.077 | 0.113 | 0.097 |
| 3.60 | 0.022 | 0.021 | 0.021 | 0.036 | 0.043 | 0.028 | 0.199 | 0.299 | 0.273 |
| 3.80 | 0.136 | 0.116 | 0.067 | 0.135 | 0.172 | 0.078 | 0.451 | 0.671 | 0.570 |
| 4.00 | 0.521 | 0.421 | 0.149 | 0.423 | 0.564 | 0.147 | 0.562 | 0.777 | 0.672 |
| 4.20 | 0.380 | 0.323 | 0.161 | 0.348 | 0.445 | 0.158 | 0.264 | 0.307 | 0.157 |

### The alignment

| Face | Ionisation energy, r²SCAN+rVV10+U (eV) | Electron affinity (eV) |
| --- | --- | --- |
| (001) | 6.12 | 4.34 |

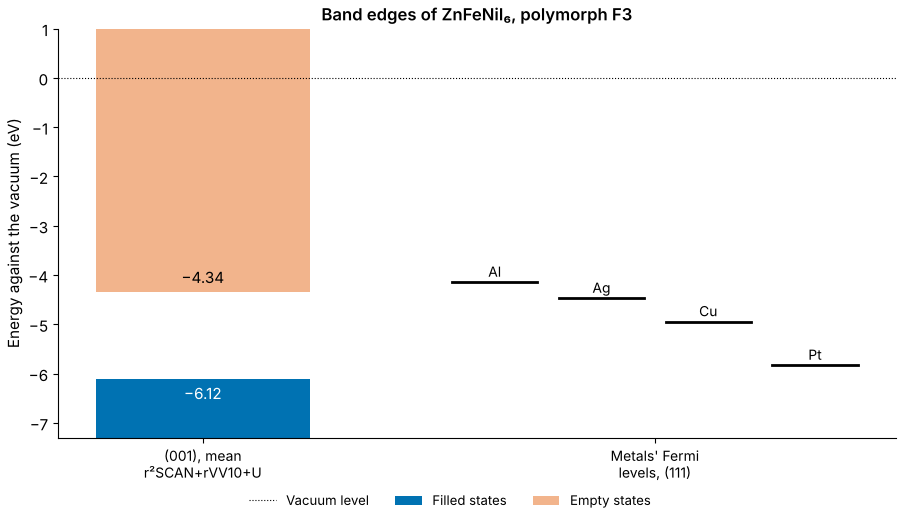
The band edges against the vacuum, face by face, beside the Fermi levels of metals as calculated in r²SCAN+rVV10. A mean is that of a slab's two unlike sides.

In r²SCAN+rVV10+U the (001) slab has no state as much as 0.15 eV inside the crystal's gap, on its k-mesh.

By the Schottky–Mott rule a metal of work function Φ has a barrier of Φ less the affinity for electrons, and of the ionisation energy less Φ for holes. A negative barrier means that carriers spill in. Real interfaces have states of their own, which draw the barriers toward a common value. The metals' work functions come from (111) slabs, calculated in r²SCAN+rVV10 by the same method. For each, the Fermi level and the planar average were:

```
Al, 9 layers, 20×20×1 mesh

 E-fermi :   4.0038     XC(G=0):  -7.6679     alpha+bet : -9.9940

−14.64 8.146; −13.14 8.146; −11.64 8.032; −10.14 3.371; −8.64 −3.695; −7.14 −11.490; −5.64 3.044; −4.14 −6.661; −2.64 −9.401; −1.14 3.188; 0.36 −9.142; 1.86 −6.858; 3.36 3.047; 4.86 −11.383; 6.36 −4.547; 7.86 2.814; 9.36 −13.411; 10.86 7.278; 12.36 8.130; 13.86 8.147; 15.36 8.145
```

So Al has 8.146 − (4.004) = 4.14 eV.

```
Ag, 9 layers, 20×20×1 mesh

 E-fermi :   3.0705     XC(G=0):  -8.9833     alpha+bet : -6.3007

−15.12 7.538; −13.62 7.537; −12.12 7.489; −10.62 5.384; −9.12 −10.134; −7.62 −4.396; −6.12 2.654; −4.62 −13.264; −3.12 0.235; −1.62 −0.237; −0.12 −13.071; 1.38 2.918; 2.88 −5.026; 4.38 −9.917; 5.88 3.656; 7.38 −9.875; 8.88 −4.741; 10.38 3.585; 11.88 7.450; 13.38 7.536; 14.88 7.538
```

So Ag has 7.538 − (3.070) = 4.47 eV.

```
Cu, 10 layers, 22×22×1 mesh

 E-fermi :   1.7365     XC(G=0):  -9.4817     alpha+bet : -7.3724

−14.81 6.679; −13.31 6.674; −11.81 6.627; −10.31 4.255; −8.81 −5.879; −7.31 −8.695; −5.81 −1.137; −4.31 0.255; −2.81 −7.567; −1.31 −7.301; 0.19 0.661; 1.69 −1.623; 3.19 −9.003; 4.69 −5.147; 6.19 1.355; 7.69 −3.765; 9.19 −9.046; 10.69 5.743; 12.19 6.656; 13.69 6.675; 15.19 6.680
```

So Cu has 6.679 − (1.736) = 4.94 eV.

```
Pt, 9 layers, 20×20×1 mesh

 E-fermi :   4.3449     XC(G=0): -10.1580     alpha+bet : -9.2344

−14.69 10.172; −13.19 10.170; −11.69 10.127; −10.19 6.765; −8.69 −10.223; −7.19 −10.721; −5.69 3.965; −4.19 −12.144; −2.69 −10.215; −1.19 3.995; 0.31 −12.902; 1.81 −9.117; 3.31 3.831; 4.81 −13.684; 6.31 −8.427; 7.81 4.113; 9.31 −14.334; 10.81 9.616; 12.31 10.164; 13.81 10.171; 15.31 10.172
```

So Pt has 10.172 − (4.345) = 5.83 eV.

The barriers are those on (001), as the mean of its two sides, in r²SCAN+rVV10+U, whose ionisation energy is 6.12 eV and affinity 4.34 eV.

| Metal | Φ on (111) (eV) | Barrier for electrons (eV) | Barrier for holes (eV) |
| --- | --- | --- | --- |
| Al | 4.14 | −0.19 | 1.97 |
| Ag | 4.47 | 0.13 | 1.65 |
| Cu | 4.94 | 0.61 | 1.17 |
| Pt | 5.83 | 1.49 | 0.29 |

### Wall times

VASP, r²SCAN+rVV10+U: the crystal of 36 atoms on a 4×4×1 mesh took 96 minutes on a machine with 60 CPU cores.

### Result

On (001), the lowest of the faces that give band edges in DFT, the ionisation energy is 6.12 ± 0.01 eV and the electron affinity 4.34 ± 0.01 eV in r²SCAN+rVV10+U, with a gap of 1.78 eV. These are the means of its two unlike sides. The error in eV is 0.009 for the inner cores' scatter, 0.008 for the field inside and 0.000 for the mesh, which combine as √(0.009² + 0.008² + 0.000²) = 0.012, and leaves out the functional's own.

By the Schottky–Mott rule, which ignores the interface's own states, the barrier for electrons from Al is none, and that for holes from Pt is 0.29 eV. Water's redox levels weren't simulated, so nothing is claimed about splitting it.

### Limits

The faces are clean and in vacuum. Water, adsorbates or another termination add dipoles, which would move these levels. Spin–orbit coupling is left out, and would move an edge that lies on a heavy element. An edge that lies in a shell with a U moves with that U, whose own error isn't in the bar, and multiplets are left out. (001) is at PET-OMat's geometry, whose error in the dipole isn't in the error bar. There is no hybrid correction, since its run on the slab didn't finish. No other ordering gave band edges, so these are for F3-15 alone.

## Adsorption of small molecules on ZnFeNiI₆, polymorph F3

### Set-up

The slabs are cut from F3-15, the ordering of polymorph F3 that stands for the most weight at 300 K, 76%. Its indices are those of the surface energies.

The adsorption energy is E = E_both − E_slab − E_molecule, which is negative where the molecule binds. It bears on how the crystal takes to air, and on its use as a sensor or a catalyst.

The face is (001), on its best cut. It is the upper side of the (001) slab, whose other side differs and isn't searched. It is in a slab of 36 atoms whose surface cell is 8.00 by 8.00 Å at 61.2°, with one molecule in it. The sites are searched in PET-MAD, an open machine-learned potential trained on r²SCAN, with the D3 dispersion correction added. In each try the molecule is turned at random, lowered at a random place until it touches, and relaxed together with 10 of the slab's atoms. Those over 4 Å under the top are held. So are the magnetic atoms and their nearest neighbours, out to 1.15 times each one's shortest distance, where PET-OMat had relaxed them, since PET-MAD has no spin. Any binding to them is therefore unsure, in either direction. Water is also started split, as OH and H. A molecule counts as split if its own bonds have changed. After each try the molecule is taken away and the face relaxed again. If that lies over 0.05 eV under the clean face, the molecule has also set off a change of the face, and E_slab is the changed face's energy. A try doesn't count if it gains over 6 eV, if it only swaps an H with the slab, or if the molecule or a piece of it ends over 4.5 Å from the slab.

### The search

PET-MAD returned −115.2250 eV for the clean slab, and the following for the molecules alone.

| Molecule | Energy (eV) | Bonds (Å) |
| --- | --- | --- |
| H₂O | −15.3019 | O–H 0.96, O–H 0.96 |
| CO₂ | −24.7570 | C–O 1.16, C–O 1.16 |
| CO | −16.0395 | O–C 1.13 |
| NH₃ | −20.7768 | N–H 1.01, N–H 1.01, N–H 1.01 |

#### H₂O

The contacts are the shortest distance from each of the molecule's elements to the slab, and name the molecule's atom first. The height is its mean above the face's outermost atom.

| Started | Ended | Energy (eV) | E_slab (eV) | Adsorption energy (eV) | Its bonds (Å) | Closest contacts (Å) | Height (Å) | Face's largest move (Å) | Counts |
| --- | --- | --- | --- | --- | --- | --- | --- | --- | --- |
| split | whole | −130.7059 | −115.2250 | −0.179 | O–H 0.96, O–H 0.96 | H–I 3.00, O–I 3.73 | 1.72 | 0.05 | yes |
| split | whole | −130.6928 | −115.2250 | −0.166 | O–H 0.96, O–H 0.96 | H–I 3.05, O–I 3.66 | 1.82 | 0.04 | yes |
| whole | whole | −130.6908 | −115.2250 | −0.164 | O–H 0.96, O–H 0.96 | H–I 3.05, O–I 3.67 | 1.79 | 0.07 | yes |
| whole | whole | −130.6905 | −115.2250 | −0.164 | O–H 0.96, O–H 0.96 | H–I 3.07, O–I 3.57 | 1.83 | 0.05 | yes |
| whole | whole | −130.6873 | −115.2250 | −0.160 | O–H 0.96, O–H 0.96 | H–I 2.94, O–I 3.65 | 1.89 | 0.08 | yes |
| split | whole | −130.6849 | −115.2250 | −0.158 | O–H 0.96, O–H 0.96 | H–I 3.01, O–I 3.40 | 2.08 | 0.06 | yes |
| split | whole | −130.6829 | −115.2250 | −0.156 | O–H 0.96, O–H 0.96 | H–I 3.14, O–I 3.39 | 1.82 | 0.05 | yes |
| whole | whole | −130.6807 | −115.2250 | −0.154 | O–H 0.96, O–H 0.96 | H–I 2.99, O–I 3.40 | 2.05 | 0.07 | yes |
| split | whole | −130.6795 | −115.2250 | −0.153 | O–H 0.96, O–H 0.96 | H–I 2.92, O–I 3.46 | 2.09 | 0.07 | yes |
| split | whole | −130.6791 | −115.2250 | −0.152 | O–H 0.96, O–H 0.96 | H–I 3.15, O–I 3.42 | 2.17 | 0.06 | yes |
| whole | whole | −130.6782 | −115.2250 | −0.151 | O–H 0.96, O–H 0.96 | H–I 3.33, O–I 3.43 | 2.05 | 0.08 | yes |
| whole | whole | −130.6747 | −115.2250 | −0.148 | O–H 0.96, O–H 0.96 | H–I 3.31, O–I 3.48 | 2.11 | 0.08 | yes |
| whole | whole | −130.6702 | −115.2250 | −0.143 | O–H 0.96, O–H 0.96 | H–I 2.86, O–I 3.46 | 2.25 | 0.06 | yes |
| split | whole | −130.6690 | −115.2250 | −0.142 | O–H 0.96, O–H 0.96 | H–I 3.23, O–I 3.50 | 1.93 | 0.07 | yes |
| split | whole | −130.6618 | −115.2250 | −0.135 | O–H 0.96, O–H 0.96 | H–I 3.05, O–I 3.73 | 2.35 | 0.13 | yes |
| whole | whole | −130.6484 | −115.2250 | −0.122 | O–H 0.96, O–H 0.96 | O–I 3.36, H–I 3.42 | 2.17 | 0.07 | yes |
| whole | whole | −130.6230 | −115.2250 | −0.096 | O–H 0.96, O–H 0.96 | H–I 3.30, O–I 3.75 | 2.93 | 0.08 | yes |
| whole | whole | −130.6092 | −115.2250 | −0.082 | O–H 0.96, O–H 0.96 | H–I 3.22, O–I 3.87 | 3.21 | 0.07 | yes |
| whole | whole | −130.6054 | −115.2250 | −0.079 | O–H 0.96, O–H 0.96 | H–I 2.91, O–I 3.86 | 3.04 | 0.14 | yes |
| whole | whole | −130.5992 | −115.2250 | −0.072 | O–H 0.96, O–H 0.96 | H–I 3.27, O–I 3.69 | 3.09 | 0.12 | yes |
| whole | whole | −130.5969 | −115.2250 | −0.070 | O–H 0.96, O–H 0.96 | H–I 3.35, O–I 3.64 | 3.01 | 0.15 | yes |
| whole | whole | −130.5959 | −115.2250 | −0.069 | O–H 0.96, O–H 0.96 | H–I 2.88, O–I 3.83 | 3.39 | 0.15 | yes |
| split | split | −128.5287 | −115.2250 | 1.998 | O–H 0.96 | H–I 1.66, O–Zn 1.81 | 0.77 | 2.38 | yes |
| split | split | −127.7577 | −115.2250 | 2.769 | O–H 0.97 | H–Zn 1.63, O–I 2.10 | 0.64 | 0.86 | yes |
| split | split | −127.7321 | −115.2250 | 2.795 | O–H 0.96 | H–Zn 1.65, O–I 2.10 | 0.79 | 0.55 | yes |
| split | split | −127.7313 | −115.2250 | 2.796 | O–H 0.96 | H–Zn 1.65, O–I 2.11 | 0.79 | 0.67 | yes |
| split | split | −127.4604 | −115.2250 | 3.066 | O–H 0.97 | H–Zn 1.62, O–I 2.02 | −0.16 | 1.22 | yes |
| split | split | −126.6751 | −115.2250 | 3.852 | O–H 0.97 | H–I 1.70, O–I 2.73 | 0.77 | 0.34 | yes |

#### CO₂

| Started | Ended | Energy (eV) | E_slab (eV) | Adsorption energy (eV) | Its bonds (Å) | Closest contacts (Å) | Height (Å) | Face's largest move (Å) | Counts |
| --- | --- | --- | --- | --- | --- | --- | --- | --- | --- |
| whole | whole | −140.3250 | −115.2250 | −0.343 | C–O 1.16, C–O 1.16 | C–I 3.79, O–I 3.83 | 2.41 | 0.06 | yes |
| whole | whole | −140.3226 | −115.2250 | −0.341 | C–O 1.16, C–O 1.16 | O–I 3.68, C–I 3.81 | 2.46 | 0.07 | yes |
| whole | whole | −140.3192 | −115.2250 | −0.337 | C–O 1.16, C–O 1.16 | C–I 3.84, O–I 3.88 | 2.51 | 0.04 | yes |
| whole | whole | −140.3103 | −115.2250 | −0.328 | C–O 1.16, C–O 1.16 | C–I 3.78, O–I 3.78 | 2.68 | 0.09 | yes |
| whole | whole | −140.2905 | −115.2250 | −0.309 | C–O 1.16, C–O 1.16 | O–I 3.72, C–I 4.04 | 2.74 | 0.11 | yes |
| whole | whole | −140.2894 | −115.2250 | −0.307 | C–O 1.16, C–O 1.16 | O–I 3.67, C–I 3.86 | 2.60 | 0.05 | yes |
| whole | whole | −140.2867 | −115.2250 | −0.305 | C–O 1.16, C–O 1.16 | O–I 3.74, C–I 3.86 | 3.60 | 0.04 | yes |
| whole | whole | −140.2865 | −115.2250 | −0.305 | C–O 1.16, C–O 1.16 | O–I 3.96, C–I 4.17 | 3.95 | 0.07 | yes |
| whole | whole | −140.2856 | −115.2250 | −0.304 | C–O 1.16, C–O 1.16 | C–I 3.79, O–I 3.87 | 3.25 | 0.05 | yes |
| whole | whole | −140.2789 | −115.2250 | −0.297 | C–O 1.16, C–O 1.16 | O–I 3.76, C–I 3.80 | 3.06 | 0.08 | yes |
| whole | whole | −140.2783 | −115.2250 | −0.296 | C–O 1.16, C–O 1.16 | C–I 3.59, O–I 3.75 | 3.05 | 0.11 | yes |
| whole | whole | −140.2757 | −115.2250 | −0.294 | C–O 1.16, C–O 1.16 | O–I 3.73, C–I 3.98 | 3.63 | 0.11 | yes |
| whole | whole | −140.2742 | −115.2250 | −0.292 | C–O 1.16, C–O 1.16 | O–I 3.83, C–I 4.11 | 3.93 | 0.07 | yes |
| whole | whole | −140.2697 | −115.2250 | −0.288 | C–O 1.16, C–O 1.16 | O–I 3.68, C–I 3.89 | 3.68 | 0.09 | yes |

#### CO

| Started | Ended | Energy (eV) | E_slab (eV) | Adsorption energy (eV) | Its bonds (Å) | Closest contacts (Å) | Height (Å) | Face's largest move (Å) | Counts |
| --- | --- | --- | --- | --- | --- | --- | --- | --- | --- |
| whole | whole | −131.4019 | −115.2250 | −0.137 | O–C 1.13 | C–I 3.86, O–I 4.00 | 2.39 | 0.08 | yes |
| whole | whole | −131.3911 | −115.2250 | −0.127 | O–C 1.13 | O–I 3.76, C–I 3.79 | 2.58 | 0.07 | yes |
| whole | whole | −131.3854 | −115.2250 | −0.121 | O–C 1.13 | O–I 3.84, C–I 3.93 | 2.56 | 0.11 | yes |
| whole | whole | −131.3818 | −115.2250 | −0.117 | O–C 1.13 | O–I 3.85, C–I 3.87 | 2.56 | 0.07 | yes |
| whole | whole | −131.3799 | −115.2250 | −0.115 | O–C 1.13 | C–I 3.74, O–I 3.92 | 2.53 | 0.07 | yes |
| whole | whole | −131.3784 | −115.2250 | −0.114 | O–C 1.13 | O–I 3.81, C–I 3.93 | 2.59 | 0.05 | yes |
| whole | whole | −131.3782 | −115.2250 | −0.114 | O–C 1.13 | C–I 3.94, O–I 4.19 | 3.87 | 0.09 | yes |
| whole | whole | −131.3736 | −115.2250 | −0.109 | O–C 1.13 | C–I 3.79, O–I 3.90 | 2.85 | 0.06 | yes |
| whole | whole | −131.3657 | −115.2250 | −0.101 | O–C 1.13 | C–I 3.90, O–I 3.98 | 3.11 | 0.04 | yes |
| whole | whole | −131.3615 | −115.2250 | −0.097 | O–C 1.13 | O–I 3.95, C–I 4.05 | 3.54 | 0.11 | yes |
| whole | whole | −131.3603 | −115.2250 | −0.096 | O–C 1.13 | C–I 3.98, O–I 4.15 | 3.63 | 0.08 | yes |
| whole | whole | −131.3599 | −115.2250 | −0.095 | O–C 1.13 | C–I 3.96, O–I 3.99 | 3.74 | 0.06 | yes |
| whole | whole | −131.3598 | −115.2250 | −0.095 | O–C 1.13 | C–I 4.18, O–I 4.26 | 3.95 | 0.09 | yes |
| whole | whole | −131.3531 | −115.2250 | −0.089 | O–C 1.13 | C–I 3.69, O–I 3.92 | 3.09 | 0.10 | yes |

#### NH₃

| Started | Ended | Energy (eV) | E_slab (eV) | Adsorption energy (eV) | Its bonds (Å) | Closest contacts (Å) | Height (Å) | Face's largest move (Å) | Counts |
| --- | --- | --- | --- | --- | --- | --- | --- | --- | --- |
| whole | whole | −136.1779 | −115.2250 | −0.176 | N–H 1.01, N–H 1.01, N–H 1.01 | N–I 3.34, H–I 3.46 | 2.20 | 0.11 | yes |
| whole | whole | −136.1678 | −115.2250 | −0.166 | N–H 1.01, N–H 1.01, N–H 1.01 | H–I 3.46, N–I 3.59 | 2.37 | 0.06 | yes |
| whole | whole | −136.1648 | −115.2250 | −0.163 | N–H 1.01, N–H 1.01, N–H 1.01 | H–I 3.37, N–I 3.55 | 2.17 | 0.15 | yes |
| whole | whole | −136.1621 | −115.2250 | −0.160 | N–H 1.01, N–H 1.01, N–H 1.01 | H–I 3.47, N–I 3.57 | 2.45 | 0.06 | yes |
| whole | whole | −136.1498 | −115.2250 | −0.148 | N–H 1.01, N–H 1.01, N–H 1.01 | H–I 3.13, N–I 3.91 | 2.34 | 0.14 | yes |
| whole | whole | −136.1222 | −115.2250 | −0.120 | N–H 1.01, N–H 1.01, N–H 1.01 | H–I 3.03, N–I 3.89 | 2.52 | 0.07 | yes |
| whole | whole | −136.1156 | −115.2250 | −0.114 | N–H 1.01, N–H 1.01, N–H 1.01 | H–I 3.30, N–I 3.83 | 2.29 | 0.05 | yes |
| whole | whole | −136.1002 | −115.2250 | −0.098 | N–H 1.01, N–H 1.01, N–H 1.01 | H–I 3.21, N–I 4.12 | 3.29 | 0.12 | yes |
| whole | whole | −136.0988 | −115.2250 | −0.097 | N–H 1.01, N–H 1.01, N–H 1.01 | H–I 3.37, N–I 3.99 | 3.43 | 0.08 | yes |
| whole | whole | −136.0927 | −115.2250 | −0.091 | N–H 1.01, N–H 1.01, N–H 1.01 | H–I 3.23, N–I 3.71 | 3.54 | 0.12 | yes |
| whole | whole | −136.0890 | −115.2250 | −0.087 | N–H 1.01, N–H 1.01, N–H 1.01 | H–I 3.42, N–I 3.73 | 3.33 | 0.09 | yes |
| whole | whole | −136.0827 | −115.2250 | −0.081 | N–H 1.01, N–H 1.01, N–H 1.01 | H–I 3.44, N–I 3.75 | 3.24 | 0.05 | yes |
| whole | whole | −136.0742 | −115.2250 | −0.072 | N–H 1.01, N–H 1.01, N–H 1.01 | H–I 3.17, N–I 3.95 | 3.65 | 0.18 | yes |
| whole | whole | −136.0669 | −115.2250 | −0.065 | N–H 1.01, N–H 1.01, N–H 1.01 | H–I 3.53, N–I 4.29 | 3.77 | 0.05 | yes |

For the most strongly bound try, CO₂, E = −140.3250 − (−115.2250) − (−24.7570) = −0.343 eV. The whole search took 2 minutes on a machine with 60 CPU cores.

### The check in DFT

These lowest tries are run as they are in r²SCAN+rVV10+U, with a dipole correction, a 600 eV cutoff and a 2×2×1 mesh. Forces remain, since DFT relaxes nothing here and the held atoms never moved. All the spins start parallel. No other order or filling of the orbitals was tried in the slabs. U is 2.2 eV on Fe and 2.3 eV on Ni, as calculated for this crystal. The crystal's cell and atoms were relaxed without U, and are kept. For the clean slab VASP printed:

```
       N       E                     dE             d eps       ncg     rms          rms(c)
DAV:   1    -0.736449611988E+03   -0.73645E+03   -0.18546E+01  6825   0.657E+01    0.177E+01
DAV:   2    -0.735078240591E+03    0.13714E+01   -0.67739E+00  5625   0.737E+01    0.199E+01
DAV:   3    -0.734193999198E+03    0.88424E+00   -0.24559E+00  6510   0.313E+01    0.524E+00
DAV:   4    -0.734546928218E+03   -0.35293E+00   -0.12210E+00  6705   0.724E+00    0.589E+00
DAV:   5    -0.734612299262E+03   -0.65371E-01   -0.11056E-01  7200   0.309E+00    0.590E+00
DAV:   6    -0.734572378292E+03    0.39921E-01   -0.89650E-02  7155   0.125E+00    0.566E+00
DAV:   7    -0.734570000276E+03    0.23780E-02   -0.70965E-03  6735   0.597E-01    0.580E+00
DAV:   8    -0.734836656371E+03   -0.26666E+00   -0.95342E-01  6735   0.556E+00    0.566E+00
DAV:   9    -0.734673042022E+03    0.16361E+00   -0.31771E-01  6615   0.758E+00    0.442E+00
DAV:  10    -0.734889069039E+03   -0.21603E+00   -0.29665E+00  6945   0.120E+01    0.379E+00
DAV:  11    -0.734777649921E+03    0.11142E+00   -0.70424E-01  7170   0.704E+00    0.179E+00
DAV:  12    -0.734825609677E+03   -0.47960E-01   -0.15587E-01  7140   0.305E+00    0.182E+00
DAV:  13    -0.734805930341E+03    0.19679E-01   -0.30047E-01  6690   0.348E+00    0.161E+00
DAV:  14    -0.734836591165E+03   -0.30661E-01   -0.58887E-01  6750   0.252E+00    0.196E+00
DAV:  15    -0.734808717135E+03    0.27874E-01   -0.28716E-01  6810   0.222E+00    0.876E-01
DAV:  16    -0.734820382092E+03   -0.11665E-01   -0.40464E-02  6810   0.150E+00    0.780E-01
DAV:  17    -0.734821185896E+03   -0.80380E-03   -0.17729E-02  6900   0.108E+00    0.521E-01
DAV:  18    -0.734824443017E+03   -0.32571E-02   -0.11525E-02  6780   0.866E-01    0.516E-01
DAV:  19    -0.734827136343E+03   -0.26933E-02   -0.55497E-03  6630   0.942E-01    0.538E-01
DAV:  20    -0.734829383877E+03   -0.22475E-02   -0.16548E-02  6750   0.997E-01    0.474E-01
DAV:  21    -0.734831518431E+03   -0.21346E-02   -0.69367E-03  6720   0.814E-01    0.312E-01
DAV:  22    -0.734832868996E+03   -0.13506E-02   -0.30257E-03  6675   0.542E-01    0.178E-01
DAV:  23    -0.734834689479E+03   -0.18205E-02   -0.23701E-03  6150   0.552E-01    0.171E-01
DAV:  24    -0.734837397596E+03   -0.27081E-02   -0.47559E-03  6480   0.929E-01    0.250E-01
DAV:  25    -0.734838766063E+03   -0.13685E-02   -0.29126E-03  6450   0.466E-01    0.264E-01
DAV:  26    -0.734839704461E+03   -0.93840E-03   -0.12811E-03  5520   0.334E-01    0.317E-01
DAV:  27    -0.734841101750E+03   -0.13973E-02   -0.19457E-03  5970   0.544E-01    0.315E-01
DAV:  28    -0.734842682362E+03   -0.15806E-02   -0.24315E-03  6150   0.592E-01    0.336E-01
DAV:  29    -0.734845453647E+03   -0.27713E-02   -0.92484E-03  6525   0.144E+00    0.330E-01
DAV:  30    -0.734847120378E+03   -0.16667E-02   -0.52800E-03  6345   0.517E-01    0.326E-01
DAV:  31    -0.734847831171E+03   -0.71079E-03   -0.16869E-03  5340   0.362E-01    0.315E-01
DAV:  32    -0.734848996494E+03   -0.11653E-02   -0.28547E-03  5910   0.653E-01    0.320E-01
DAV:  33    -0.734849580067E+03   -0.58357E-03   -0.23292E-03  5715   0.435E-01    0.303E-01
DAV:  34    -0.734850876631E+03   -0.12966E-02   -0.40877E-03  5970   0.890E-01    0.352E-01
DAV:  35    -0.734851064131E+03   -0.18750E-03   -0.17909E-03  6255   0.174E-01    0.334E-01
DAV:  36    -0.734851106835E+03   -0.42705E-04   -0.29093E-04  4050   0.896E-02    0.335E-01
DAV:  37    -0.734849380676E+03    0.17262E-02   -0.16363E-03  5850   0.833E-01    0.295E-01
DAV:  38    -0.734849852396E+03   -0.47172E-03   -0.73244E-04  5460   0.119E-01    0.315E-01
DAV:  39    -0.734849205310E+03    0.64709E-03   -0.49696E-04  4410   0.316E-01    0.302E-01
DAV:  40    -0.734846167359E+03    0.30380E-02   -0.64382E-03  6270   0.114E+00    0.392E-01
DAV:  41    -0.734847380118E+03   -0.12128E-02   -0.37731E-03  6360   0.868E-01    0.376E-01
DAV:  42    -0.734848274993E+03   -0.89488E-03   -0.22570E-03  5955   0.673E-01    0.407E-01
DAV:  43    -0.734849377555E+03   -0.11026E-02   -0.31791E-03  6450   0.625E-01    0.404E-01
DAV:  44    -0.734849735273E+03   -0.35772E-03   -0.53435E-04  4470   0.171E-01    0.389E-01
DAV:  45    -0.734849897300E+03   -0.16203E-03   -0.23720E-04  3795   0.178E-01    0.393E-01
DAV:  46    -0.734850262541E+03   -0.36524E-03   -0.27545E-04  4245   0.286E-01    0.374E-01
DAV:  47    -0.734850482625E+03   -0.22008E-03   -0.24499E-04  3960   0.159E-01    0.330E-01
DAV:  48    -0.734850705095E+03   -0.22247E-03   -0.69065E-05  3045   0.154E-01    0.345E-01
DAV:  49    -0.734851183808E+03   -0.47871E-03   -0.71815E-04  4845   0.365E-01    0.324E-01
DAV:  50    -0.734851738243E+03   -0.55443E-03   -0.96518E-04  5670   0.398E-01    0.339E-01
DAV:  51    -0.734852040509E+03   -0.30227E-03   -0.59995E-04  4695   0.240E-01    0.368E-01
DAV:  52    -0.734852343468E+03   -0.30296E-03   -0.41472E-04  4095   0.290E-01    0.318E-01
DAV:  53    -0.734852832998E+03   -0.48953E-03   -0.59260E-04  5055   0.321E-01    0.333E-01
DAV:  54    -0.734853198326E+03   -0.36533E-03   -0.73544E-04  5190   0.339E-01    0.334E-01
DAV:  55    -0.734853695372E+03   -0.49705E-03   -0.95643E-04  5490   0.375E-01    0.317E-01
DAV:  56    -0.734853810698E+03   -0.11533E-03   -0.44821E-04  4575   0.108E-01    0.332E-01
DAV:  57    -0.734853783190E+03    0.27509E-04   -0.79788E-05  3090   0.114E-01
   1 F= -.73485378E+03 E0= -.73485143E+03  d E =-.470593E-02  mag=    24.0000

  FREE ENERGIE OF THE ION-ELECTRON SYSTEM (eV)
  ---------------------------------------------------
  free  energy   TOTEN  =      -734.85378319 eV

  energy  without entropy=     -734.84907726  energy(sigma->0) =     -734.85143023

 dipolmoment           0.000000      0.000000      0.003572 electrons x Angstroem
```

With CO₂:

```
       N       E                     dE             d eps       ncg     rms          rms(c)
DAV:   1    -0.774375071986E+03   -0.77438E+03   -0.69943E+01  6930   0.184E+02    0.389E+01
DAV:   2    -0.760616533087E+03    0.13759E+02   -0.16150E+02  5610   0.205E+02    0.238E+01
DAV:   3    -0.759303570130E+03    0.13130E+01   -0.42094E+01  7065   0.905E+01    0.142E+01
DAV:   4    -0.759929158842E+03   -0.62559E+00   -0.51933E+00  7260   0.432E+01    0.112E+01
DAV:   5    -0.760296489452E+03   -0.36733E+00   -0.15657E+00  7245   0.303E+01    0.787E+00
DAV:   6    -0.760660530806E+03   -0.36404E+00   -0.15439E+00  7155   0.349E+01    0.372E+00
DAV:   7    -0.760750806238E+03   -0.90275E-01   -0.13130E+00  7515   0.244E+01    0.228E+00
DAV:   8    -0.760753476699E+03   -0.26705E-02   -0.24353E-01  7395   0.681E+00    0.214E+00
DAV:   9    -0.760752979019E+03    0.49768E-03   -0.54323E-02  7500   0.253E+00    0.196E+00
DAV:  10    -0.760737854727E+03    0.15124E-01   -0.34547E-02  6900   0.591E+00    0.676E-01
DAV:  11    -0.760733705319E+03    0.41494E-02   -0.40952E-02  7635   0.376E+00    0.401E-01
DAV:  12    -0.760735774212E+03   -0.20689E-02   -0.27546E-02  7485   0.110E+00    0.331E-01
DAV:  13    -0.760735668916E+03    0.10530E-03   -0.28731E-03  7320   0.762E-01    0.332E-01
DAV:  14    -0.760735554718E+03    0.11420E-03   -0.61741E-04  5310   0.477E-01    0.283E-01
DAV:  15    -0.760735135731E+03    0.41899E-03   -0.34454E-03  7440   0.199E+00    0.140E-01
DAV:  16    -0.760735539331E+03   -0.40360E-03   -0.44160E-03  7020   0.471E-01    0.123E-01
DAV:  17    -0.760735747226E+03   -0.20789E-03   -0.47005E-04  4965   0.390E-01    0.116E-01
DAV:  18    -0.760736335979E+03   -0.58875E-03   -0.78389E-04  4710   0.659E-01    0.103E-01
DAV:  19    -0.760737100610E+03   -0.76463E-03   -0.22302E-03  6900   0.680E-01    0.884E-02
DAV:  20    -0.760737891485E+03   -0.79087E-03   -0.17033E-03  5685   0.637E-01    0.809E-02
DAV:  21    -0.760738467644E+03   -0.57616E-03   -0.18125E-03  6750   0.334E-01    0.976E-02
DAV:  22    -0.760738489138E+03   -0.21495E-04   -0.41962E-04  5310   0.128E-01    0.109E-01
DAV:  23    -0.760738502154E+03   -0.13016E-04   -0.92445E-05  3525   0.759E-02
   1 F= -.76073850E+03 E0= -.76073850E+03  d E =-.518941E-60  mag=    24.0026

  FREE ENERGIE OF THE ION-ELECTRON SYSTEM (eV)
  ---------------------------------------------------
  free  energy   TOTEN  =      -760.73850215 eV

  energy  without entropy=     -760.73850215  energy(sigma->0) =     -760.73850215

 dipolmoment           0.000000      0.000000      0.005926 electrons x Angstroem

 POSITION                                       TOTAL-FORCE (eV/Angst)
 -----------------------------------------------------------------------------------
      3.23624      3.43742     27.80479        -0.031621     -0.046790     -0.068542
      3.14323      4.59204     27.73783         0.005063      0.118494     -0.016710
      3.32880      2.28180     27.87138         0.031210     -0.073252      0.005493
      5.32687      5.49894      9.04831        -0.043653      0.020078     -0.016220
      9.30071      5.50708      9.06068         0.044046      0.001168     -0.028497
      1.36947      0.80943     15.59097         0.013301     -0.013462      0.002152
      5.37517      0.80384     15.59875        -0.013762     -0.001992      0.018310
      7.38807      1.99819      9.05024        -0.011472     -0.009307     -0.021173
      3.38413      2.00546      9.05072        -0.003197     -0.006797     -0.017213
      7.30131      4.31003     15.59230        -0.001161      0.006538      0.002108
      3.30360      4.31220     15.59989         0.000044      0.000274      0.007226
     11.16202      6.58503     21.79312        -0.013173     -0.000351      0.010642
      5.23723      3.08449     21.79989        -0.006231      0.013746     -0.003845
      2.24831      1.32285     24.01970         0.005842      0.004089     -0.054366
      8.18442      4.86078     24.01256         0.007880      0.002837     -0.065567
      3.34228      4.30146      7.46763         0.024348     -0.036840     -0.182377
      7.35037      4.29230      7.46882        -0.053890      0.046287     -0.267837
      5.38907      0.87082      7.53011         0.023748     -0.006820     -0.264426
      1.39793      0.86924      7.51783        -0.004351      0.010212     -0.194206
      5.37547      3.13193     10.57787        -0.054167     -0.021057      0.184391
      9.37578      3.12899     10.57309        -0.046523      0.040942      0.221029
     11.28179      6.71643     10.62327         0.048548     -0.018395      0.231640
      7.27880      6.71676     10.64099         0.004248      0.062616      0.089348
      7.34108      2.01825     14.00687         0.017409     -0.010501     -0.118887
      3.33891      2.02105     14.02759         0.015190      0.018976     -0.125257
      5.29407      5.44121     14.05868        -0.000290     -0.013281     -0.122377
      9.29313      5.44048     14.06285         0.013611     -0.029750     -0.101681
      5.31703      3.18413     17.12490         0.041744     -0.021065      0.120723
      9.29981      3.17976     17.14118         0.000698     -0.011657      0.189479
     11.27053      6.60718     17.16112         0.016521     -0.018183      0.152885
      7.25403      6.60324     17.19288        -0.017680     -0.034771      0.155169
      5.45486      0.85223     20.45370         0.032667      0.000997      0.002962
      3.36390      4.33521     20.47200         0.028839      0.017743      0.024848
      1.52432      0.90815     21.54876        -0.023278     -0.016513      0.043955
      7.45492      4.42422     21.54522        -0.026220      0.014060      0.053767
     10.44061      6.14838     24.24129        -0.030627     -0.015570      0.034927
      4.50204      2.62517     24.24437        -0.007223      0.008661      0.006483
      8.43616      2.63662     25.38189         0.012807      0.024306      0.046107
      6.36097      6.12670     25.39281         0.000756     -0.005672      0.065535
 -----------------------------------------------------------------------------------
    total drift:                               -0.039281      0.038337      0.004258
```

For CO₂ alone:

```
  FREE ENERGIE OF THE ION-ELECTRON SYSTEM (eV)
  ---------------------------------------------------
  free  energy   TOTEN  =       -25.19075556 eV

  energy  without entropy=      -25.19075556  energy(sigma->0) =      -25.19075556
```

So E = −760.7385 − (−734.8514) − (−25.1908) = −0.696 eV, against PET-MAD's −0.343. The largest force on the molecule's atoms is 0.12 eV/Å.

With H₂O:

```
       N       E                     dE             d eps       ncg     rms          rms(c)
DAV:   1     0.699881304126E+04    0.69988E+04   -0.13492E+05  3945   0.208E+03
DAV:   2     0.120677965381E+04   -0.57920E+04   -0.55879E+04  4965   0.879E+02
DAV:   3    -0.415209837264E+03   -0.16220E+04   -0.15190E+04  6960   0.710E+02
DAV:   4    -0.747064292563E+03   -0.33185E+03   -0.31298E+03  7200   0.402E+02
DAV:   5    -0.819045795881E+03   -0.71982E+02   -0.70062E+02  7200   0.186E+02
DAV:   6    -0.837592797779E+03   -0.18547E+02   -0.18148E+02  7200   0.898E+01    0.593E+01
DAV:   7    -0.751979290940E+03    0.85614E+02   -0.13279E+02  6960   0.116E+02    0.411E+01
DAV:   8    -0.746434507499E+03    0.55448E+01   -0.48096E+01  7200   0.743E+01    0.309E+01
DAV:   9    -0.744938901340E+03    0.14956E+01   -0.44703E+01  7200   0.821E+01    0.250E+01
DAV:  10    -0.745850156241E+03   -0.91125E+00   -0.14834E+01  7200   0.341E+01    0.240E+01
DAV:  11    -0.746157395132E+03   -0.30724E+00   -0.45929E+00  7140   0.137E+01    0.231E+01
DAV:  12    -0.746278863708E+03   -0.12147E+00   -0.12837E+00  7200   0.678E+00    0.235E+01
DAV:  13    -0.747003377147E+03   -0.72451E+00   -0.39213E+00  6720   0.323E+01    0.243E+01
DAV:  14    -0.747118097221E+03   -0.11472E+00   -0.10174E+00  7185   0.836E+00    0.235E+01
DAV:  15    -0.747810584728E+03   -0.69249E+00   -0.10653E+00  7110   0.112E+01    0.224E+01
DAV:  16    -0.748572478260E+03   -0.76189E+00   -0.21480E+00  7110   0.303E+01    0.217E+01
DAV:  17    -0.748065690363E+03    0.50679E+00   -0.68019E+00  6900   0.614E+01    0.236E+01
DAV:  18    -0.747923272616E+03    0.14242E+00   -0.19459E+00  7110   0.134E+01    0.235E+01
DAV:  19    -0.747331517990E+03    0.59175E+00   -0.71349E-01  6810   0.164E+01    0.220E+01
DAV:  20    -0.747315563381E+03    0.15955E-01   -0.19288E+00  6540   0.376E+01    0.203E+01
DAV:  21    -0.746938283136E+03    0.37728E+00   -0.13334E+00  7200   0.106E+01    0.188E+01
DAV:  22    -0.746954434609E+03   -0.16151E-01   -0.29475E-01  7035   0.739E+00    0.161E+01
DAV:  23    -0.747303262745E+03   -0.34883E+00   -0.11573E-01  7125   0.386E+00    0.156E+01
DAV:  24    -0.747622047856E+03   -0.31879E+00   -0.80951E-02  7065   0.510E+00    0.158E+01
DAV:  25    -0.747791232039E+03   -0.16918E+00   -0.16052E-01  6930   0.503E+00    0.147E+01
DAV:  26    -0.747681110251E+03    0.11012E+00   -0.23908E-01  6960   0.911E+00    0.134E+01
DAV:  27    -0.747570891138E+03    0.11022E+00   -0.51511E+00  6975   0.187E+01    0.104E+01
DAV:  28    -0.747848001022E+03   -0.27711E+00   -0.28470E-01  7125   0.525E+00    0.939E+00
DAV:  29    -0.748041558266E+03   -0.19356E+00   -0.77553E-02  7200   0.366E+00    0.861E+00
DAV:  30    -0.748311310299E+03   -0.26975E+00   -0.24870E-01  6855   0.666E+00    0.840E+00
DAV:  31    -0.748654799201E+03   -0.34349E+00   -0.57753E-01  6855   0.829E+00    0.792E+00
DAV:  32    -0.748692580223E+03   -0.37781E-01   -0.19316E-01  7200   0.487E+00    0.760E+00
DAV:  33    -0.748683273720E+03    0.93065E-02   -0.21529E-02  6780   0.128E+00    0.766E+00
DAV:  34    -0.748864244781E+03   -0.18097E+00   -0.18945E-01  6600   0.471E+00    0.712E+00
DAV:  35    -0.748878413884E+03   -0.14169E-01   -0.23489E-02  6495   0.730E-01    0.714E+00
DAV:  36    -0.748861382048E+03    0.17032E-01   -0.33268E-03  6660   0.473E-01    0.716E+00
DAV:  37    -0.748888949168E+03   -0.27567E-01   -0.36934E-03  6105   0.714E-01    0.714E+00
DAV:  38    -0.748894165597E+03   -0.52164E-02   -0.13082E-03  6600   0.422E-01    0.714E+00
DAV:  39    -0.748893160332E+03    0.10053E-02   -0.86749E-03  6690   0.128E+00    0.713E+00
DAV:  40    -0.749017183790E+03   -0.12402E+00   -0.55120E-02  6495   0.355E+00    0.718E+00
DAV:  41    -0.749003190797E+03    0.13993E-01   -0.64179E-03  6720   0.545E-01    0.720E+00
DAV:  42    -0.748993430984E+03    0.97598E-02   -0.74763E-04  5880   0.266E-01    0.721E+00
DAV:  43    -0.749116513565E+03   -0.12308E+00   -0.86759E-02  6615   0.365E+00    0.725E+00
DAV:  44    -0.749141836669E+03   -0.25323E-01   -0.43351E-02  6975   0.212E+00    0.720E+00
DAV:  45    -0.749150709033E+03   -0.88724E-02   -0.45531E-02  6810   0.194E+00    0.715E+00
DAV:  46    -0.749194955899E+03   -0.44247E-01   -0.41176E-02  6780   0.324E+00    0.710E+00
DAV:  47    -0.749315176839E+03   -0.12022E+00   -0.11255E-01  7125   0.729E+00    0.690E+00
DAV:  48    -0.749340156957E+03   -0.24980E-01   -0.38440E-02  6720   0.131E+00    0.690E+00
DAV:  49    -0.749331193920E+03    0.89630E-02   -0.33031E-03  6780   0.650E-01    0.692E+00
DAV:  50    -0.749343278839E+03   -0.12085E-01   -0.12477E-03  5940   0.824E-01    0.689E+00
DAV:  51    -0.749462645786E+03   -0.11937E+00   -0.60719E-02  6690   0.471E+00    0.671E+00
DAV:  52    -0.749576933951E+03   -0.11429E+00   -0.27272E-01  6480   0.809E+00    0.625E+00
DAV:  53    -0.749724140806E+03   -0.14721E+00   -0.24570E-01  7050   0.749E+00    0.581E+00
DAV:  54    -0.750040932423E+03   -0.31679E+00   -0.16004E-01  6960   0.100E+01    0.645E+00
DAV:  55    -0.750201351571E+03   -0.16042E+00   -0.20722E-01  6990   0.626E+00    0.572E+00
DAV:  56    -0.750412934469E+03   -0.21158E+00   -0.11836E-01  6840   0.773E+00    0.542E+00
DAV:  57    -0.750869518742E+03   -0.45658E+00   -0.23926E+00  6810   0.269E+01    0.106E+01
DAV:  58    -0.750924555194E+03   -0.55036E-01   -0.55810E-01  6795   0.386E+00    0.106E+01
DAV:  59    -0.750871227320E+03    0.53328E-01   -0.49180E-02  7155   0.253E+00    0.101E+01
DAV:  60    -0.750878738644E+03   -0.75113E-02   -0.10092E-02  6870   0.108E+00    0.101E+01
DAV:  61    -0.750863788422E+03    0.14950E-01   -0.24898E-03  6705   0.862E-01    0.997E+00
DAV:  62    -0.750923225602E+03   -0.59437E-01   -0.61907E-02  6180   0.492E+00    0.108E+01
DAV:  63    -0.750922742825E+03    0.48278E-03   -0.19666E-02  6720   0.161E+00    0.109E+01
DAV:  64    -0.750840671795E+03    0.82071E-01   -0.19244E-02  6630   0.238E+00    0.102E+01
DAV:  65    -0.750737063906E+03    0.10361E+00   -0.60692E-02  6735   0.452E+00    0.672E+00
DAV:  66    -0.750761709499E+03   -0.24646E-01   -0.24789E-02  6090   0.104E+00    0.654E+00
DAV:  67    -0.750725258210E+03    0.36451E-01   -0.54365E-02  6540   0.489E+00    0.614E+00
DAV:  68    -0.750754104509E+03   -0.28846E-01   -0.24582E-02  6765   0.160E+00    0.734E+00
DAV:  69    -0.750712400664E+03    0.41704E-01   -0.21197E-02  6600   0.290E+00    0.656E+00
DAV:  70    -0.750718341469E+03   -0.59408E-02   -0.38200E-03  6600   0.670E-01    0.634E+00
DAV:  71    -0.750772556984E+03   -0.54216E-01   -0.48271E-02  6705   0.266E+00    0.803E+00
DAV:  72    -0.750701905348E+03    0.70652E-01   -0.53047E-01  6540   0.948E+00    0.392E+00
DAV:  73    -0.750724040116E+03   -0.22135E-01   -0.12984E-01  6855   0.518E+00    0.364E+00
DAV:  74    -0.750736237252E+03   -0.12197E-01   -0.66972E-02  6720   0.560E+00    0.364E+00
DAV:  75    -0.750780955471E+03   -0.44718E-01   -0.50102E-02  6840   0.392E+00    0.516E+00
DAV:  76    -0.750767067105E+03    0.13888E-01   -0.34573E-02  6360   0.427E+00    0.437E+00
DAV:  77    -0.750767686402E+03   -0.61930E-03   -0.35086E-02  6825   0.360E+00    0.392E+00
DAV:  78    -0.750778864720E+03   -0.11178E-01   -0.95342E-03  6750   0.172E+00    0.427E+00
DAV:  79    -0.750778501478E+03    0.36324E-03   -0.17025E-03  6675   0.417E-01    0.430E+00
DAV:  80    -0.750766069537E+03    0.12432E-01   -0.12177E-02  6360   0.372E+00    0.398E+00
DAV:  81    -0.750755436071E+03    0.10633E-01   -0.18491E-02  6720   0.278E+00    0.409E+00
DAV:  82    -0.750738195458E+03    0.17241E-01   -0.16040E-02  6660   0.310E+00    0.386E+00
DAV:  83    -0.750741019865E+03   -0.28244E-02   -0.55345E-03  6780   0.404E-01    0.386E+00
DAV:  84    -0.750731339971E+03    0.96799E-02   -0.76269E-03  6450   0.225E+00    0.387E+00
DAV:  85    -0.750732249747E+03   -0.90978E-03   -0.20504E-03  6705   0.297E-01    0.387E+00
DAV:  86    -0.750732985680E+03   -0.73593E-03   -0.17914E-04  4365   0.327E-01    0.388E+00
DAV:  87    -0.750715107541E+03    0.17878E-01   -0.30613E-02  6645   0.527E+00    0.354E+00
DAV:  88    -0.750682976352E+03    0.32131E-01   -0.31694E-02  6735   0.446E+00    0.322E+00
DAV:  89    -0.750674554627E+03    0.84217E-02   -0.33513E-02  6675   0.420E+00    0.312E+00
DAV:  90    -0.750675720783E+03   -0.11662E-02   -0.35589E-02  7185   0.513E+00    0.324E+00
DAV:  91    -0.750683047917E+03   -0.73271E-02   -0.38856E-02  6870   0.371E+00    0.403E+00
DAV:  92    -0.750653225066E+03    0.29823E-01   -0.21373E-02  6570   0.366E+00    0.320E+00
DAV:  93    -0.750642344714E+03    0.10880E-01   -0.28080E-02  6750   0.473E+00    0.325E+00
DAV:  94    -0.750635294015E+03    0.70507E-02   -0.26013E-02  6840   0.237E+00    0.317E+00
DAV:  95    -0.750623390207E+03    0.11904E-01   -0.95749E-03  6870   0.207E+00    0.303E+00
DAV:  96    -0.750628512964E+03   -0.51228E-02   -0.65271E-03  6780   0.117E+00    0.294E+00
DAV:  97    -0.750619086961E+03    0.94260E-02   -0.59407E-03  6495   0.219E+00    0.299E+00
DAV:  98    -0.750607872938E+03    0.11214E-01   -0.10285E-02  6720   0.360E+00    0.282E+00
DAV:  99    -0.750612675471E+03   -0.48025E-02   -0.28563E-02  6780   0.436E+00    0.283E+00
DAV: 100    -0.750616334718E+03   -0.36592E-02   -0.96761E-03  6840   0.826E-01    0.288E+00
DAV: 101    -0.750617802111E+03   -0.14674E-02   -0.21192E-03  6660   0.923E-01    0.290E+00
DAV: 102    -0.750643778345E+03   -0.25976E-01   -0.34380E-02  6735   0.592E+00    0.273E+00
DAV: 103    -0.750654460420E+03   -0.10682E-01   -0.36722E-02  7035   0.233E+00    0.270E+00
DAV: 104    -0.750668126011E+03   -0.13666E-01   -0.10238E-02  6630   0.248E+00    0.273E+00
DAV: 105    -0.750689043544E+03   -0.20918E-01   -0.31713E-02  6810   0.460E+00    0.304E+00
DAV: 106    -0.750714662400E+03   -0.25619E-01   -0.15228E-01  6840   0.387E+00    0.662E+00
DAV: 107    -0.750576741038E+03    0.13792E+00   -0.39303E-01  6720   0.110E+01    0.311E+00
DAV: 108    -0.750602421043E+03   -0.25680E-01   -0.63533E-02  6825   0.179E+00    0.313E+00
DAV: 109    -0.750598309891E+03    0.41112E-02   -0.65449E-03  6780   0.134E+00    0.323E+00
DAV: 110    -0.750612166877E+03   -0.13857E-01   -0.31596E-03  6315   0.153E+00    0.319E+00
DAV: 111    -0.750606325643E+03    0.58412E-02   -0.13582E-02  6645   0.346E+00    0.303E+00
DAV: 112    -0.750610653350E+03   -0.43277E-02   -0.98457E-02  6825   0.815E+00    0.241E+00
DAV: 113    -0.750616101118E+03   -0.54478E-02   -0.48388E-02  6735   0.268E+00    0.243E+00
DAV: 114    -0.750570185209E+03    0.45916E-01   -0.38441E-02  7005   0.719E+00    0.280E+00
DAV: 115    -0.750567357557E+03    0.28277E-02   -0.28834E-02  6960   0.223E+00    0.274E+00
DAV: 116    -0.750567003729E+03    0.35383E-03   -0.47439E-03  6585   0.164E+00    0.271E+00
DAV: 117    -0.750557527663E+03    0.94761E-02   -0.35182E-01  6540   0.169E+01    0.153E+00
DAV: 118    -0.750587233562E+03   -0.29706E-01   -0.16718E-01  6825   0.228E+00    0.145E+00
DAV: 119    -0.750588658797E+03   -0.14252E-02   -0.20406E-02  6840   0.238E+00    0.139E+00
DAV: 120    -0.750593647842E+03   -0.49890E-02   -0.30458E-02  6750   0.528E+00    0.137E+00
DAV: 121    -0.750578310839E+03    0.15337E-01   -0.18764E-02  6765   0.374E+00    0.128E+00
DAV: 122    -0.750565701696E+03    0.12609E-01   -0.24542E-02  6780   0.293E+00    0.121E+00
DAV: 123    -0.750565755703E+03   -0.54007E-04   -0.16111E-02  6675   0.107E+00    0.119E+00
DAV: 124    -0.750562349687E+03    0.34060E-02   -0.10257E-02  6795   0.161E+00    0.119E+00
DAV: 125    -0.750566873122E+03   -0.45234E-02   -0.17911E-02  6780   0.288E+00    0.936E-01
DAV: 126    -0.750564264819E+03    0.26083E-02   -0.14035E-02  6780   0.296E+00    0.777E-01
DAV: 127    -0.750560186974E+03    0.40778E-02   -0.15079E-02  6765   0.298E+00    0.667E-01
DAV: 128    -0.750558271075E+03    0.19159E-02   -0.12167E-02  6765   0.168E+00    0.626E-01
DAV: 129    -0.750557566305E+03    0.70477E-03   -0.41188E-03  6630   0.687E-01    0.609E-01
DAV: 130    -0.750558679706E+03   -0.11134E-02   -0.22576E-03  6135   0.912E-01    0.587E-01
DAV: 131    -0.750555189898E+03    0.34898E-02   -0.84286E-03  6765   0.350E+00    0.562E-01
DAV: 132    -0.750555541756E+03   -0.35186E-03   -0.82287E-03  6765   0.822E-01    0.549E-01
DAV: 133    -0.750555858804E+03   -0.31705E-03   -0.15761E-03  6075   0.461E-01    0.544E-01
DAV: 134    -0.750555875429E+03   -0.16625E-04   -0.65507E-04  5820   0.148E-01    0.544E-01
DAV: 135    -0.750555879857E+03   -0.44275E-05   -0.74043E-05  3300   0.133E-01
   1 F= -.75055588E+03 E0= -.75055588E+03  d E =-.188234E-48  mag=    24.0332

  FREE ENERGIE OF THE ION-ELECTRON SYSTEM (eV)
  ---------------------------------------------------
  free  energy   TOTEN  =      -750.55587986 eV

  energy  without entropy=     -750.55587986  energy(sigma->0) =     -750.55587986

 dipolmoment           0.000000      0.000000      0.170795 electrons x Angstroem

 POSITION                                       TOTAL-FORCE (eV/Angst)
 -----------------------------------------------------------------------------------
      4.92317      0.57698     27.53689        -0.041833     -0.019507     -0.016141
      5.81769      1.21424     26.49110        -0.016319     -0.000417     -0.094844
      5.75745      1.04215     27.43464         0.047865      0.007358      0.035467
      5.32687      5.49894      9.04831        -0.048531      0.025945     -0.026538
      9.30071      5.50708      9.06068         0.042980      0.001939     -0.048238
      1.36947      0.80943     15.59097         0.013569     -0.007306     -0.014482
      5.37517      0.80384     15.59875        -0.013525     -0.003104     -0.009279
      7.38807      1.99819      9.05024        -0.012220     -0.006642     -0.032997
      3.38413      2.00546      9.05072        -0.005392     -0.001442     -0.035011
      7.30131      4.31003     15.59230         0.001593      0.009059     -0.016468
      3.30360      4.31220     15.59989        -0.001903     -0.000363     -0.014349
     11.14496      6.58046     21.79915         0.023268     -0.002507      0.020274
      5.23513      3.08266     21.78354         0.013247      0.010161      0.060678
      2.23343      1.34097     24.00682         0.006287      0.007086      0.002862
      8.18333      4.83433     24.02831         0.001768     -0.001892     -0.004938
      3.34228      4.30146      7.46763         0.028584     -0.022788     -0.162347
      7.35037      4.29230      7.46882        -0.013331      0.067045     -0.246092
      5.38907      0.87082      7.53011         0.023416      0.008231     -0.261719
      1.39793      0.86924      7.51783        -0.004666     -0.017869     -0.223779
      5.37547      3.13193     10.57787        -0.051093      0.012782      0.251087
      9.37578      3.12899     10.57309        -0.044860      0.032415      0.254066
     11.28179      6.71643     10.62327         0.014365     -0.029160      0.249340
      7.27880      6.71676     10.64099         0.004699      0.052162      0.116686
      7.34108      2.01825     14.00687        -0.001410      0.005089     -0.041505
      3.33891      2.02105     14.02759        -0.007579     -0.005899     -0.111316
      5.29407      5.44121     14.05868         0.005707     -0.014312     -0.103602
      9.29313      5.44048     14.06285        -0.002513      0.005428     -0.095667
      5.31703      3.18413     17.12490         0.056774     -0.049660      0.148021
      9.29981      3.17976     17.14118        -0.006172     -0.006551      0.203172
     11.27053      6.60718     17.16112         0.042505      0.014911      0.175971
      7.25403      6.60324     17.19288         0.001704     -0.044016      0.117690
      5.45486      0.85223     20.45370         0.008346     -0.020840     -0.052327
      3.36390      4.33521     20.47200        -0.000406      0.040506     -0.011606
      1.51366      0.90414     21.54833        -0.038349     -0.065290     -0.009765
      7.46174      4.41375     21.56011        -0.005154      0.000197      0.023116
     10.42815      6.16207     24.25305         0.018037     -0.007269     -0.045306
      4.48135      2.66816     24.23300         0.000791      0.033626     -0.008897
      8.46427      2.64472     25.43662        -0.022350      0.006981      0.006357
      6.38884      6.15662     25.41375        -0.017895     -0.014089      0.022425
 -----------------------------------------------------------------------------------
    total drift:                               -0.073884     -0.077505      0.689108
```

For H₂O alone:

```
  FREE ENERGIE OF THE ION-ELECTRON SYSTEM (eV)
  ---------------------------------------------------
  free  energy   TOTEN  =       -15.06444121 eV

  energy  without entropy=      -15.06444121  energy(sigma->0) =      -15.06444121
```

So E = −750.5559 − (−734.8514) − (−15.0644) = −0.640 eV, against PET-MAD's −0.179. The largest force on the molecule's atoms is 0.10 eV/Å.

With NH₃:

```
       N       E                     dE             d eps       ncg     rms          rms(c)
DAV:   1    -0.929933043231E+03   -0.92993E+03   -0.43804E+02  7185   0.289E+02    0.104E+02
DAV:   2    -0.106413609932E+04   -0.13420E+03   -0.59809E+02  6690   0.337E+02    0.115E+02
DAV:   3    -0.771014414865E+03    0.29312E+03   -0.90519E+02  7305   0.267E+02    0.794E+01
DAV:   4    -0.754247781685E+03    0.16767E+02   -0.46789E+02  7335   0.184E+02    0.460E+01
DAV:   5    -0.748939440514E+03    0.53083E+01   -0.49510E+01  7320   0.996E+01    0.362E+01
DAV:   6    -0.750590537635E+03   -0.16511E+01   -0.11332E+01  7455   0.465E+01    0.253E+01
DAV:   7    -0.751914407452E+03   -0.13239E+01   -0.56536E+00  7575   0.362E+01    0.202E+01
DAV:   8    -0.752081371257E+03   -0.16696E+00   -0.25591E+00  7290   0.276E+01    0.159E+01
DAV:   9    -0.752519298475E+03   -0.43793E+00   -0.14552E+00  7605   0.194E+01    0.163E+01
DAV:  10    -0.752820430494E+03   -0.30113E+00   -0.42126E-01  7455   0.121E+01    0.161E+01
DAV:  11    -0.753178770187E+03   -0.35834E+00   -0.21630E-01  7620   0.788E+00    0.157E+01
DAV:  12    -0.754480969987E+03   -0.13022E+01   -0.74746E-01  7410   0.233E+01    0.125E+01
DAV:  13    -0.755752476102E+03   -0.12715E+01   -0.19466E+00  7545   0.367E+01    0.743E+00
DAV:  14    -0.755923802142E+03   -0.17133E+00   -0.12858E+00  7425   0.159E+01    0.508E+00
DAV:  15    -0.755932616381E+03   -0.88142E-02   -0.31706E-01  7680   0.685E+00    0.386E+00
DAV:  16    -0.755880327435E+03    0.52289E-01   -0.11245E-01  7365   0.907E+00    0.312E+00
DAV:  17    -0.755810535605E+03    0.69792E-01   -0.31707E-01  6720   0.196E+01    0.272E+00
DAV:  18    -0.755809500827E+03    0.10348E-02   -0.23786E-01  7620   0.633E+00    0.253E+00
DAV:  19    -0.755784588298E+03    0.24913E-01   -0.71641E-02  7335   0.696E+00    0.231E+00
DAV:  20    -0.755772104343E+03    0.12484E-01   -0.79744E-02  7275   0.689E+00    0.177E+00
DAV:  21    -0.755761636516E+03    0.10468E-01   -0.49132E-02  7455   0.584E+00    0.102E+00
DAV:  22    -0.755753621175E+03    0.80153E-02   -0.49940E-02  7590   0.443E+00    0.538E-01
DAV:  23    -0.755754804220E+03   -0.11830E-02   -0.21306E-02  7365   0.940E-01    0.580E-01
DAV:  24    -0.755754964531E+03   -0.16031E-03   -0.20908E-03  7185   0.320E-01    0.625E-01
DAV:  25    -0.755753653724E+03    0.13108E-02   -0.43634E-04  5880   0.652E-01    0.574E-01
DAV:  26    -0.755744160781E+03    0.94929E-02   -0.98562E-03  7050   0.384E+00    0.417E-01
DAV:  27    -0.755743885231E+03    0.27555E-03   -0.14205E-02  7515   0.112E+00    0.404E-01
DAV:  28    -0.755744052738E+03   -0.16751E-03   -0.36766E-03  6975   0.484E-01    0.463E-01
DAV:  29    -0.755743919377E+03    0.13336E-03   -0.20429E-04  4470   0.277E-01    0.455E-01
DAV:  30    -0.755743097045E+03    0.82233E-03   -0.23666E-03  6060   0.149E+00    0.402E-01
DAV:  31    -0.755743218010E+03   -0.12097E-03   -0.33162E-03  6900   0.977E-01    0.320E-01
DAV:  32    -0.755743551371E+03   -0.33336E-03   -0.27232E-03  6525   0.159E+00    0.237E-01
DAV:  33    -0.755744532429E+03   -0.98106E-03   -0.51687E-03  7095   0.136E+00    0.170E-01
DAV:  34    -0.755745241182E+03   -0.70875E-03   -0.34723E-03  6915   0.441E-01    0.193E-01
DAV:  35    -0.755745411534E+03   -0.17035E-03   -0.58056E-04  6045   0.166E-01    0.208E-01
DAV:  36    -0.755745412059E+03   -0.52449E-06   -0.11536E-04  4320   0.996E-02
   1 F= -.75574541E+03 E0= -.75574541E+03  d E =-.141629E-24  mag=    24.0022

  FREE ENERGIE OF THE ION-ELECTRON SYSTEM (eV)
  ---------------------------------------------------
  free  energy   TOTEN  =      -755.74541206 eV

  energy  without entropy=     -755.74541206  energy(sigma->0) =     -755.74541206

 dipolmoment           0.000000      0.000000     -0.268646 electrons x Angstroem

 POSITION                                       TOTAL-FORCE (eV/Angst)
 -----------------------------------------------------------------------------------
      3.49487      3.27458     27.50830        -0.021655      0.079212      0.003934
      2.83921      1.91048     28.10857        -0.060076     -0.007920      0.054407
      4.41112      1.94415     27.69410         0.085366     -0.030025      0.016483
      3.49114      2.26582     27.42036        -0.025696     -0.049718     -0.000248
      5.32687      5.49894      9.04831        -0.050443      0.026347     -0.015579
      9.30071      5.50708      9.06068         0.037841      0.001070     -0.026027
      1.36947      0.80943     15.59097         0.007419     -0.005852      0.003838
      5.37517      0.80384     15.59875        -0.018150     -0.000471      0.018434
      7.38807      1.99819      9.05024        -0.017716     -0.003310     -0.016597
      3.38413      2.00546      9.05072        -0.006593     -0.001124     -0.016056
      7.30131      4.31003     15.59230        -0.003777      0.009489      0.005723
      3.30360      4.31220     15.59989        -0.005706      0.004287      0.013253
     11.13711      6.57112     21.81208         0.011515     -0.001660      0.026966
      5.20856      3.06650     21.81302         0.006774      0.008495      0.041233
      2.24113      1.35031     24.14255        -0.002649     -0.004972      0.000356
      8.11762      4.83000     24.05242         0.009709     -0.005203     -0.033668
      3.34228      4.30146      7.46763         0.025803      0.004153     -0.192972
      7.35037      4.29230      7.46882        -0.023776      0.036280     -0.216244
      5.38907      0.87082      7.53011         0.020945      0.000132     -0.235595
      1.39793      0.86924      7.51783        -0.023045      0.007327     -0.192788
      5.37547      3.13193     10.57787        -0.041928     -0.015156      0.188763
      9.37578      3.12899     10.57309        -0.052601      0.039740      0.198974
     11.28179      6.71643     10.62327         0.011760     -0.002763      0.190921
      7.27880      6.71676     10.64099        -0.003749      0.029216      0.113811
      7.34108      2.01825     14.00687         0.014055     -0.011343     -0.125710
      3.33891      2.02105     14.02759        -0.018931      0.011497     -0.115418
      5.29407      5.44121     14.05868         0.005751     -0.017092     -0.125952
      9.29313      5.44048     14.06285         0.024469     -0.017345     -0.128340
      5.31703      3.18413     17.12490         0.018829     -0.029742      0.146449
      9.29981      3.17976     17.14118        -0.011997     -0.004075      0.187242
     11.27053      6.60718     17.16112         0.041641     -0.009853      0.136871
      7.25403      6.60324     17.19288        -0.022521     -0.026657      0.157785
      5.45486      0.85223     20.45370         0.037360     -0.045614     -0.006534
      3.36390      4.33521     20.47200        -0.024910      0.054752      0.014559
      1.51522      0.89160     21.66830         0.007939     -0.021236      0.012738
      7.43626      4.41349     21.58463        -0.032773     -0.035536      0.005936
     10.37437      6.13223     24.26360        -0.024501     -0.008236     -0.002038
      4.48453      2.64989     24.25350         0.070594      0.035566     -0.084974
      8.37451      2.62899     25.46215        -0.007276      0.001110      0.003220
      6.34252      6.11970     25.48610         0.062698      0.006230     -0.007154
 -----------------------------------------------------------------------------------
    total drift:                                0.131755     -0.070069     -0.187813
```

For NH₃ alone:

```
  FREE ENERGIE OF THE ION-ELECTRON SYSTEM (eV)
  ---------------------------------------------------
  free  energy   TOTEN  =       -20.19720939 eV

  energy  without entropy=      -20.19720939  energy(sigma->0) =      -20.19720939
```

So E = −755.7454 − (−734.8514) − (−20.1972) = −0.697 eV, against PET-MAD's −0.176. The largest force on the molecule's atoms is 0.09 eV/Å.

### Result

| Molecule | PET-MAD (eV) | DFT at that geometry, where checked (eV) | Closest contacts (Å) |
| --- | --- | --- | --- |
| CO₂ | −0.34 | −0.70 | C–I 3.79, O–I 3.83 |
| H₂O | −0.18 | −0.64 | H–I 3.00, O–I 3.73 |
| NH₃ | −0.18 | −0.70 | N–I 3.34, H–I 3.46 |
| CO | −0.14 |  | C–I 3.86, O–I 4.00 |
| H₂O, split | 2.00 |  | H–I 1.66, O–Zn 1.81 |

DFT differs from PET-MAD by −0.35, −0.46 and −0.52 eV. The largest in size, 0.52 eV, is taken as PET-MAD's error bar for the molecules that were checked.

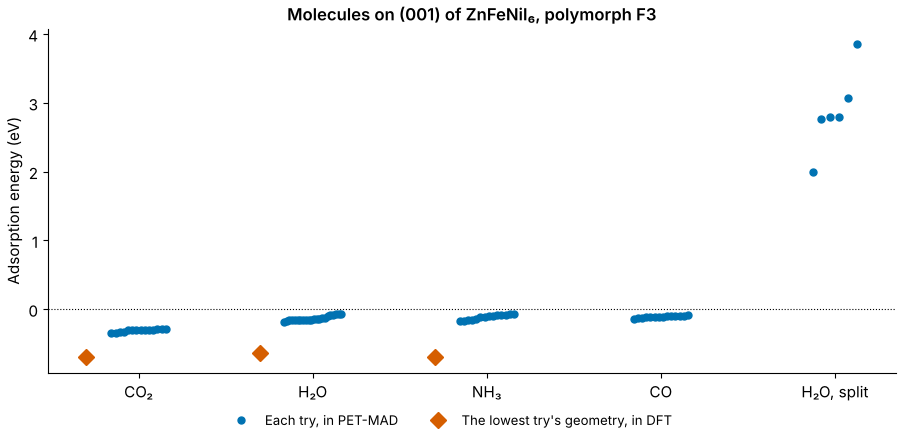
The adsorption energy at the end of each try that counts. Below zero the molecule is bound.

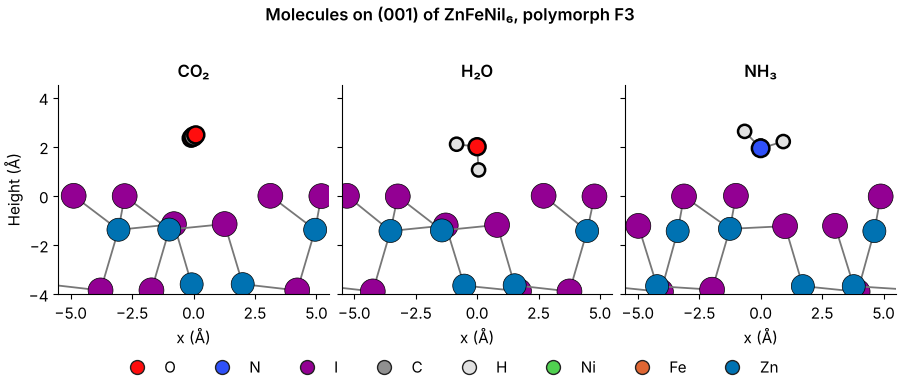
The geometries of the most strongly bound molecules in PET-MAD, seen along y, with a slice of the slab 7.2 Å deep. The molecule's atoms have heavy outlines and are drawn in front, and heights are from the face's outermost atom, which can lie outside the slice.

### Limits

These are static energies at 0 K for one molecule in each cell, with no zero-point energy or entropy. No barrier to splitting was calculated, and a search from random starts can miss the lowest site. Molecules with a spin, such as O₂, were left out, as PET-MAD has none. CO₂ was only started straight, and its lowest try stayed nearly so. Bent and bonded to the face, it might bind far more strongly. Under H₂O, split, an atom of the face moves 2.4 Å.
